# Simulated properties of MnSnN6O18, polymorph S1 (part 1 of 2)

The nominal charges in MnSnN6O18 are Mn +4, Sn +2, N +5 and O -2. A structure search gave the polymorphs and their orderings their names. “The learned potential” is the interatomic potential of that search. PET-MAD and PET-OMat are open learned potentials, and are named wherever they're used. Our DFT code, like VASP, is a plane-wave DFT code. These logs supplement a report on the compound, whose other calculations supply the inputs that aren't derived here.

S1, an ordered state, as relaxed in r²SCAN+rVV10 with no U, in fractional coordinates:
P3; a 8.185, b 8.185, c 5.079, α 90.0, β 90.0, γ 120.0
Mn 1a 0.000 0.000 0.101
Sn 1b 0.333 0.667 0.609
N 3d 0.336 0.001 0.865
N 3d 0.999 0.662 0.368
O 3d 0.429 0.169 0.882
O 3d 0.159 0.907 0.870
O 3d 0.576 0.083 0.376
O 3d 0.838 0.079 0.348
O 3d 0.187 0.761 0.377
O 3d 0.478 0.575 0.847
Mn has 6 O at 2.15 Å; Sn has 6 O at 2.08 Å; N has 3 O at 1.19–1.34 Å.
By those neighbours, no two Mn share an anion; no two Sn share an anion; no two N share an anion. All the bonds between cations and anions together form a three-dimensional network.

A calculation below may use another cell or other axes, or relax the structure again.

## Magnetism of MnSnN6O18, polymorph S1

The report has this polymorph's magnetic study, which fixed its Hubbard U as follows.

Our DFT code, linear response in r²SCAN+U, polymorph S1, in a first state, with U in = Mn 4.0 eV, cell repeated 2×1×1
Crystal: 52 atoms, lattice volume = 589.402 Å³
Mn (atom 24 and its equivalents): n₀ = 5.1516, χ₀ = -0.0421 eV⁻¹, χ = -0.0362 eV⁻¹, U = 3.921 eV

Our DFT code, linear response in r²SCAN+U, polymorph S1, in the lowest state of that study, with U in = Mn 3.92 eV, cell repeated 2×1×1
Crystal: 52 atoms, lattice volume = 589.402 Å³
Mn (atom 24 and its equivalents): n₀ = 5.1524, χ₀ = -0.0426 eV⁻¹, χ = -0.0365 eV⁻¹, U = 3.942 eV

U by element, polymorph S1. The U used comes from the state before the last search, as the mean over that element's sites, and the last column is how far it moves when recalculated in that search's lowest state
element  U used (eV)  from             change (eV)
Mn       3.92         linear response  0.02

## The Hubbard U of MnSnN6O18, polymorph S1

Semilocal functionals spread the electrons of a partly filled d or f shell too far, because each electron partly repels itself. DFT+U adds a penalty on fractional occupations of that shell, and its strength U has to come from somewhere. Here it is calculated in two ways, in VASP 6.6.1 with r²SCAN.

The structure is polymorph S1. These are its lattice vectors in Å, and its atoms with their fractional coordinates:

```
   0.0000    0.0000    5.0794
   8.1850    0.0000    0.0000
  -4.0925    7.0884    0.0000
1 N 0.8646 0.3360 0.0008
2 N 0.3677 0.9987 0.6617
3 N 0.3677 0.3383 0.3370
4 N 0.8646 0.6648 0.6641
5 N 0.3677 0.6630 0.0013
6 N 0.8646 0.9992 0.3352
7 O 0.8818 0.4287 0.1685
8 O 0.8704 0.1589 0.9068
9 O 0.8704 0.0932 0.2521
10 O 0.3763 0.5760 0.0830
11 O 0.8818 0.7398 0.5713
12 O 0.3763 0.5070 0.4240
13 O 0.3479 0.8376 0.0785
14 O 0.8704 0.7479 0.8411
15 O 0.3479 0.9215 0.7591
16 O 0.8818 0.8315 0.2602
17 O 0.3775 0.1873 0.7612
18 O 0.3775 0.2388 0.4261
19 O 0.8471 0.4783 0.5751
20 O 0.8471 0.4249 0.9032
21 O 0.3775 0.5739 0.8127
22 O 0.3479 0.2409 0.1624
23 O 0.3763 0.9170 0.4930
24 O 0.8471 0.0968 0.5217
25 Mn 0.1007 0.0000 0.0000
26 Sn 0.6086 0.3333 0.6667
```

### The U that matches a hybrid functional

A hybrid functional removes part of the same self-interaction error as a U does, with no parameter for each element. So one way to fix U is to ask at which value r²SCAN+U leaves the same moment on the open shell as HSE06 does. That moment measures how far the shell's electrons are shared with its neighbours. All these runs have the cell of 26 atoms, a 3×2×2 k-mesh and a cutoff of 500 eV, so that they can be compared directly. The U has Dudarev's form, in which it stands for U − J. Every run starts from the orbitals at U = 4 eV, directly or through its neighbours in U, and is restarted if it doesn't settle, sometimes from free atoms. The inputs shown are excerpts, and the cycles shown are the last start's last. HSE06 has PRECFOCK = Fast. In the tables of moments, ion 25 is Mn.

#### r²SCAN+U at U = 0 eV

```
DAV:   8    -0.218061964384E+03   -0.51209E-04   -0.84120E-04  3354   0.225E-01    0.348E-02
DAV:   9    -0.218061962430E+03    0.19540E-05   -0.24357E-05  1436   0.150E-01
   1 F= -.21806196E+03 E0= -.21806196E+03  d E =-.186620E-24  mag=     5.0000

 magnetization (x)
# of ion       s       p       d       f       tot
   25        0.015   0.016   4.372   0.000   4.403
```

| Spin | Highest filled level (eV) | Lowest empty level (eV) |
| --- | --- | --- |
| 1 | 2.1458 | 4.2146 |
| 2 | 0.8744 | 4.1185 |

The gap is 4.1185 − (2.1458) = 1.9727 eV.

#### r²SCAN+U at U = 2 eV

```
DAV:   8    -0.217529630549E+03    0.32951E-04   -0.15841E-03  3330   0.337E-01    0.400E-02
DAV:   9    -0.217529614953E+03    0.15597E-04   -0.46136E-05  1592   0.160E-01
   1 F= -.21752961E+03 E0= -.21752961E+03  d E =-.581998E-33  mag=     5.0000

 magnetization (x)
# of ion       s       p       d       f       tot
   25        0.015   0.016   4.438   0.000   4.470
```

| Spin | Highest filled level (eV) | Lowest empty level (eV) |
| --- | --- | --- |
| 1 | 1.7556 | 4.2114 |
| 2 | 0.8789 | 4.1459 |

The gap is 4.1459 − (1.7556) = 2.3903 eV.

#### r²SCAN+U at U = 4 eV

```
ENCUT = 500
LASPH = True
LMAXMIX = 6
EDIFF = 2.6e-05
ISMEAR = 0
SIGMA = 0.03
ISPIN = 2
LDAU = True
LDAUTYPE = 2
LDAUL = -1 -1 2 -1
LDAUU = 0 0 4 0
LDAUJ = 0 0 0 0
METAGGA = R2SCAN
ISTART = 0
ICHARG = 2
```

```
DAV:  16    -0.217048127335E+03    0.53578E-04   -0.18071E-04  1924   0.271E-01    0.331E-02
DAV:  17    -0.217048123616E+03    0.37198E-05   -0.59213E-05  1606   0.142E-01
   1 F= -.21704812E+03 E0= -.21704812E+03  d E =-.101026E-51  mag=     4.9998

 magnetization (x)
# of ion       s       p       d       f       tot
   25        0.016   0.017   4.490   0.000   4.522
```

| Spin | Highest filled level (eV) | Lowest empty level (eV) |
| --- | --- | --- |
| 1 | 1.4627 | 4.2088 |
| 2 | 0.8817 | 4.1604 |

The gap is 4.1604 − (1.4627) = 2.6977 eV.

#### r²SCAN+U at U = 6 eV

```
DAV:   9    -0.216607498705E+03    0.10681E-03   -0.71025E-04  3272   0.302E-01    0.278E-02
DAV:  10    -0.216607494817E+03    0.38880E-05   -0.21288E-05  1364   0.631E-02
   1 F= -.21660749E+03 E0= -.21660749E+03  d E =-.383466E-15  mag=     5.0000

 magnetization (x)
# of ion       s       p       d       f       tot
   25        0.016   0.017   4.531   0.001   4.564
```

| Spin | Highest filled level (eV) | Lowest empty level (eV) |
| --- | --- | --- |
| 1 | 1.2806 | 4.2083 |
| 2 | 0.8880 | 4.1710 |

The gap is 4.1710 − (1.2806) = 2.8904 eV.

#### r²SCAN+U at U = 8 eV

```
DAV:   9    -0.216200629389E+03    0.23522E-03   -0.92471E-04  3240   0.332E-01    0.140E-02
DAV:  10    -0.216200630696E+03   -0.13067E-05   -0.88623E-05  1678   0.120E-01
   1 F= -.21620063E+03 E0= -.21620063E+03  d E =-.152491E-21  mag=     5.0000

 magnetization (x)
# of ion       s       p       d       f       tot
   25        0.016   0.017   4.566   0.001   4.599
```

| Spin | Highest filled level (eV) | Lowest empty level (eV) |
| --- | --- | --- |
| 1 | 1.1693 | 4.2062 |
| 2 | 0.8900 | 4.1769 |

The gap is 4.1769 − (1.1693) = 3.0076 eV.

#### r²SCAN+U at U = 10 eV

```
DAV:  10    -0.215822505910E+03    0.17371E-04   -0.31498E-04  3004   0.197E-01    0.319E-02
DAV:  11    -0.215822481518E+03    0.24393E-04   -0.25344E-05  1328   0.930E-02
   1 F= -.21582248E+03 E0= -.21582248E+03  d E =-.608223E-53  mag=     5.0000

 magnetization (x)
# of ion       s       p       d       f       tot
   25        0.016   0.017   4.596   0.001   4.629
```

| Spin | Highest filled level (eV) | Lowest empty level (eV) |
| --- | --- | --- |
| 1 | 1.1010 | 4.2039 |
| 2 | 0.8907 | 4.1808 |

The gap is 4.1808 − (1.1010) = 3.0798 eV.

#### HSE06

```
ENCUT = 500
LASPH = True
LMAXMIX = 6
EDIFF = 0.000104
ISMEAR = 0
SIGMA = 0.03
ISPIN = 2
GGA = PE
LHFCALC = True
HFSCREEN = 0.20787
PRECFOCK = Fast
ISTART = 1
ICHARG = 0
```

```
DAV:   7    -0.219353783135E+03    0.13139E-03   -0.27579E-04  1736   0.221E-01    0.158E-01
DAV:   8    -0.219353731634E+03    0.51501E-04   -0.18203E-04  1272   0.205E-01
   1 F= -.21935373E+03 E0= -.21935373E+03  d E =-.736960E-25  mag=     5.0000

 magnetization (x)
# of ion       s       p       d       f       tot
   25        0.011   0.015   4.442   0.000   4.468
```

| Spin | Highest filled level (eV) | Lowest empty level (eV) |
| --- | --- | --- |
| 1 | 1.0000 | 4.6664 |
| 2 | -0.0901 | 4.5929 |

The gap is 4.5929 − (1.0000) = 3.5929 eV.

#### Matching

HSE06's gap is 3.5929 eV, and the scan's gaps run from 1.9727 to 3.0798 eV. No two neighbouring runs with a gap and HSE06's spin state lie on either side of it, so the gap fixes no U.

Mn's mean moment is 4.4420 μB in HSE06, and 4.4380 and 4.4900 at U = 2 and 4 eV. So U = 2 + 2 × (4.4420 − 4.4380) / (4.4900 − 4.4380) = 2.15 eV. The moment changes by 0.0260 μB per eV there, so its last printed digit is worth 0.04 eV. In quadrature these give ± 0.04 eV, which is numerical only.

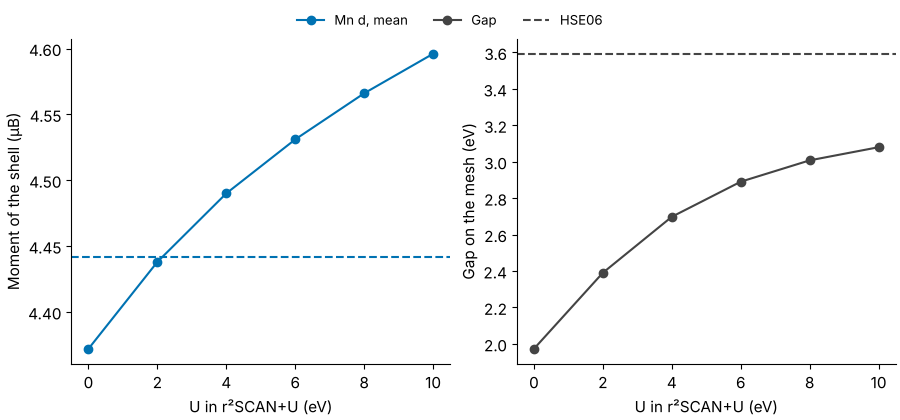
The open shell's moment (left) and the gap (right) in r²SCAN+U against U. The dashed lines are HSE06's values on the same cell and k-mesh.

### Linear response

The exact energy is straight between whole numbers of electrons, and a semilocal functional's is curved. DFT+U assumes that the same should hold for one shell. Linear response measures that curvature. The levels of one atom's shell are lowered by a small amount α, and the shell's electrons N are counted. With the density held the answer is χ₀ = dN/dα, which comes from the orbitals mixing anew, and in a metal also from their refilling. Once the density is self-consistent it is χ, which the electrons' repulsion has made smaller. Then U = 1/χ − 1/χ₀. In VASP the shift is LDAUTYPE = 3, whose LDAUU and LDAUJ lower the two spins' levels. It can't be joined with a U, so the state that answers is plain r²SCAN's. A meta-GGA's potential depends on the kinetic-energy density too, so that is held along with the density. The occupation matrices are held with them, which is why the bare count is read from the table of charges. Only the shifted atom's own answer is inverted, and not the matrix over all sites.

#### Mn (atom 25), in a cell of 26 atoms

The cell is the primitive one, which puts the shifted atom's nearest image 5.08 Å away, and the k-mesh is 3×3×3. The shifted atom is made a species of its own, so these outputs number the ions anew, with it as ion 1.

The main lines of the ground state's input and its cycles, both from its last start if it needed several, the shell's occupation matrix for each spin, and the charges and moments:

```
ENCUT = 500
LASPH = True
LMAXMIX = 6
EDIFF = 5.2e-07
ISMEAR = 0
SIGMA = 0.03
ISPIN = 2
METAGGA = R2SCAN
LDAU = True
LDAUTYPE = 3
LDAUL = 2 -1 -1 -1
LDAUU = 0 0 0 0
LDAUJ = 0 0 0 0
ISTART = 0
ICHARG = 2
```

```
       N       E                     dE             d eps       ncg     rms          rms(c)
DAV:   1     0.215490472477E+04    0.21549E+04   -0.82926E+04  7040   0.525E+03
DAV:   2     0.873345620936E+02   -0.20676E+04   -0.19329E+04  6776   0.154E+03
DAV:   3    -0.271614029009E+03   -0.35895E+03   -0.34756E+03  7032   0.392E+02
DAV:   4    -0.294828035828E+03   -0.23214E+02   -0.22590E+02  7016   0.894E+01
DAV:   5    -0.295923881080E+03   -0.10958E+01   -0.10554E+01  5640   0.153E+01
DAV:   6    -0.296116945586E+03   -0.19306E+00   -0.18862E+00  5760   0.713E+00    0.535E+01
DAV:   7    -0.223815719161E+03    0.72301E+02   -0.93030E+01  6400   0.887E+01    0.337E+01
DAV:   8    -0.218186033925E+03    0.56297E+01   -0.29627E+01  6642   0.117E+02    0.244E+01
DAV:   9    -0.217785565688E+03    0.40047E+00   -0.32779E+00  6728   0.176E+01    0.185E+01
DAV:  10    -0.217776949073E+03    0.86166E-02   -0.50807E+00  6812   0.333E+01    0.899E+00
DAV:  11    -0.218066845118E+03   -0.28990E+00   -0.12757E+00  6616   0.203E+01    0.462E+00
DAV:  12    -0.218085509185E+03   -0.18664E-01   -0.34731E-01  6700   0.692E+00    0.218E+00
DAV:  13    -0.218075365755E+03    0.10143E-01   -0.76131E-02  6220   0.496E+00    0.968E-01
DAV:  14    -0.218073449950E+03    0.19158E-02   -0.47055E-02  6564   0.472E+00    0.349E-01
DAV:  15    -0.218073467396E+03   -0.17447E-04   -0.41191E-03  6574   0.760E-01    0.213E-01
DAV:  16    -0.218073047964E+03    0.41943E-03   -0.19609E-03  6458   0.952E-01    0.131E-01
DAV:  17    -0.218072930907E+03    0.11706E-03   -0.52447E-04  6088   0.387E-01    0.357E-02
DAV:  18    -0.218072858385E+03    0.72521E-04   -0.81560E-05  6682   0.127E-01    0.250E-02
DAV:  19    -0.218072864323E+03   -0.59373E-05   -0.24716E-05  6446   0.115E-01    0.876E-03
DAV:  20    -0.218072874185E+03   -0.98620E-05   -0.41422E-06  4154   0.354E-02    0.541E-03
DAV:  21    -0.218072880663E+03   -0.64779E-05   -0.77348E-07  2742   0.136E-02    0.379E-03
DAV:  22    -0.218072879706E+03    0.95619E-06   -0.87176E-07  2694   0.200E-02    0.160E-03
DAV:  23    -0.218072880475E+03   -0.76810E-06   -0.30028E-07  2474   0.962E-03    0.132E-03
DAV:  24    -0.218072880280E+03    0.19468E-06   -0.22108E-07  2318   0.924E-03
   1 F= -.21807288E+03 E0= -.21807288E+03  d E =-.593600E-20  mag=     4.9999
```

```
spin component  1
  0.9036  0.0080  0.0000  0.0037  0.0000
  0.0080  0.9222  0.0000 -0.0000  0.0037
  0.0000  0.0000  0.8983 -0.0000  0.0000
  0.0037 -0.0000 -0.0000  0.9222 -0.0080
  0.0000  0.0037  0.0000 -0.0080  0.9036
spin component  2
  0.0298  0.0205  0.0000  0.0144  0.0000
  0.0205  0.0432  0.0000 -0.0000  0.0144
  0.0000  0.0000  0.0157 -0.0000  0.0000
  0.0144 -0.0000 -0.0000  0.0432 -0.0205
  0.0000  0.0144  0.0000 -0.0205  0.0298
```

```
 total charge
# of ion       s       p       d       f       tot
    1        2.074   6.040   4.690   0.011  12.815

 magnetization (x)
# of ion       s       p       d       f       tot
    1        0.015   0.016   4.372   0.000   4.403
```

The two traces add to 4.5499 + 0.1617 = 4.7116 d electrons. The table of charges is a slightly different projection, and has 4.690. A run with the density held has this input, and a self-consistent one ICHARG = 1 in place of 11:

```
ENCUT = 500
LASPH = True
LMAXMIX = 6
EDIFF = 5.2e-07
ISMEAR = 0
SIGMA = 0.03
ISPIN = 2
METAGGA = R2SCAN
LDAU = True
LDAUTYPE = 3
LDAUL = 2 -1 -1 -1
LDAUU = 0.4 0.0 0.0 0.0
LDAUJ = 0.4 0.0 0.0 0.0
ISTART = 1
ICHARG = 11
```

With the density held, and LDAUU = 0 and LDAUJ = 0, which should give back the ground state:

```
DAV:   5    -0.218072880588E+03   -0.61300E-08   -0.60812E-08  2256   0.441E-03
DAV:   6    -0.218072880592E+03   -0.49549E-08   -0.49521E-08  2260   0.386E-03
   1 F= -.21807288E+03 E0= -.21807288E+03  d E =-.143129E-12  mag=     4.9999

 total charge
# of ion       s       p       d       f       tot
    1        2.074   6.040   4.690   0.011  12.815

 magnetization (x)
# of ion       s       p       d       f       tot
    1        0.015   0.016   4.372   0.000   4.403
```

With the density held, and LDAUU = 0.4 and LDAUJ = 0.4:

```
DAV:   5    -0.219964650497E+03   -0.87293E-07   -0.87551E-07  2834   0.120E-02
DAV:   6    -0.219964650547E+03   -0.49478E-07   -0.49339E-07  2456   0.105E-02
   1 F= -.21996465E+03 E0= -.21996465E+03  d E =-.113709E-57  mag=     4.9999

 total charge
# of ion       s       p       d       f       tot
    1        2.074   6.040   4.725   0.011  12.850

 magnetization (x)
# of ion       s       p       d       f       tot
    1        0.015   0.016   4.382   0.000   4.413
```

With the density held, and LDAUU = -0.4 and LDAUJ = -0.4:

```
DAV:   5    -0.216195626897E+03   -0.10299E-06   -0.10323E-06  2772   0.109E-02
DAV:   6    -0.216195626942E+03   -0.45100E-07   -0.44948E-07  2416   0.983E-03
   1 F= -.21619563E+03 E0= -.21619563E+03  d E =-.273502E-33  mag=     4.9999

 total charge
# of ion       s       p       d       f       tot
    1        2.074   6.040   4.652   0.011  12.777

 magnetization (x)
# of ion       s       p       d       f       tot
    1        0.015   0.016   4.356   0.000   4.388
```

Self-consistent, with LDAUU = 0.4 and LDAUJ = 0.4:

```
DAV:  10    -0.219961109547E+03   -0.32036E-05   -0.30275E-07  2398   0.903E-03    0.552E-04
DAV:  11    -0.219961109214E+03    0.33299E-06   -0.10437E-07  2386   0.655E-03
   1 F= -.21996111E+03 E0= -.21996111E+03  d E =-.568127E-32  mag=     5.0000

spin component  1
  0.9062  0.0082  0.0000  0.0044  0.0000
  0.0082  0.9241  0.0000 -0.0000  0.0044
  0.0000  0.0000  0.9008 -0.0000  0.0000
  0.0044 -0.0000 -0.0000  0.9241 -0.0082
  0.0000  0.0044  0.0000 -0.0082  0.9062
spin component  2
  0.0310  0.0214  0.0000  0.0149  0.0000
  0.0214  0.0450  0.0000 -0.0000  0.0149
  0.0000  0.0000  0.0165 -0.0000  0.0000
  0.0149 -0.0000 -0.0000  0.0450 -0.0214
  0.0000  0.0149  0.0000 -0.0214  0.0310
```

The traces are 4.5614 + 0.1685 = 4.7299.

Self-consistent, with LDAUU = -0.4 and LDAUJ = -0.4:

```
DAV:  10    -0.216192051961E+03    0.25720E-05   -0.21433E-07  2298   0.859E-03    0.253E-04
DAV:  11    -0.216192051912E+03    0.49216E-07   -0.11508E-07  2356   0.592E-03
   1 F= -.21619205E+03 E0= -.21619205E+03  d E =-.713842E-50  mag=     5.0000

spin component  1
  0.9007  0.0077  0.0000  0.0029  0.0000
  0.0077  0.9202  0.0000 -0.0000  0.0029
  0.0000  0.0000  0.8956 -0.0000  0.0000
  0.0029 -0.0000 -0.0000  0.9202 -0.0077
  0.0000  0.0029  0.0000 -0.0077  0.9007
spin component  2
  0.0287  0.0197  0.0000  0.0140  0.0000
  0.0197  0.0416  0.0000 -0.0000  0.0140
  0.0000  0.0000  0.0150 -0.0000  0.0000
  0.0140 -0.0000 -0.0000  0.0416 -0.0197
  0.0000  0.0140  0.0000 -0.0197  0.0287
```

The traces are 4.5374 + 0.1556 = 4.6930.

With the density held, and LDAUU = 0.2 and LDAUJ = 0.2:

```
DAV:   5    -0.219017008931E+03   -0.47199E-07   -0.47179E-07  2592   0.109E-02
DAV:   6    -0.219017008960E+03   -0.28951E-07   -0.28643E-07  2356   0.716E-03
   1 F= -.21901701E+03 E0= -.21901701E+03  d E =-.204023E-33  mag=     4.9999

 total charge
# of ion       s       p       d       f       tot
    1        2.074   6.040   4.708   0.011  12.833

 magnetization (x)
# of ion       s       p       d       f       tot
    1        0.015   0.016   4.377   0.000   4.409
```

With the density held, and LDAUU = -0.2 and LDAUJ = -0.2:

```
DAV:   5    -0.217132371951E+03   -0.46504E-07   -0.46501E-07  2576   0.105E-02
DAV:   6    -0.217132371978E+03   -0.27689E-07   -0.27708E-07  2346   0.726E-03
   1 F= -.21713237E+03 E0= -.21713237E+03  d E =-.655118E-70  mag=     4.9999

 total charge
# of ion       s       p       d       f       tot
    1        2.074   6.040   4.671   0.011  12.797

 magnetization (x)
# of ion       s       p       d       f       tot
    1        0.015   0.016   4.365   0.000   4.396
```

Self-consistent, with LDAUU = 0.2 and LDAUJ = 0.2:

```
DAV:  10    -0.219016076252E+03   -0.13213E-05   -0.19158E-07  2304   0.650E-03    0.221E-04
DAV:  11    -0.219016076570E+03   -0.31766E-06   -0.12220E-07  2270   0.660E-03
   1 F= -.21901608E+03 E0= -.21901608E+03  d E =-.116345E-17  mag=     5.0000

spin component  1
  0.9049  0.0081  0.0000  0.0041  0.0000
  0.0081  0.9232  0.0000 -0.0000  0.0041
  0.0000  0.0000  0.8995 -0.0000  0.0000
  0.0041 -0.0000 -0.0000  0.9232 -0.0081
  0.0000  0.0041  0.0000 -0.0081  0.9049
spin component  2
  0.0304  0.0209  0.0000  0.0146  0.0000
  0.0209  0.0441  0.0000 -0.0000  0.0146
  0.0000  0.0000  0.0161 -0.0000  0.0000
  0.0146 -0.0000 -0.0000  0.0441 -0.0209
  0.0000  0.0146  0.0000 -0.0209  0.0304
```

The traces are 4.5557 + 0.1651 = 4.7208.

Self-consistent, with LDAUU = -0.2 and LDAUJ = -0.2:

```
DAV:  10    -0.217131534420E+03    0.15069E-05   -0.18944E-07  2220   0.672E-03    0.199E-04
DAV:  11    -0.217131534232E+03    0.18853E-06   -0.11928E-07  2320   0.642E-03
   1 F= -.21713153E+03 E0= -.21713153E+03  d E =-.498581E-76  mag=     5.0000

spin component  1
  0.9022  0.0078  0.0000  0.0033  0.0000
  0.0078  0.9212  0.0000 -0.0000  0.0033
  0.0000  0.0000  0.8970 -0.0000  0.0000
  0.0033 -0.0000 -0.0000  0.9212 -0.0078
  0.0000  0.0033  0.0000 -0.0078  0.9022
spin component  2
  0.0292  0.0201  0.0000  0.0142  0.0000
  0.0201  0.0424  0.0000 -0.0000  0.0142
  0.0000  0.0000  0.0154 -0.0000  0.0000
  0.0142 -0.0000 -0.0000  0.0424 -0.0201
  0.0000  0.0142  0.0000 -0.0201  0.0292
```

The traces are 4.5438 + 0.1586 = 4.7024.

With the density held, and LDAUU = 0.4 and LDAUJ = -0.4:

```
DAV:   5    -0.219835011504E+03   -0.80234E-07   -0.80479E-07  2752   0.111E-02
DAV:   6    -0.219835011548E+03   -0.43903E-07   -0.43692E-07  2418   0.986E-03
   1 F= -.21983501E+03 E0= -.21983501E+03  d E =-.102701E-65  mag=     4.9999

 total charge
# of ion       s       p       d       f       tot
    1        2.074   6.040   4.701   0.011  12.826

 magnetization (x)
# of ion       s       p       d       f       tot
    1        0.015   0.016   4.405   0.000   4.437
```

With the density held, and LDAUU = -0.4 and LDAUJ = 0.4:

```
DAV:   5    -0.216325265890E+03   -0.11005E-06   -0.11030E-06  2854   0.117E-02
DAV:   6    -0.216325265940E+03   -0.50673E-07   -0.50595E-07  2454   0.104E-02
   1 F= -.21632527E+03 E0= -.21632527E+03  d E =-.934610E-28  mag=     4.9999

 total charge
# of ion       s       p       d       f       tot
    1        2.074   6.040   4.676   0.011  12.801

 magnetization (x)
# of ion       s       p       d       f       tot
    1        0.015   0.016   4.333   0.000   4.364
```

Self-consistent, with LDAUU = 0.4 and LDAUJ = -0.4:

```
DAV:  11    -0.219834893539E+03   -0.68659E-06   -0.12599E-07  2264   0.620E-03    0.209E-04
DAV:  12    -0.219834893612E+03   -0.73269E-07   -0.10096E-07  2222   0.582E-03
   1 F= -.21983489E+03 E0= -.21983489E+03  d E =-.414797E-47  mag=     5.0000

spin component  1
  0.9080  0.0084  0.0000  0.0049  0.0000
  0.0084  0.9255  0.0000 -0.0000  0.0049
  0.0000  0.0000  0.9023 -0.0000  0.0000
  0.0049 -0.0000 -0.0000  0.9255 -0.0084
  0.0000  0.0049  0.0000 -0.0084  0.9080
spin component  2
  0.0273  0.0187  0.0000  0.0135  0.0000
  0.0187  0.0397  0.0000 -0.0000  0.0135
  0.0000  0.0000  0.0141 -0.0000  0.0000
  0.0135 -0.0000 -0.0000  0.0397 -0.0187
  0.0000  0.0135  0.0000 -0.0187  0.0273
```

The traces are 4.5693 + 0.1481 = 4.7174.

Self-consistent, with LDAUU = -0.4 and LDAUJ = 0.4:

```
DAV:   9    -0.216325149501E+03   -0.10050E-05   -0.45511E-07  2430   0.850E-03    0.865E-04
DAV:  10    -0.216325149206E+03    0.29509E-06   -0.16881E-07  2310   0.848E-03
   1 F= -.21632515E+03 E0= -.21632515E+03  d E =-.308145E-30  mag=     5.0000

spin component  1
  0.8985  0.0073  0.0000  0.0021  0.0000
  0.0073  0.9185  0.0000 -0.0000  0.0021
  0.0000  0.0000  0.8937 -0.0000  0.0000
  0.0021 -0.0000 -0.0000  0.9185 -0.0073
  0.0000  0.0021  0.0000 -0.0073  0.8985
spin component  2
  0.0328  0.0227  0.0000  0.0155  0.0000
  0.0227  0.0474  0.0000 -0.0000  0.0155
  0.0000  0.0000  0.0177 -0.0000  0.0000
  0.0155 -0.0000 -0.0000  0.0474 -0.0227
  0.0000  0.0155  0.0000 -0.0227  0.0328
```

The traces are 4.5277 + 0.1781 = 4.7058.

For shifts of ±0.4 eV, χ₀ = (4.725 − 4.652) / 0.8 = 0.09125 and χ = (4.7299 − 4.6930) / 0.8 = 0.04613 electrons per eV. So U = 1/χ − 1/χ₀ = 21.68 − 10.96 = 10.72 eV, which the rounding of the printed numbers leaves uncertain by 0.10.

The energy falls by Nα + χα²/2, so the last cycles' energies give the same quantities by another road: χ₀ = (2 × (-218.0728806) − (-219.9646505) − (-216.1956269)) / 0.4² = 0.09073, and χ = (2 × (-218.0728803) − (-219.9611092) − (-216.1920519)) / 0.4² = 0.04625. From these U = 10.60 eV.

For shifts of ±0.2 eV, χ₀ = (4.708 − 4.671) / 0.4 = 0.09250 and χ = (4.7208 − 4.7024) / 0.4 = 0.04600 electrons per eV. So U = 1/χ − 1/χ₀ = 21.74 − 10.81 = 10.93 eV, which the rounding of the printed numbers leaves uncertain by 0.19.

The energy falls by Nα + χα²/2, so the last cycles' energies give the same quantities by another road: χ₀ = (2 × (-218.0728806) − (-219.0170090) − (-217.1323720)) / 0.2² = 0.09049, and χ = (2 × (-218.0728803) − (-219.0160766) − (-217.1315342)) / 0.2² = 0.04626. From these U = 10.57 eV.

For Hund's J the two spins are counted apart. With the density held they are half the sum and half the difference of the charge and the moment.

| Run | Lowering of ↑ (eV) | Of ↓ (eV) | ↑ electrons | ↓ electrons |
| --- | --- | --- | --- | --- |
| bare | 0.4 | 0.4 | 4.5535 | 0.1715 |
| bare | -0.4 | -0.4 | 4.5040 | 0.1480 |
| bare | 0.4 | -0.4 | 4.5530 | 0.1480 |
| bare | -0.4 | 0.4 | 4.5045 | 0.1715 |
| screened | 0.4 | 0.4 | 4.5614 | 0.1685 |
| screened | -0.4 | -0.4 | 4.5374 | 0.1556 |
| screened | 0.4 | -0.4 | 4.5693 | 0.1481 |
| screened | -0.4 | 0.4 | 4.5277 | 0.1781 |

Half the sum of the two kinds of shift's slopes is the answer to ↑ alone, and half their difference that to ↓ alone. With a row for each spin that answers and a column for each that is shifted, χ₀ = [[0.0612, 0.0006], [0.0000, 0.0294]] and χ = [[0.0410, -0.0110], [-0.0107, 0.0268]]. Then f = χ⁻¹ − χ₀⁻¹ = [[10.98, 11.55], [10.89, 7.72]] eV, and J = (f↑↓ + f↓↑ − f↑↑ − f↓↓) / 4 = 0.93 eV. With no numerical error f↑↓ and f↓↑ would be equal. That formula weighs the two spins equally. Under opposite shifts they really change by a = 0.0520 and b = -0.0375 per eV, and with those weights J = −((f↑↑ − f↓↑)a + (f↑↓ − f↓↓)b) / (2(a − b)) = 0.77 eV. The latter is the one quoted, and moving the printed numbers at random by their rounding moves it by 0.087 eV.

#### Mn (atom 25), in a cell of 52 atoms

The cell is the primitive one repeated 2×1×1, which puts the shifted atom's nearest image 8.19 Å away, and the k-mesh is 2×3×3. The shifted atom is made a species of its own, so these outputs number the ions anew, with it as ion 1. Of the other Mn, ion 52 lies 5.08 Å from it.

The main lines of the ground state's input and its cycles, both from its last start if it needed several, the shell's occupation matrix for each spin, and the charges and moments:

```
ENCUT = 500
LASPH = True
LMAXMIX = 6
EDIFF = 1.04e-06
ISMEAR = 0
SIGMA = 0.03
ISPIN = 2
METAGGA = R2SCAN
LDAU = True
LDAUTYPE = 3
LDAUL = 2 -1 -1 -1 2
LDAUU = 0 0 0 0 0
LDAUJ = 0 0 0 0 0
ISTART = 0
ICHARG = 2
```

```
       N       E                     dE             d eps       ncg     rms          rms(c)
DAV:   1     0.533851898775E+04    0.53385E+04   -0.15268E+05 10544   0.532E+03
DAV:   2     0.115492869141E+04   -0.41836E+04   -0.36533E+04 10504   0.159E+03
DAV:   3    -0.261431435512E+03   -0.14164E+04   -0.13139E+04 10548   0.602E+02
DAV:   4    -0.537311099916E+03   -0.27588E+03   -0.26021E+03 10224   0.263E+02
DAV:   5    -0.584136233860E+03   -0.46825E+02   -0.45082E+02 10560   0.147E+02
DAV:   6    -0.590890140794E+03   -0.67539E+01   -0.64885E+01 10544   0.574E+01    0.739E+01
DAV:   7    -0.445612694857E+03    0.14528E+03   -0.11391E+02 10232   0.906E+01    0.398E+01
DAV:   8    -0.437538905358E+03    0.80738E+01   -0.25233E+01 10128   0.782E+01    0.304E+01
DAV:   9    -0.435624957306E+03    0.19139E+01   -0.13056E+01 10456   0.322E+01    0.190E+01
DAV:  10    -0.435667851638E+03   -0.42894E-01   -0.59187E+00 10240   0.324E+01    0.125E+01
DAV:  11    -0.436213026002E+03   -0.54517E+00   -0.22298E+00  9984   0.241E+01    0.348E+00
DAV:  12    -0.436104713519E+03    0.10831E+00   -0.97253E-01 10144   0.103E+01    0.368E+00
DAV:  13    -0.436117298290E+03   -0.12585E-01   -0.16134E-01  9928   0.225E+00    0.380E+00
DAV:  14    -0.436142985764E+03   -0.25687E-01   -0.54459E-02 10288   0.267E+00    0.317E+00
DAV:  15    -0.436144433406E+03   -0.14476E-02   -0.69316E-02 10048   0.360E+00    0.195E+00
DAV:  16    -0.436138367483E+03    0.60659E-02   -0.27497E-02 10256   0.148E+00    0.119E+00
DAV:  17    -0.436133110470E+03    0.52570E-02   -0.64252E-03 10208   0.107E+00    0.865E-01
DAV:  18    -0.436128998159E+03    0.41123E-02   -0.61350E-03 10144   0.107E+00    0.641E-01
DAV:  19    -0.436127884155E+03    0.11140E-02   -0.44872E-03 10284   0.879E-01    0.340E-01
DAV:  20    -0.436127711166E+03    0.17299E-03   -0.14094E-03 10440   0.587E-01    0.108E-01
DAV:  21    -0.436127734942E+03   -0.23777E-04   -0.30743E-04  9960   0.121E-01    0.623E-02
DAV:  22    -0.436127730495E+03    0.44472E-05   -0.84713E-05  9960   0.107E-01    0.257E-02
DAV:  23    -0.436127724975E+03    0.55199E-05   -0.17305E-05  9096   0.283E-02    0.234E-02
DAV:  24    -0.436127688724E+03    0.36251E-04   -0.19188E-06  4952   0.194E-02    0.103E-02
DAV:  25    -0.436127680213E+03    0.85109E-05   -0.17457E-06  4516   0.151E-02    0.640E-03
DAV:  26    -0.436127678430E+03    0.17834E-05   -0.19969E-06  4504   0.242E-02    0.188E-03
DAV:  27    -0.436127677180E+03    0.12496E-05   -0.18757E-06  4432   0.124E-02    0.845E-04
DAV:  28    -0.436127677370E+03   -0.19035E-06   -0.79148E-07  3848   0.133E-02
   1 F= -.43612768E+03 E0= -.43612768E+03  d E =-.434015E-47  mag=    10.0000
```

```
spin component  1
  0.9036  0.0080  0.0000  0.0037  0.0000
  0.0080  0.9222  0.0000 -0.0000  0.0037
  0.0000  0.0000  0.8983 -0.0000  0.0000
  0.0037 -0.0000 -0.0000  0.9222 -0.0080
  0.0000  0.0037  0.0000 -0.0080  0.9036
spin component  2
  0.0298  0.0205  0.0000  0.0144  0.0000
  0.0205  0.0432  0.0000 -0.0000  0.0144
  0.0000  0.0000  0.0157 -0.0000  0.0000
  0.0144 -0.0000 -0.0000  0.0432 -0.0205
  0.0000  0.0144  0.0000 -0.0205  0.0298
```

```
 total charge
# of ion       s       p       d       f       tot
    1        2.074   6.040   4.690   0.011  12.815
   52        2.074   6.040   4.690   0.011  12.815

 magnetization (x)
# of ion       s       p       d       f       tot
    1        0.015   0.016   4.372   0.000   4.403
   52        0.015   0.016   4.372   0.000   4.403
```

The two traces add to 4.5499 + 0.1617 = 4.7116 d electrons. The table of charges is a slightly different projection, and has 4.690. A run with the density held has this input, and a self-consistent one ICHARG = 1 in place of 11:

```
ENCUT = 500
LASPH = True
LMAXMIX = 6
EDIFF = 1.04e-06
ISMEAR = 0
SIGMA = 0.03
ISPIN = 2
METAGGA = R2SCAN
LDAU = True
LDAUTYPE = 3
LDAUL = 2 -1 -1 -1 2
LDAUU = 0.4 0.0 0.0 0.0 0.0
LDAUJ = 0.4 0.0 0.0 0.0 0.0
ISTART = 1
ICHARG = 11
```

With the density held, and LDAUU = 0 and LDAUJ = 0, which should give back the ground state:

```
DAV:   5    -0.436127678023E+03   -0.34946E-07   -0.35176E-07  3424   0.818E-03
DAV:   6    -0.436127678053E+03   -0.30654E-07   -0.30597E-07  3432   0.729E-03
   1 F= -.43612768E+03 E0= -.43612768E+03  d E =-.838201E-29  mag=    10.0000

 total charge
# of ion       s       p       d       f       tot
    1        2.074   6.040   4.690   0.011  12.815
   52        2.074   6.040   4.690   0.011  12.815

 magnetization (x)
# of ion       s       p       d       f       tot
    1        0.015   0.016   4.372   0.000   4.403
   52        0.015   0.016   4.372   0.000   4.403
```

With the density held, and LDAUU = 0.4 and LDAUJ = 0.4:

```
DAV:   5    -0.438019477106E+03   -0.19672E-06   -0.19679E-06  4092   0.157E-02
DAV:   6    -0.438019477218E+03   -0.11264E-06   -0.11246E-06  3908   0.129E-02
   1 F= -.43801948E+03 E0= -.43801948E+03  d E =-.146836E-11  mag=    10.0000

 total charge
# of ion       s       p       d       f       tot
    1        2.074   6.040   4.725   0.011  12.850
   52        2.074   6.040   4.690   0.011  12.815

 magnetization (x)
# of ion       s       p       d       f       tot
    1        0.015   0.016   4.382   0.000   4.413
   52        0.015   0.016   4.372   0.000   4.403
```

With the density held, and LDAUU = -0.4 and LDAUJ = -0.4:

```
DAV:   5    -0.434250396042E+03   -0.35576E-06   -0.35539E-06  4152   0.153E-02
DAV:   6    -0.434250396149E+03   -0.10745E-06   -0.10753E-06  3824   0.127E-02
   1 F= -.43425040E+03 E0= -.43425040E+03  d E =-.154904E-63  mag=    10.0000

 total charge
# of ion       s       p       d       f       tot
    1        2.074   6.040   4.652   0.011  12.777
   52        2.074   6.040   4.690   0.011  12.815

 magnetization (x)
# of ion       s       p       d       f       tot
    1        0.015   0.016   4.356   0.000   4.388
   52        0.015   0.016   4.372   0.000   4.403
```

Self-consistent, with LDAUU = 0.4 and LDAUJ = 0.4:

```
DAV:  11    -0.438015922657E+03   -0.14214E-05   -0.46254E-07  3580   0.904E-03    0.418E-04
DAV:  12    -0.438015923290E+03   -0.63343E-06   -0.39536E-07  3480   0.881E-03
   1 F= -.43801592E+03 E0= -.43801592E+03  d E =-.437198E-17  mag=    10.0000

spin component  1
  0.9062  0.0082  0.0000  0.0044  0.0000
  0.0082  0.9241  0.0000 -0.0000  0.0044
  0.0000  0.0000  0.9008 -0.0000  0.0000
  0.0044 -0.0000 -0.0000  0.9241 -0.0082
  0.0000  0.0044  0.0000 -0.0082  0.9062
spin component  2
  0.0310  0.0214  0.0000  0.0149  0.0000
  0.0214  0.0450  0.0000 -0.0000  0.0149
  0.0000  0.0000  0.0165 -0.0000  0.0000
  0.0149 -0.0000 -0.0000  0.0450 -0.0214
  0.0000  0.0149  0.0000 -0.0214  0.0310
```

The traces are 4.5614 + 0.1685 = 4.7299.

Self-consistent, with LDAUU = -0.4 and LDAUJ = -0.4:

```
DAV:  10    -0.434246834421E+03    0.31659E-05   -0.61963E-07  3592   0.106E-02    0.510E-04
DAV:  11    -0.434246833745E+03    0.67582E-06   -0.51195E-07  3556   0.914E-03
   1 F= -.43424683E+03 E0= -.43424683E+03  d E =-.523268E-11  mag=    10.0000

spin component  1
  0.9007  0.0077  0.0000  0.0029  0.0000
  0.0077  0.9202  0.0000 -0.0000  0.0029
  0.0000  0.0000  0.8956 -0.0000  0.0000
  0.0029 -0.0000 -0.0000  0.9202 -0.0077
  0.0000  0.0029  0.0000 -0.0077  0.9007
spin component  2
  0.0287  0.0197  0.0000  0.0140  0.0000
  0.0197  0.0416  0.0000 -0.0000  0.0140
  0.0000  0.0000  0.0150 -0.0000  0.0000
  0.0140 -0.0000 -0.0000  0.0416 -0.0197
  0.0000  0.0140  0.0000 -0.0197  0.0287
```

The traces are 4.5374 + 0.1556 = 4.6930.

With the density held, and LDAUU = 0.4 and LDAUJ = -0.4:

```
DAV:   5    -0.437889826543E+03   -0.19120E-06   -0.19141E-06  3968   0.154E-02
DAV:   6    -0.437889826653E+03   -0.10975E-06   -0.10977E-06  3848   0.128E-02
   1 F= -.43788983E+03 E0= -.43788983E+03  d E =-.753072E-32  mag=    10.0000

 total charge
# of ion       s       p       d       f       tot
    1        2.074   6.040   4.701   0.011  12.826
   52        2.074   6.040   4.690   0.011  12.815

 magnetization (x)
# of ion       s       p       d       f       tot
    1        0.015   0.016   4.405   0.000   4.437
   52        0.015   0.016   4.372   0.000   4.403
```

With the density held, and LDAUU = -0.4 and LDAUJ = 0.4:

```
DAV:   5    -0.434380046604E+03   -0.36084E-06   -0.36078E-06  4276   0.156E-02
DAV:   6    -0.434380046714E+03   -0.10995E-06   -0.11022E-06  3884   0.128E-02
   1 F= -.43438005E+03 E0= -.43438005E+03  d E =-.149559E-32  mag=    10.0000

 total charge
# of ion       s       p       d       f       tot
    1        2.074   6.040   4.676   0.011  12.801
   52        2.074   6.040   4.690   0.011  12.815

 magnetization (x)
# of ion       s       p       d       f       tot
    1        0.015   0.016   4.333   0.000   4.364
   52        0.015   0.016   4.372   0.000   4.403
```

Self-consistent, with LDAUU = 0.4 and LDAUJ = -0.4:

```
DAV:  10    -0.437889701909E+03   -0.11134E-05   -0.49720E-07  3724   0.109E-02    0.429E-04
DAV:  11    -0.437889702628E+03   -0.71920E-06   -0.36360E-07  3528   0.801E-03
   1 F= -.43788970E+03 E0= -.43788970E+03  d E =-.104530E-20  mag=    10.0000

spin component  1
  0.9080  0.0084  0.0000  0.0049  0.0000
  0.0084  0.9255  0.0000 -0.0000  0.0049
  0.0000  0.0000  0.9023 -0.0000  0.0000
  0.0049 -0.0000 -0.0000  0.9255 -0.0084
  0.0000  0.0049  0.0000 -0.0084  0.9080
spin component  2
  0.0273  0.0187  0.0000  0.0135  0.0000
  0.0187  0.0397  0.0000 -0.0000  0.0135
  0.0000  0.0000  0.0141 -0.0000  0.0000
  0.0135 -0.0000 -0.0000  0.0397 -0.0187
  0.0000  0.0135  0.0000 -0.0187  0.0273
```

The traces are 4.5693 + 0.1481 = 4.7174.

Self-consistent, with LDAUU = -0.4 and LDAUJ = 0.4:

```
DAV:   9    -0.434379933254E+03    0.37474E-06   -0.10673E-06  4036   0.107E-02    0.893E-04
DAV:  10    -0.434379932296E+03    0.95776E-06   -0.51803E-07  3652   0.104E-02
   1 F= -.43437993E+03 E0= -.43437993E+03  d E =-.543076E-31  mag=    10.0000

spin component  1
  0.8985  0.0073  0.0000  0.0021  0.0000
  0.0073  0.9185  0.0000 -0.0000  0.0021
  0.0000  0.0000  0.8937 -0.0000  0.0000
  0.0021 -0.0000 -0.0000  0.9185 -0.0073
  0.0000  0.0021  0.0000 -0.0073  0.8985
spin component  2
  0.0328  0.0227  0.0000  0.0154  0.0000
  0.0227  0.0474  0.0000 -0.0000  0.0154
  0.0000  0.0000  0.0177 -0.0000  0.0000
  0.0154 -0.0000 -0.0000  0.0474 -0.0227
  0.0000  0.0154  0.0000 -0.0227  0.0328
```

The traces are 4.5277 + 0.1781 = 4.7058.

For shifts of ±0.4 eV, χ₀ = (4.725 − 4.652) / 0.8 = 0.09125 and χ = (4.7299 − 4.6930) / 0.8 = 0.04613 electrons per eV. So U = 1/χ − 1/χ₀ = 21.68 − 10.96 = 10.72 eV, which the rounding of the printed numbers leaves uncertain by 0.10.

The energy falls by Nα + χα²/2, so the last cycles' energies give the same quantities by another road: χ₀ = (2 × (-436.1276781) − (-438.0194772) − (-434.2503961)) / 0.4² = 0.09073, and χ = (2 × (-436.1276774) − (-438.0159233) − (-434.2468337)) / 0.4² = 0.04626. From these U = 10.59 eV.

For Hund's J the two spins are counted apart. With the density held they are half the sum and half the difference of the charge and the moment.

| Run | Lowering of ↑ (eV) | Of ↓ (eV) | ↑ electrons | ↓ electrons |
| --- | --- | --- | --- | --- |
| bare | 0.4 | 0.4 | 4.5535 | 0.1715 |
| bare | -0.4 | -0.4 | 4.5040 | 0.1480 |
| bare | 0.4 | -0.4 | 4.5530 | 0.1480 |
| bare | -0.4 | 0.4 | 4.5045 | 0.1715 |
| screened | 0.4 | 0.4 | 4.5614 | 0.1685 |
| screened | -0.4 | -0.4 | 4.5374 | 0.1556 |
| screened | 0.4 | -0.4 | 4.5693 | 0.1481 |
| screened | -0.4 | 0.4 | 4.5277 | 0.1781 |

Half the sum of the two kinds of shift's slopes is the answer to ↑ alone, and half their difference that to ↓ alone. With a row for each spin that answers and a column for each that is shifted, χ₀ = [[0.0612, 0.0006], [0.0000, 0.0294]] and χ = [[0.0410, -0.0110], [-0.0107, 0.0268]]. Then f = χ⁻¹ − χ₀⁻¹ = [[10.98, 11.55], [10.89, 7.72]] eV, and J = (f↑↓ + f↓↑ − f↑↑ − f↓↓) / 4 = 0.93 eV. With no numerical error f↑↓ and f↓↑ would be equal. That formula weighs the two spins equally. Under opposite shifts they really change by a = 0.0520 and b = -0.0375 per eV, and with those weights J = −((f↑↑ − f↓↑)a + (f↑↓ − f↓↓)b) / (2(a − b)) = 0.77 eV. The latter is the one quoted, and moving the printed numbers at random by their rounding moves it by 0.087 eV.

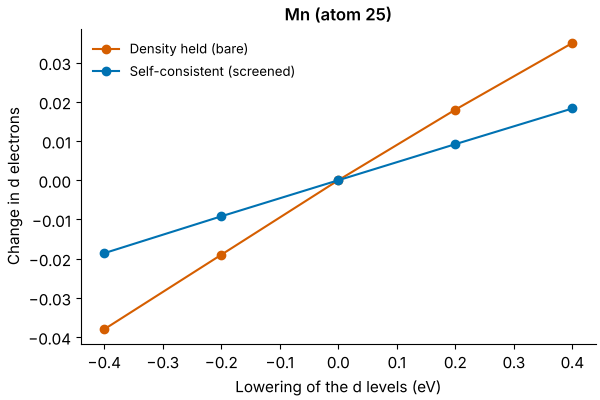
The electrons that one atom's shell gains as its levels are lowered, in the cell of 26 atoms. U is the inverse slope of the screened line less that of the bare one.

#### Results of the linear response

Mn (atom 25) has U = 10.72 eV in the cell of 52 atoms, from the counts. Its errors are 0.10 eV from the printed digits, 0.13 eV from the difference between counts and energies, 0.03 eV from halving the shift (by the energies), 0.00 eV from the change from the smaller cell, or 0.16 eV in quadrature. Its J is 0.77 ± 0.18 eV, with 0.09 from the printed digits, 0.16 from the weighting of the spins, 0.00 from the cell.

### The U that is adopted

All of this crystal's polymorphs share one U for each element, so that their results can be compared. It was fixed on polymorph S1, and is rounded to 0.1 eV. Mn takes the U that matches HSE06's moment, since a d shell's sharing of electrons with its neighbours sets bond lengths and magnetic couplings.

| Element | U (eV) | Fixed by |
| --- | --- | --- |
| Mn | 2.2 | HSE06's moment |


```
```

### Limits

The open shells' moments start parallel. That need not be the lowest spin order, so gaps in another order or on another k-mesh will differ. There is no spin–orbit coupling, and the atoms are held where r²SCAN+rVV10 put them. The runs leave out rVV10. A U belongs to the projectors on which it acts, here those of VASP's Mn_sv_GW, and doesn't carry over to another code or another PAW file. A matched U is a fit to HSE06, and the linear response's is a curvature of r²SCAN's energy, so the two need not agree, and neither's error covers their difference.

## Charges and bonding of MnSnN6O18 in polymorph S1

It is one ordered structure, in space group P3.

Bader's analysis divides space at the surfaces across which the electron density has no gradient, so that each nucleus has a basin. The basins were found in the density of all electrons, rebuilt from the projector-augmented waves, with the weights of Yu and Trinkle in critic2. The smooth valence density was then added up in them, since a grid can't resolve the cusps at the nuclei.

The cell has 26 atoms, and these vectors in Å, which fix the axes x, y and z and all fractional coordinates: a₁ = (0.0000, 0.0000, 5.0794); a₂ = (8.1850, 0.0000, 0.0000); a₃ = (-4.0925, 7.0884, 0.0000). The density is that of r²SCAN+rVV10 in VASP at 600 eV, on a 5×4×4 mesh of k-points, and is tabulated on a grid of 90×144×144 points. A Hubbard U − J of 2.2 eV on the d shell of Mn is added, as calculated in VASP for this composition, chosen within the range tried to match HSE06's moment, and the structure is kept as it was relaxed, without a U and with the relaxation's own spins. The spins are parallel, as in the relaxation, which need not be the lowest order.

```
       N       E                     dE             d eps       ncg     rms          rms(c)
DAV:   1     0.254661441792E+04    0.25466E+04   -0.89385E+04 14080   0.577E+03
DAV:   2     0.241464554310E+03   -0.23051E+04   -0.21252E+04 13608   0.175E+03
DAV:   3    -0.246182697401E+03   -0.48765E+03   -0.46848E+03 14080   0.512E+02
DAV:   4    -0.286248809987E+03   -0.40066E+02   -0.38861E+02 13904   0.133E+02
DAV:   5    -0.289328257119E+03   -0.30794E+01   -0.29908E+01 12760   0.279E+01
DAV:   6    -0.289671526834E+03   -0.34327E+00   -0.33504E+00 10840   0.103E+01    0.500E+01
DAV:   7    -0.216168773420E+03    0.73503E+02   -0.91187E+01 12728   0.928E+01    0.308E+01
DAV:   8    -0.211783352822E+03    0.43854E+01   -0.20774E+01 13480   0.107E+02    0.247E+01
DAV:   9    -0.211995569742E+03   -0.21222E+00   -0.28937E+00 13696   0.191E+01    0.188E+01
DAV:  10    -0.212130348678E+03   -0.13478E+00   -0.50321E+00 13664   0.370E+01    0.900E+00
DAV:  11    -0.212380067895E+03   -0.24972E+00   -0.15756E+00 13126   0.279E+01    0.502E+00
DAV:  12    -0.212402531235E+03   -0.22463E-01   -0.42532E-01 13588   0.108E+01    0.253E+00
DAV:  13    -0.212392637087E+03    0.98941E-02   -0.71974E-02 12322   0.503E+00    0.149E+00
DAV:  14    -0.212380663020E+03    0.11974E-01   -0.11773E-01 12818   0.869E+00    0.479E-01
DAV:  15    -0.212382536408E+03   -0.18734E-02   -0.12291E-02 13402   0.118E+00    0.289E-01
DAV:  16    -0.212381518792E+03    0.10176E-02   -0.39951E-03 12724   0.165E+00    0.126E-01
DAV:  17    -0.212381488220E+03    0.30572E-04   -0.82642E-04 12532   0.437E-01    0.655E-02
DAV:  18    -0.212381339416E+03    0.14880E-03   -0.43784E-05  7126   0.931E-02    0.209E-02
DAV:  19    -0.212381335865E+03    0.35511E-05   -0.74315E-06  5230   0.750E-02
   1 F= -.21238134E+03 E0= -.21238134E+03  d E =-.213873E-67  mag=     5.0001
```

This is critic2's table, with the atoms in order of atomic number. Volumes are in bohr³, each of 0.14818 Å³. The last column has the valence electrons in each basin, and the columns cp, ncp and mult, which label the sites, aren't used. Nor are Pop and Lap, the sums of the whole density and its Laplacian, which the cusps spoil.

```
* Integrated atomic properties
# Integrable properties 1 to 4
# Id   cp   ncp   Name  Z   mult     Volume            Pop             Lap          electrons
  1    1    1      N    7   --   3.65175827E+01  6.01119858E+00  1.59222503E+00  4.00707997E+00
  2    2    2      N    7   --   3.67182334E+01  6.01068668E+00 -6.84634892E-01  4.00751372E+00
  3    3    2      N    7   --   3.67191526E+01  6.01068645E+00  8.25423614E-02  4.00751348E+00
  4    4    1      N    7   --   3.65185593E+01  6.01120743E+00  4.25974253E-02  4.00708879E+00
  5    5    2      N    7   --   3.67177777E+01  6.01064806E+00 -6.46465021E-01  4.00747499E+00
  6    6    1      N    7   --   3.65193320E+01  6.01129741E+00  1.60968104E-01  4.00717906E+00
  7    7    3      O    8   --   9.81689362E+01  8.38778842E+00  1.04006184E-01  6.40660709E+00
  8    8    4      O    8   --   8.84291094E+01  8.59963412E+00  5.57640012E-01  6.61270242E+00
  9    9    4      O    8   --   8.84300797E+01  8.59960509E+00 -2.79254894E-01  6.61267328E+00
  10   10   5      O    8   --   9.72240195E+01  8.48578369E+00  1.14998725E+00  6.41916715E+00
  11   11   3      O    8   --   9.81701502E+01  8.38774375E+00  3.46751330E-02  6.40656226E+00
  12   12   5      O    8   --   9.72173889E+01  8.48575248E+00  2.85452102E-01  6.41913598E+00
  13   13   6      O    8   --   8.99775072E+01  8.57280912E+00 -9.74666503E-02  6.59046133E+00
  14   14   4      O    8   --   8.84295011E+01  8.59967201E+00  4.73015274E-01  6.61274044E+00
  15   15   6      O    8   --   8.99790234E+01  8.57274426E+00  5.95643320E-01  6.59039627E+00
  16   16   3      O    8   --   9.81790110E+01  8.38777713E+00  8.52246253E-02  6.40659560E+00
  17   17   7      O    8   --   8.52551276E+01  8.69834458E+00 -2.38668747E-01  6.68822123E+00
  18   18   7      O    8   --   8.52697095E+01  8.69843564E+00 -7.68376097E-01  6.68831226E+00
  19   19   8      O    8   --   8.54552092E+01  8.70192633E+00  1.83660569E-01  6.68002644E+00
  20   20   8      O    8   --   8.54589550E+01  8.70196638E+00 -1.66583900E+00  6.68006646E+00
  21   21   7      O    8   --   8.52558032E+01  8.69837149E+00 -8.61391183E-01  6.68824816E+00
  22   22   6      O    8   --   8.99746781E+01  8.57277001E+00 -5.45560462E-01  6.59042216E+00
  23   23   5      O    8   --   9.72193236E+01  8.48577693E+00  4.84216869E-01  6.41916055E+00
  24   24   8      O    8   --   8.54580849E+01  8.70195827E+00  2.51645731E-01  6.68005837E+00
  25   25   9      Mn   25  --   6.58476596E+01  3.03323762E+01 -9.83615507E-02  1.33506714E+01
  26   26   10     Sn   50  --   6.96306659E+01  5.24237015E+01 -1.97481488E-01  1.14139223E+01
------------------------------------------------------------------------------------------------
  Sum                            1.98874058E+03  2.73160662E+02 -2.36286268E-10  1.67000001E+02
```

critic2 took 5.9 s, reading the grids included, with 16 threads (AMD EPYC).

The basins hold 167.000 of the cell's 167 valence electrons, and fill 294.70 of its 294.70 Å³. An atom's charge is the valence count that the calculation gives it, less the electrons N in its basin. Its radius is that of a sphere of the basin's volume.

The moments are sums of VASP's spin density in soft-edged spheres round the atoms, as large as can be without overlapping (radii Mn 0.97 Å). They miss the spin between the spheres, so they can lie below VASP's projected moments.

| Site | Atoms | Fractional position | Valence | N | Charge (e) | Volume (Å³) | Radius (Å) | Moment in a sphere (μB) |
| --- | --- | --- | --- | --- | --- | --- | --- | --- |
| Mn | 1 | 0.101 0.000 0.000 | 15 | 13.351 | +1.649 | 9.76 | 1.33 | +4.26 |
| Sn | 1 | 0.609 0.333 0.667 | 14 | 11.414 | +2.586 | 10.32 | 1.35 | 0.00 |
| N1 | 3 | 0.865 0.336 0.001 | 5 | 4.007 | +0.993 | 5.41 | 1.09 | 0.00, 0.00, 0.00 |
| N2 | 3 | 0.368 0.999 0.662 | 5 | 4.008 | +0.992 | 5.44 | 1.09 | +0.01, +0.01, +0.01 |
| O1 | 3 | 0.882 0.429 0.169 | 6 | 6.407 | -0.407 | 14.55 | 1.51 | +0.01, +0.01, +0.01 |
| O2 | 3 | 0.870 0.159 0.907 | 6 | 6.613 | -0.613 | 13.10 | 1.46 | +0.01, +0.01, +0.01 |
| O3 | 3 | 0.376 0.576 0.083 | 6 | 6.419 | -0.419 | 14.41 | 1.51 | +0.01, +0.01, +0.01 |
| O4 | 3 | 0.348 0.838 0.079 | 6 | 6.590 | -0.590 | 13.33 | 1.47 | +0.01, +0.01, +0.01 |
| O5 | 3 | 0.377 0.187 0.761 | 6 | 6.688 | -0.688 | 12.63 | 1.44 | 0.00, 0.00, 0.00 |
| O6 | 3 | 0.847 0.478 0.575 | 6 | 6.680 | -0.680 | 12.66 | 1.45 | 0.00, 0.00, 0.00 |

For an error bar the charges were found again in r²SCAN+U with lighter settings: 500 eV, a 2×2×2 mesh, a grid of 72×120×120 points and no rVV10.

```
* Integrated atomic properties
# Integrable properties 1 to 4
# Id   cp   ncp   Name  Z   mult     Volume            Pop             Lap          electrons
  1    1    1      N    7   --   3.64590198E+01  6.00000031E+00 -2.30149189E-02  3.99487457E+00
  2    2    2      N    7   --   3.66597164E+01  5.96745374E+00 -7.39751061E-01  3.99476845E+00
  3    3    2      N    7   --   3.66582521E+01  5.96740402E+00 -1.41135102E+00  3.99471864E+00
  4    4    1      N    7   --   3.64595839E+01  6.00021022E+00  1.86386376E-01  3.99508495E+00
  5    5    2      N    7   --   3.66604460E+01  5.96747769E+00 -8.92264579E-02  3.99479242E+00
  6    6    1      N    7   --   3.64594358E+01  6.00011906E+00  3.69109733E-01  3.99499363E+00
  7    7    3      O    8   --   9.82663256E+01  8.37096126E+00 -5.02878299E-01  6.41462831E+00
  8    8    4      O    8   --   8.84276743E+01  8.61329551E+00  1.88034508E-01  6.61767310E+00
  9    9    4      O    8   --   8.84320212E+01  8.61332289E+00  5.82282857E-01  6.61770044E+00
  10   10   5      O    8   --   9.72993016E+01  8.54843422E+00  9.41136672E-01  6.42801162E+00
  11   11   3      O    8   --   9.82454070E+01  8.37068084E+00  5.28079817E-01  6.41434748E+00
  12   12   5      O    8   --   9.73154537E+01  8.54852293E+00 -3.44605354E-01  6.42810033E+00
  13   13   6      O    8   --   8.99433088E+01  8.59809395E+00 -7.34680416E-03  6.59386849E+00
  14   14   4      O    8   --   8.84285492E+01  8.61333058E+00 -2.44168105E-01  6.61770829E+00
  15   15   6      O    8   --   8.99251627E+01  8.59803588E+00  2.06911919E-01  6.59381040E+00
  16   16   3      O    8   --   9.82695297E+01  8.37083960E+00 -5.91575708E-02  6.41450642E+00
  17   17   7      O    8   --   8.52291840E+01  8.68440403E+00 -1.07524554E-01  6.68902534E+00
  18   18   7      O    8   --   8.52192866E+01  8.68435611E+00  1.57351463E+00  6.68897741E+00
  19   19   8      O    8   --   8.53935850E+01  8.69961247E+00 -7.74955253E-01  6.67991071E+00
  20   20   8      O    8   --   8.53667980E+01  8.69951278E+00 -3.96581928E-01  6.67981105E+00
  21   21   7      O    8   --   8.52279637E+01  8.68443672E+00  5.76428086E-01  6.68905810E+00
  22   22   6      O    8   --   8.99393084E+01  8.59812647E+00 -2.22969425E-01  6.59390115E+00
  23   23   5      O    8   --   9.73184008E+01  8.54853753E+00 -5.35689805E-01  6.42811486E+00
  24   24   8      O    8   --   8.53910660E+01  8.69960709E+00 -4.70338585E-01  6.67990543E+00
  25   25   9      Mn   25  --   6.58980652E+01  2.53891594E+01  5.82176732E-02  1.33484228E+01
  26   26   10     Sn   50  --   6.98477352E+01  5.80300459E+01  7.19456870E-01  1.14132857E+01
------------------------------------------------------------------------------------------------
  Sum                            1.98874058E+03  2.73865981E+02 -5.91122706E-11  1.67000000E+02
```

critic2 took 2.8 s, reading the grids included, with 16 threads (AMD EPYC).

Then they were found with those settings in the hybrid HSE06, with no U.

```
       N       E                     dE             d eps       ncg     rms          rms(c)
DAV:   1    -0.219316698146E+03   -0.21932E+03   -0.21682E+00  2484   0.157E+01    0.994E-01
DAV:   2    -0.219368715599E+03   -0.52017E-01   -0.36907E-01  2996   0.604E+00    0.797E-01
DAV:   3    -0.219369964647E+03   -0.12490E-02   -0.47829E-02  2888   0.183E+00    0.576E-01
DAV:   4    -0.219369864956E+03    0.99691E-04   -0.10905E-02  2680   0.961E-01    0.422E-01
DAV:   5    -0.219369467437E+03    0.39752E-03   -0.11931E-03  1212   0.551E-01    0.307E-01
DAV:   6    -0.219369200495E+03    0.26694E-03   -0.62990E-04  1104   0.430E-01    0.229E-01
DAV:   7    -0.219369058341E+03    0.14215E-03   -0.36849E-04   948   0.444E-01    0.169E-01
DAV:   8    -0.219369000258E+03    0.58084E-04   -0.36924E-04   944   0.411E-01    0.125E-01
DAV:   9    -0.219368981861E+03    0.18397E-04   -0.30832E-04   892   0.408E-01    0.914E-02
DAV:  10    -0.219368987766E+03   -0.59050E-05   -0.30089E-04   904   0.381E-01    0.673E-02
DAV:  11    -0.219369002889E+03   -0.15123E-04   -0.26125E-04   872   0.380E-01    0.482E-02
DAV:  12    -0.219369022303E+03   -0.19414E-04   -0.23888E-04   884   0.339E-01    0.354E-02
DAV:  13    -0.219369040563E+03   -0.18259E-04   -0.20042E-04   844   0.328E-01    0.253E-02
DAV:  14    -0.219369057845E+03   -0.17282E-04   -0.17749E-04   864   0.290E-01
   1 F= -.21936906E+03 E0= -.21936906E+03  d E =-.107174E-61  mag=     5.0000
```

```
* Integrated atomic properties
# Integrable properties 1 to 4
# Id   cp   ncp   Name  Z   mult     Volume            Pop             Lap          electrons
  1    1    1      N    7   --   3.61658466E+01  5.98695565E+00 -2.50428828E-02  3.98180131E+00
  2    2    2      N    7   --   3.63636484E+01  5.95480056E+00 -2.72928807E-01  3.98208563E+00
  3    3    2      N    7   --   3.63614398E+01  5.95470922E+00 -1.10345772E+00  3.98199483E+00
  4    4    1      N    7   --   3.61667412E+01  5.98720138E+00  2.98539449E-01  3.98204949E+00
  5    5    2      N    7   --   3.63632393E+01  5.95474316E+00  2.88156408E-02  3.98202884E+00
  6    6    1      N    7   --   3.61664519E+01  5.98705538E+00  4.19566056E-01  3.98190181E+00
  7    7    3      O    8   --   9.83493882E+01  8.37171892E+00 -4.98847448E-01  6.41547474E+00
  8    8    4      O    8   --   8.85336325E+01  8.61942099E+00  1.10047062E-01  6.62375003E+00
  9    9    4      O    8   --   8.85373638E+01  8.61945162E+00  5.67360261E-01  6.62378097E+00
  10   10   5      O    8   --   9.73928639E+01  8.54924805E+00  6.19851146E-01  6.42898151E+00
  11   11   3      O    8   --   9.83293328E+01  8.37140372E+00  3.60410929E-01  6.41515857E+00
  12   12   5      O    8   --   9.74190342E+01  8.54934680E+00 -1.48800455E-01  6.42907908E+00
  13   13   6      O    8   --   9.00705960E+01  8.60404791E+00  3.44610895E-02  6.59981007E+00
  14   14   4      O    8   --   8.85317771E+01  8.61943400E+00 -2.52488662E-01  6.62376246E+00
  15   15   6      O    8   --   9.00491646E+01  8.60395980E+00 -2.62070239E-01  6.59972154E+00
  16   16   3      O    8   --   9.83617461E+01  8.37162125E+00 -4.36474212E-02  6.41537714E+00
  17   17   7      O    8   --   8.53941405E+01  8.69410755E+00 -7.86462021E-02  6.69865650E+00
  18   18   7      O    8   --   8.53815225E+01  8.69404469E+00  1.30223869E+00  6.69859233E+00
  19   19   8      O    8   --   8.55826488E+01  8.71044302E+00 -7.57077399E-01  6.69063423E+00
  20   20   8      O    8   --   8.55523793E+01  8.71033477E+00 -3.31205751E-01  6.69052715E+00
  21   21   7      O    8   --   8.53834199E+01  8.69408516E+00  5.73782891E-01  6.69863392E+00
  22   22   6      O    8   --   9.00587314E+01  8.60405114E+00 -3.09913249E-01  6.59981296E+00
  23   23   5      O    8   --   9.74071165E+01  8.54928360E+00 -5.38207933E-01  6.42901627E+00
  24   24   8      O    8   --   8.55685527E+01  8.71038192E+00 -4.57526738E-01  6.69057424E+00
  25   25   9      Mn   25  --   6.60280551E+01  2.53926541E+01  3.65167279E-02  1.33516319E+01
  26   26   10     Sn   50  --   6.92217479E+01  5.80014933E+01  7.28270963E-01  1.13851625E+01
------------------------------------------------------------------------------------------------
  Sum                            1.98874058E+03  2.73865998E+02 -5.88156190E-11  1.67000000E+02
```

The error bar is the root of the sum of the squares of the two changes in each element's mean. It covers the settings and the choice between these two functionals, and not the choice of how to divide space.

| Element | First run (e) | Lighter settings (e) | HSE06 (e) | ± |
| --- | --- | --- | --- | --- |
| Mn | +1.649 | +1.652 | +1.648 | 0.004 |
| Sn | +2.586 | +2.587 | +2.615 | 0.028 |
| N | +0.993 | +1.005 | +1.018 | 0.018 |
| O | -0.566 | -0.570 | -0.576 | 0.007 |

Hirshfeld's rule divides space otherwise. It shares the density at each point among the atoms in proportion to their free, neutral densities, and usually gives smaller charges. Here it was applied to the smooth valence density of the first run.

```
* Integrated atomic properties
# Integrable properties 1 to 4
# Id   cp   ncp   Name  Z   mult     Volume            Pop             Lap          electrons
  1    1    1      N    7   --   5.80871558E+01  6.71694459E+00  2.11296193E+00  4.71882211E+00
  2    2    2      N    7   --   5.86502745E+01  6.71571102E+00  2.12228073E+00  4.71849918E+00
  3    3    2      N    7   --   5.86503046E+01  6.71571164E+00  2.11907169E+00  4.71849978E+00
  4    4    1      N    7   --   5.80871829E+01  6.71694515E+00  2.10949327E+00  4.71882266E+00
  5    5    2      N    7   --   5.86502856E+01  6.71571130E+00  2.11923931E+00  4.71849944E+00
  6    6    1      N    7   --   5.80871721E+01  6.71694490E+00  2.11154894E+00  4.71882242E+00
  7    7    3      O    8   --   8.66958404E+01  8.09473769E+00 -8.81320685E-01  6.11082030E+00
  8    8    4      O    8   --   6.85242717E+01  8.14545479E+00 -1.43967085E+00  6.15765636E+00
  9    9    4      O    8   --   6.85243010E+01  8.14545522E+00 -1.43775316E+00  6.15765678E+00
  10   10   5      O    8   --   8.58354723E+01  8.18863011E+00 -9.07662708E-01  6.11927129E+00
  11   11   3      O    8   --   8.66958378E+01  8.09473771E+00 -8.77255312E-01  6.11082032E+00
  12   12   5      O    8   --   8.58355004E+01  8.18863052E+00 -9.09773920E-01  6.11927169E+00
  13   13   6      O    8   --   7.07252376E+01  8.12994983E+00 -1.38284399E+00  6.14661987E+00
  14   14   4      O    8   --   6.85242963E+01  8.14545521E+00 -1.44001623E+00  6.15765677E+00
  15   15   6      O    8   --   7.07252388E+01  8.12994985E+00 -1.38385667E+00  6.14661990E+00
  16   16   3      O    8   --   8.66958354E+01  8.09473766E+00 -8.80408824E-01  6.11082026E+00
  17   17   7      O    8   --   6.58332846E+01  8.19583586E+00 -1.54120612E+00  6.18232766E+00
  18   18   7      O    8   --   6.58333851E+01  8.19584017E+00 -1.53816915E+00  6.18233185E+00
  19   19   8      O    8   --   6.68361874E+01  8.20478257E+00 -1.50655306E+00  6.17934911E+00
  20   20   8      O    8   --   6.68360917E+01  8.20477841E+00 -1.50535678E+00  6.17934506E+00
  21   21   7      O    8   --   6.58333819E+01  8.19583964E+00 -1.54106935E+00  6.18233134E+00
  22   22   6      O    8   --   7.07252380E+01  8.12994986E+00 -1.38338276E+00  6.14661991E+00
  23   23   5      O    8   --   8.58354768E+01  8.18863012E+00 -9.10315770E-01  6.11927131E+00
  24   24   8      O    8   --   6.68360950E+01  8.20477893E+00 -1.50685608E+00  6.17934556E+00
  25   25   9      Mn   25  --   1.46828349E+02  3.16385888E+01  4.37934086E+00  1.46495744E+01
  26   26   10     Sn   50  --   1.58348884E+02  5.43459304E+01  5.89953470E+00  1.33503258E+01
------------------------------------------------------------------------------------------------
  Sum                            1.98874058E+03  2.73160662E+02  6.39079900E-11  1.67000001E+02
```

critic2 took 16.5 s, reading the grids included, with 16 threads (AMD EPYC).

| Element | Valence | Mean N | Hirshfeld charge (e) | Bader charge (e) |
| --- | --- | --- | --- | --- |
| Mn | 15 | 14.650 | +0.350 | +1.649 |
| Sn | 14 | 13.350 | +0.650 | +2.586 |
| N | 5 | 4.719 | +0.281 | +0.993 |
| O | 6 | 6.149 | -0.149 | -0.566 |

The nominal charges are oxidation states that were assumed with the composition, and not calculated, so they need not be this structure's. Against them the mean Bader charges are Mn +1.65 for +4 (41%), Sn +2.59 for +2 (129%), N +0.99 for +5 (20%) and O -0.57 for -2 (28%).

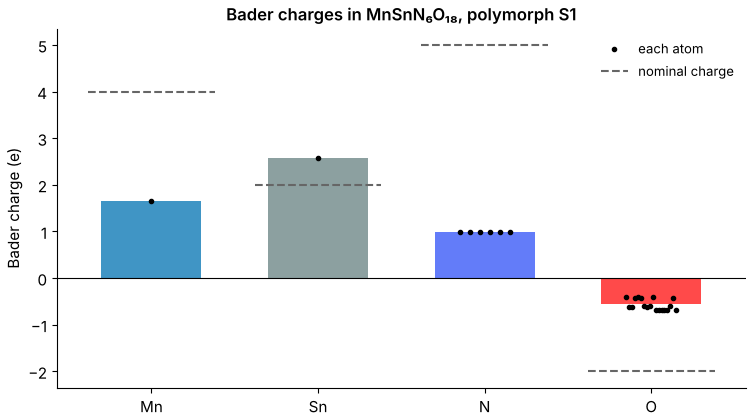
The Bader charge of each atom (dots) and each element's mean (bars), with the assumed nominal charges (dashed).

Neighbours are pairs with no third atom in the sphere that they span, and within 1.2 times either atom's nearest distance, with each distance scaled by the two covalent radii. A contact with under a fifth of the density of the densest one between the same elements is left out, as is one whose line dips twice. Along each pair's straight line the density of all electrons was interpolated, and its least value found. That lies close to the bond critical point of an unbent bond. It is low where closed shells touch, and higher where electrons are shared. Its place divides the distance into two radii.

| Pair | Distance (Å) | In the cell | Least density (e/Å³) | First radius (Å) | Second radius (Å) |
| --- | --- | --- | --- | --- | --- |
| N1–O1 | 1.195 | 3 | 3.773 | 0.56 | 0.63 |
| N2–O3 | 1.197 | 3 | 3.750 | 0.56 | 0.63 |
| N2–O4 | 1.245 | 3 | 3.326 | 0.59 | 0.66 |
| N1–O2 | 1.256 | 3 | 3.242 | 0.59 | 0.67 |
| N1–O6 | 1.325 | 3 | 2.732 | 0.62 | 0.70 |
| N2–O5 | 1.338 | 3 | 2.649 | 0.63 | 0.71 |
| Sn–O6 | 2.080 | 3 | 0.639 | 1.06 | 1.02 |
| Sn–O5 | 2.081 | 3 | 0.646 | 1.06 | 1.02 |
| Mn–O4 | 2.147 | 3 | 0.384 | 1.05 | 1.09 |
| Mn–O2 | 2.152 | 3 | 0.389 | 1.05 | 1.10 |

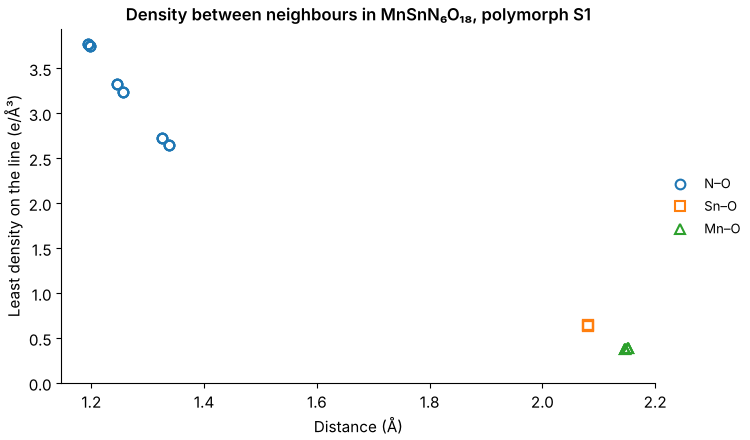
The least electron density on the straight line between each pair of neighbours, against their distance.

This is the density in e/Å³ along the densest contact of each pair of elements, against the share of the way from the first atom to the second.

| Share | N–O, 1.19 Å | Sn–O, 2.08 Å | Mn–O, 2.15 Å |
| --- | --- | --- | --- |
| 0.15 | 17 | 31.7 | 20.2 |
| 0.20 | 6.92 | 20.7 | 12 |
| 0.25 | 4.78 | 11 | 5.86 |
| 0.30 | 4.24 | 5.11 | 2.7 |
| 0.35 | 4 | 2.38 | 1.28 |
| 0.40 | 3.85 | 1.23 | 0.668 |
| 0.45 | 3.78 | 0.777 | 0.436 |
| 0.50 | 3.79 | 0.649 | 0.391 |
| 0.55 | 3.92 | 0.695 | 0.464 |
| 0.60 | 4.16 | 0.88 | 0.652 |
| 0.65 | 4.51 | 1.25 | 1.01 |
| 0.70 | 4.96 | 1.87 | 1.63 |
| 0.75 | 5.58 | 2.86 | 2.66 |
| 0.80 | 7.25 | 4.33 | 4.25 |
| 0.85 | 15.8 | 6.2 | 6.35 |

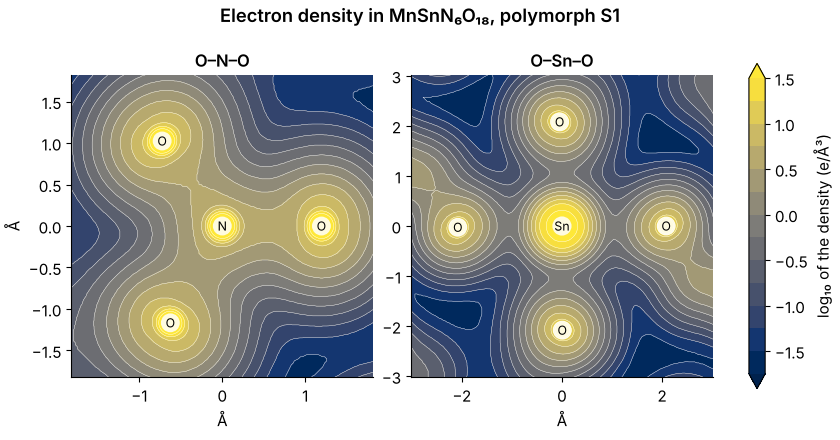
The density of all electrons in planes through O–N–O and O–Sn–O, with contours a quarter of a decade apart. Atoms within 0.35 Å of a plane are labelled.

The electron localisation function, ELF, is near 1 where electrons pair, 0.5 in a uniform gas, and near 0 between closed shells. It was found from the smooth valence orbitals, as the mean of the two spins', on a grid of 30×50×50 points, so it is only qualitative near a nucleus, and means nothing inside the cores. These are its values along the same lines.

| Share | N–O | Sn–O | Mn–O |
| --- | --- | --- | --- |
| 0.25 | 0.57 | 0.05 | 0.70 |
| 0.30 | 0.71 | 0.12 | 0.59 |
| 0.35 | 0.80 | 0.20 | 0.35 |
| 0.40 | 0.84 | 0.24 | 0.15 |
| 0.45 | 0.85 | 0.24 | 0.08 |
| 0.50 | 0.84 | 0.27 | 0.17 |
| 0.55 | 0.80 | 0.42 | 0.40 |
| 0.60 | 0.74 | 0.66 | 0.65 |
| 0.65 | 0.65 | 0.81 | 0.82 |
| 0.70 | 0.54 | 0.86 | 0.88 |
| 0.75 | 0.42 | 0.85 | 0.88 |

| Pair | Mean ELF where the density is least |
| --- | --- |
| N–O | 0.85 |
| Sn–O | 0.29 |
| Mn–O | 0.13 |

Its maxima above 0.6 that lie over 0.45 Å from every nucleus mark bonding pairs, lone pairs, or the closed outer shell of an anion or a cation. One this close to a heavy atom can lie inside its core. In a void with almost no density the function is unreliable. Those over 0.5 Å beyond the nearest atom's covalent radius aren't listed. This is the highest beside each site.

| Nearest site | ELF | Fractional position | Distance (Å) | Next nearest | Its distance (Å) |
| --- | --- | --- | --- | --- | --- |
| O1 | 0.93 | 0.867 0.680 0.480 | 0.66 | N1 | 1.57 |
| O3 | 0.93 | 0.367 0.620 0.160 | 0.55 | N2 | 1.51 |
| O4 | 0.92 | 0.333 0.840 0.700 | 0.60 | N2 | 1.49 |
| O2 | 0.92 | 0.867 0.180 0.320 | 0.65 | N1 | 1.55 |
| O6 | 0.92 | 0.833 0.460 0.500 | 0.56 | N1 | 1.55 |
| O5 | 0.92 | 0.400 0.160 0.360 | 0.61 | N2 | 1.57 |
| N1 | 0.86 | 0.867 0.700 0.740 | 0.54 | O2 | 0.72 |
| N2 | 0.86 | 0.367 0.740 0.040 | 0.55 | O4 | 0.70 |
| Mn | 0.72 | 0.167 0.960 0.000 | 0.47 | O4 | 1.71 |

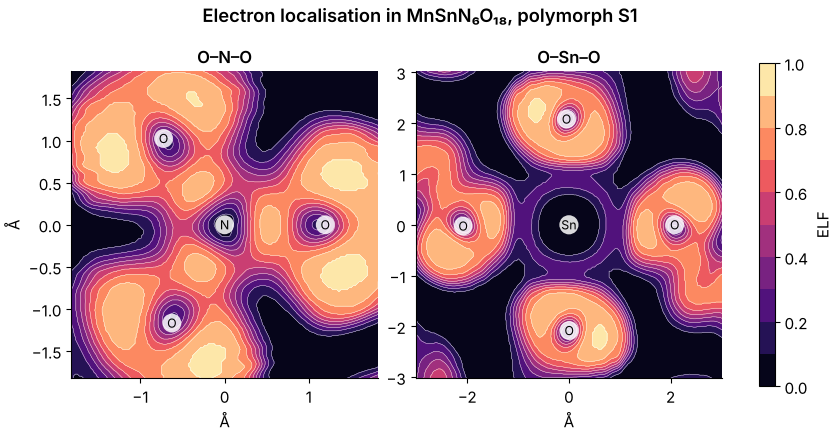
The electron localisation function of the valence electrons in planes through O–N–O and O–Sn–O. Atoms within 0.35 Å of a plane are labelled, and values inside their cores mean nothing. Any specks or ragged edges where the density is low are numerical noise.

VASP averages an electron's electrostatic energy in the smooth density over a small sphere round each nucleus. Between atoms of one element, a lower energy tends to bind the core electrons more tightly. It isn't a core level, which also feels exchange and correlation, and the true shape of the atom's own shells inside its sphere. So calculated core levels can split by more or less. These are VASP's values in eV, with the atoms in order of atomic number.

```
 average (electrostatic) potential at core
       1-130.5421       2-130.5400       3-130.5400       4-130.5421       5-130.5400
       6-130.5421       7-122.8514       8-122.8812       9-122.8812      10-122.8628
      11-122.8514      12-122.8628      13-122.8784      14-122.8812      15-122.8784
      16-122.8514      17-123.0481      18-123.0481      19-123.0321      20-123.0321
      21-123.0481      22-122.8784      23-122.8628      24-123.0321      25 -95.5716
      26 -84.5551
```

| Site | Energy at the core (eV) | Below the element's mean (eV) | Madelung potential of the Bader charges (V) | Of the nominal charges (V) |
| --- | --- | --- | --- | --- |
| Mn | -95.572 | 0.00 | -14.32 | -31.76 |
| Sn | -84.555 | 0.00 | -20.41 | -25.70 |
| N1 | -130.542 | 0.00 | -15.10 | -65.81 |
| N2 | -130.540 | 0.00 | -15.10 | -65.96 |
| O1 | -122.851 | -0.07 | +5.32 | +34.13 |
| O2 | -122.881 | -0.04 | +9.96 | +40.25 |
| O3 | -122.863 | -0.06 | +5.82 | +33.34 |
| O4 | -122.878 | -0.05 | +9.10 | +39.99 |
| O5 | -123.048 | +0.12 | +11.75 | +32.59 |
| O6 | -123.032 | +0.11 | +11.35 | +31.36 |

The Madelung potentials are Ewald sums over point charges at the other nuclei. A higher one binds electrons more tightly, but it leaves out the atom's own charge and the shapes of its neighbours, so it need not follow small shifts. Their energy, E = ½ Σ qV, is -5.04 eV per atom with the Bader charges and -65.86 with the nominal ones.

## Elastic constants of MnSnN6O18, polymorph S1

The elastic tensor says how hard the crystal is to deform in each way, and so whether it is mechanically stable, how stiff a polycrystal or a film of it would be, and how fast sound travels in it. It is found here by straining the cell a little, relaxing the atoms and reading the stress.

### The set-up

The calculations are in VASP, with the projector augmented-wave method, plane waves up to 600 eV and r²SCAN+rVV10 with a Hubbard U of 2.2 eV on Mn's d shell (fitted to HSE06's moment). The cell has 26 atoms, and its k-mesh is 4×3×3, centred on Γ. There is no spin–orbit coupling. Every distorted cell keeps that mesh and the same Fourier grids, of which the finer is 108×180×180, so that the errors of the grids cancel between cells. VASP calculates one fixed geometry at a time, which is called a point, and a quasi-Newton optimiser outside it moves the atoms between points, with a first guess at the curvatures that it corrects as it goes. The U comes from a separate calculation on this compound, and is held fixed as the cell is strained. No error bar here covers its uncertainty. The spins are parallel, since no other order had been established for this structure in a cell of this size. The cell's moment is 5.00 μB, and the moments within the atoms' spheres are 4.28 μB on Mn.

The U and these settings move the minimum a little, so the cell was relaxed again, from where an earlier relaxation had ended, and then the atoms alone. The points' volumes were 294.70, 288.84, 295.32, 296.71, 295.97, 295.99, 295.84, 295.84, 295.84, 295.84, 295.84, 295.84, 295.84, 295.84, 295.84, 295.84 and 295.84 Å³. The second is a deliberate change, which tests the stress against the energy. A soft crystal's stress depends strongly on where its atoms sit, so the limit on forces is 3 meV/Å, or 6 after eight points. A relaxation that never meets its limits ends by calculating its best geometry again. VASP's input for the last of these points was:

```
ENCUT = 600
PREC = Normal
LASPH = True
GGA_COMPAT = False
LMAXMIX = 6
LREAL = False
ISIF = 2
ALGO = Normal
EDIFF = 1.3e-06
NELM = 100
NELMIN = 14
NBANDS = 110
ISMEAR = 0
SIGMA = 0.03
NGXF = 108
NGYF = 180
NGZF = 180
NGX = 32
NGY = 54
NGZ = 54
AMIX = 0.2
AMIX_MAG = 0.6
BMIX_MAG = 0.3
AMIN = 0.03
ISPIN = 2
MAGMOM = 0.0 0.0 0.0 0.0 0.0 0.0 0.0 0.0 0.0 0.0 0.0 0.0 0.0 0.0 0.0 0.0 0.0 0.0 0.0 0.0 0.0 0.0 0.0 0.0 4.396 0.0
LDAU = True
LDAUTYPE = 2
LDAUL = -1 -1 2 -1
LDAUU = 0.0 0.0 2.2 0.0
LDAUJ = 0 0 0 0
METAGGA = R2SCAN
LUSE_VDW = True
IVDW_NL = 2
BPARAM = 11.95
CPARAM = 0.0093
```

At the first point the electrons settled in these cycles, whose columns are the step, the energy in eV, its change, the change of the band energy, the number of evaluations, and the residuals of the orbitals and of the density:

```
DAV:   1     0.252437186612E+04    0.25244E+04   -0.89191E+04  9848   0.569E+03
DAV:   2     0.215866643389E+03   -0.23085E+04   -0.21221E+04  9560   0.170E+03
DAV:   3    -0.250608185524E+03   -0.46647E+03   -0.44900E+03  9848   0.499E+02
DAV:   4    -0.286388025444E+03   -0.35780E+02   -0.34739E+02  9680   0.125E+02
DAV:   5    -0.289362772362E+03   -0.29747E+01   -0.29094E+01  8832   0.266E+01
DAV:   6    -0.289688486192E+03   -0.32571E+00   -0.31555E+00  7688   0.977E+00    0.502E+01
DAV:   7    -0.216434490384E+03    0.73254E+02   -0.92001E+01  8912   0.908E+01    0.328E+01
DAV:   8    -0.211474133349E+03    0.49604E+01   -0.25925E+01  9488   0.115E+02    0.255E+01
DAV:   9    -0.211779116927E+03   -0.30498E+00   -0.28473E+00  9608   0.181E+01    0.198E+01
DAV:  10    -0.212126377424E+03   -0.34726E+00   -0.53732E+00  9536   0.383E+01    0.901E+00
DAV:  11    -0.212352865092E+03   -0.22649E+00   -0.15729E+00  9336   0.244E+01    0.539E+00
DAV:  12    -0.212395470662E+03   -0.42606E-01   -0.44151E-01  9472   0.120E+01    0.244E+00
DAV:  13    -0.212384903170E+03    0.10567E-01   -0.91332E-02  8704   0.594E+00    0.125E+00
DAV:  14    -0.212378848208E+03    0.60550E-02   -0.77121E-02  9216   0.643E+00    0.401E-01
DAV:  15    -0.212379725690E+03   -0.87748E-03   -0.82737E-03  9488   0.129E+00    0.223E-01
DAV:  16    -0.212379313339E+03    0.41235E-03   -0.20903E-03  9232   0.922E-01    0.137E-01
DAV:  17    -0.212379189613E+03    0.12373E-03   -0.66975E-04  8200   0.528E-01    0.365E-02
DAV:  18    -0.212379131518E+03    0.58095E-04   -0.75525E-05  9000   0.800E-02    0.194E-02
DAV:  19    -0.212379119998E+03    0.11520E-04   -0.16485E-05  7320   0.121E-01    0.829E-03
DAV:  20    -0.212379121115E+03   -0.11169E-05   -0.59541E-06  5024   0.347E-02
```

For each point the next listing has VASP's last cycle, its energy in eV and its stress, and then the largest force. The stress is in kbar, in the order xx, yy, zz, xy, yz, zx, and is positive in compression. Below, stresses are multiplied by −0.1, to be in GPa and positive in tension, and are put in the order xx, yy, zz, yz, xz, xy.

```
point 1
DAV:  20    -0.212379121115E+03   -0.11169E-05   -0.59541E-06  5024   0.347E-02
   1 F= -.21237912E+03 E0= -.21237912E+03  d E =-.430551E-16  mag=     5.0000
  in kB      -4.86967    -4.86967    -3.43332     0.00048     0.00000     0.00000
  largest force 151.9 meV/Å
point 2
DAV:  13    -0.212364042494E+03    0.12644E-05   -0.46254E-07  3176   0.206E-02
   1 F= -.21236404E+03 E0= -.21236404E+03  d E =-.793916E-66  mag=     5.0000
  in kB       0.61092     0.61092     2.24778     0.00048     0.00000     0.00000
  largest force 164.2 meV/Å
point 3
DAV:  13    -0.212382628941E+03   -0.79266E-06   -0.81872E-07  3256   0.227E-02
   1 F= -.21238263E+03 E0= -.21238263E+03  d E =-.261468E-48  mag=     5.0000
  in kB      -5.81476    -5.81476    -4.66551     0.00044     0.00000    -0.00000
  largest force 53.5 meV/Å
point 4
DAV:  12    -0.212383161578E+03    0.45531E-07   -0.77365E-07  3288   0.242E-02
   1 F= -.21238316E+03 E0= -.21238316E+03  d E =-.489640E-35  mag=     5.0000
  in kB      -5.35162    -5.35162    -6.44795     0.00049    -0.00000     0.00000
  largest force 67.7 meV/Å
point 5
DAV:  10    -0.212385221696E+03   -0.44740E-06   -0.38608E-06  4360   0.250E-02
   1 F= -.21238522E+03 E0= -.21238522E+03  d E =-.644480E-32  mag=     5.0000
  in kB      -4.69378    -4.69378    -5.34219     0.00047     0.00000     0.00000
  largest force 23.1 meV/Å
point 6
DAV:  10    -0.212385210195E+03    0.60073E-06   -0.23500E-06  3840   0.171E-02
   1 F= -.21238521E+03 E0= -.21238521E+03  d E =-.135962E-29  mag=     5.0000
  in kB      -5.17334    -5.17334    -5.28907     0.00048    -0.00000     0.00000
  largest force 15.3 meV/Å
point 7
DAV:  10    -0.212385492835E+03   -0.75082E-06   -0.16661E-06  3528   0.212E-02
   1 F= -.21238549E+03 E0= -.21238549E+03  d E =-.173696E-30  mag=     5.0000
  in kB      -5.12462    -5.12462    -5.16829     0.00047     0.00000    -0.00000
  largest force 8.8 meV/Å
point 8
DAV:   5    -0.212385492787E+03   -0.18319E-06   -0.26452E-07  2904   0.988E-03
   1 F= -.21238549E+03 E0= -.21238549E+03  d E =-.203372E-30  mag=     5.0000
  in kB      -5.09030    -5.09030    -5.15068     0.00047    -0.00000     0.00000
  largest force 5.5 meV/Å
point 9
DAV:   8    -0.212385161854E+03   -0.70032E-06   -0.54428E-06  5176   0.232E-02
   1 F= -.21238516E+03 E0= -.21238516E+03  d E =-.107150E-30  mag=     5.0000
  in kB      -4.98350    -4.98350    -5.16854     0.00047     0.00000     0.00000
  largest force 16.6 meV/Å
point 10
DAV:   9    -0.212385500472E+03   -0.32831E-06   -0.12172E-06  3448   0.216E-02
   1 F= -.21238550E+03 E0= -.21238550E+03  d E =-.261182E-30  mag=     5.0000
  in kB      -5.10648    -5.10648    -5.21869     0.00047    -0.00000     0.00000
  largest force 5.1 meV/Å
point 11
DAV:   7    -0.212385376908E+03   -0.12923E-05   -0.33338E-06  4960   0.205E-02
   1 F= -.21238538E+03 E0= -.21238538E+03  d E =-.219200E-30  mag=     5.0000
  in kB      -5.11736    -5.11736    -5.24808     0.00047    -0.00000     0.00000
  largest force 7.4 meV/Å
point 12
DAV:  14    -0.212385465585E+03    0.54042E-08   -0.12919E-07  2824   0.719E-03
   1 F= -.21238547E+03 E0= -.21238547E+03  d E =-.378917E-30  mag=     5.0000
  in kB      -5.14288    -5.14288    -5.20940     0.00047     0.00000     0.00000
  largest force 3.3 meV/Å
point 13
DAV:  14    -0.212385463660E+03   -0.19394E-07   -0.11213E-07  2872   0.575E-03
   1 F= -.21238546E+03 E0= -.21238546E+03  d E =-.289313E-30  mag=     5.0000
  in kB      -5.18087    -5.18087    -5.20534     0.00047    -0.00000     0.00000
  largest force 4.0 meV/Å
point 14
DAV:  14    -0.212385486782E+03   -0.18106E-07   -0.98015E-08  2760   0.591E-03
   1 F= -.21238549E+03 E0= -.21238549E+03  d E =-.425874E-30  mag=     5.0000
  in kB      -5.16097    -5.16097    -5.22261     0.00047    -0.00000     0.00000
  largest force 3.4 meV/Å
point 15
DAV:  14    -0.212385502661E+03   -0.11965E-07   -0.11291E-07  2880   0.705E-03
   1 F= -.21238550E+03 E0= -.21238550E+03  d E =-.968143E-30  mag=     5.0000
  in kB      -5.20359    -5.20359    -5.25801     0.00047    -0.00000     0.00000
  largest force 3.5 meV/Å
point 16
DAV:  14    -0.212385504540E+03    0.16389E-08   -0.14985E-07  2624   0.683E-03
   1 F= -.21238550E+03 E0= -.21238550E+03  d E =-.108525E-29  mag=     5.0000
  in kB      -5.17048    -5.17048    -5.22590     0.00047    -0.00000     0.00000
  largest force 3.4 meV/Å
point 17
DAV:  14    -0.212385504583E+03    0.20191E-09   -0.22667E-08  2528   0.266E-03
   1 F= -.21238550E+03 E0= -.21238550E+03  d E =-.178629E-29  mag=     5.0000
  in kB      -5.16984    -5.16984    -5.22250     0.00047    -0.00000     0.00000
  largest force 2.1 meV/Å
```

The last point's cell, and its atoms' positions in Å and forces in eV/Å, follow. The atoms are in the order 6 N, 18 O, 1 Mn and 1 Sn.

```
  volume of cell :      295.84
      direct lattice vectors                 reciprocal lattice vectors
     0.000000000  0.000000000  5.082333984     0.000000000 -0.000000000  0.196759993
     8.198431417  0.000000029  0.000000000     0.121974552  0.070422041 -0.000000000
    -4.099215734  7.100049864  0.000000000    -0.000000000  0.140844081  0.000000000

 POSITION                                       TOTAL-FORCE (eV/Angst)
 -----------------------------------------------------------------------------------
      2.75954      0.00086      4.39215        -0.000201     -0.000120     -0.000264
      5.48227      4.68899      1.87135         0.000105      0.000106      0.000378
      1.39651      2.40329      1.87135        -0.000144      0.000038      0.000378
      2.72020      4.70979      4.39215        -0.000004      0.000235     -0.000264
      5.41887      0.00777      1.87135         0.000039     -0.000144      0.000378
      6.81791      2.38940      4.39215         0.000205     -0.000114     -0.000264
      2.82844      1.19121      4.46490        -0.000092     -0.000040     -0.000400
     -2.40114      6.43247      4.42176        -0.000048     -0.000041     -0.000948
     -0.27090      1.80437      4.42176         0.000060     -0.000021     -0.000948
      4.37218      0.58528      1.92307        -0.000242      0.000102      0.002031
      3.71661      4.05494      4.46490         0.000011      0.000100     -0.000400
      2.41999      3.02099      1.92307         0.000209      0.000158      0.002031
      6.52873      0.55718      1.75954        -0.000064     -0.000198     -0.000501
      2.67203      5.96326      4.42176        -0.000012      0.000062     -0.000948
      4.45154      5.37546      1.75954         0.000204      0.000044     -0.000501
      5.75259      1.85390      4.46490         0.000081     -0.000060     -0.000400
     -1.58137      5.39642      1.92427        -0.000138      0.000160     -0.000072
      0.21646      3.03233      1.92427        -0.000070     -0.000200     -0.000072
      1.55786      4.07673      4.31442         0.000169     -0.000095     -0.000069
     -0.21027      6.41083      4.31442        -0.000002      0.000194     -0.000069
      1.36491      5.77134      1.92427         0.000208      0.000039     -0.000072
      1.31738      1.16741      1.75954        -0.000140      0.000154     -0.000501
      5.50548      3.49378      1.92307         0.000032     -0.000260      0.002031
     -1.34759      3.71254      4.31442        -0.000167     -0.000099     -0.000069
      0.00000      0.00000      0.50601         0.000000     -0.000000     -0.000225
     -0.00000      4.73337      3.10299         0.000000     -0.000000     -0.000239
 -----------------------------------------------------------------------------------
    total drift:                                0.000002     -0.000017      0.005130
```

This is the unstrained structure of polymorph S1. Reduced by its symmetry, with the conventional cell in Å and degrees and one atom of each site, it is:

```
P3; a 8.198, b 8.198, c 5.082, α 90.0, β 90.0, γ 120.0
Mn 1a 0.000 0.000 0.100
Sn 1b 0.333 0.667 0.611
N 3d 0.337 0.000 0.864
N 3d 0.999 0.660 0.368
O 3d 0.429 0.168 0.879
O 3d 0.160 0.906 0.870
O 3d 0.575 0.082 0.378
O 3d 0.836 0.078 0.346
O 3d 0.187 0.760 0.379
O 3d 0.477 0.574 0.849
Mn has 6 O at 2.16–2.17 Å; Sn has 6 O at 2.08 Å; N has 3 O at 1.19–1.34 Å.
```

Tensors and directions refer to the frame that has x along a and z along c. In it the conventional cell's vectors, in Å, are:

```
a = 8.1984 0.0000 0.0000
b = -4.0992 7.1000 0.0000
c = 0.0000 0.0000 5.0823
```

### The strained cells

Hooke's law in Voigt's notation is σ = C ε, where the indices 1 to 6 stand for xx, yy, zz, yz, xz and xy, and a shear is the engineering strain, twice the tensor's entry. The symmetry of this cell leaves 7 independent constants. Each strain gives six stresses, and 2 strains fix them all. Each is taken with both signs, and half the difference of the two stresses is used, which cancels the stress at rest and the term of second order. In each run the first point has the atoms carried along by the strain, and the later ones relax them at a fixed cell. The last geometry is calculated again, from its own orbitals, since the stress settles later than the energy. The forces' change between such repeats is their noise, and can take them a little over the limit.

Strain 1 is ε₁ = 1%.

```
point 1
DAV:  25    -0.212342899231E+03    0.25515E-06   -0.32306E-07  5452   0.937E-03
   1 F= -.21234290E+03 E0= -.21234290E+03  d E =-.476277E-22  mag=     5.0000
  in kB     -51.36709   -18.54251    -7.87770     0.00563     0.53062    -0.37137
  largest force 778.7 meV/Å
point 2
DAV:  10    -0.212379998119E+03    0.54076E-06   -0.61495E-06  9898   0.302E-02
   1 F= -.21238000E+03 E0= -.21238000E+03  d E =-.499195E-92  mag=     5.0000
  in kB     -12.22073    -7.68974    -6.59458    -0.01428    -0.14605     0.12412
  largest force 68.5 meV/Å
point 3
DAV:  11    -0.212379740422E+03   -0.11092E-06   -0.12442E-06  5540   0.228E-02
   1 F= -.21237974E+03 E0= -.21237974E+03  d E =-.579075E-22  mag=     5.0000
  in kB     -10.93965    -6.66287    -6.62686     0.03321    -0.12852     0.03281
  largest force 44.6 meV/Å
point 4
DAV:   9    -0.212380425976E+03   -0.40653E-06   -0.14289E-06  6624   0.262E-02
   1 F= -.21238043E+03 E0= -.21238043E+03  d E =-.380490E-20  mag=     5.0000
  in kB     -11.24564    -6.54433    -6.63700     0.00111    -0.10114     0.12753
  largest force 19.1 meV/Å
point 5
DAV:  14    -0.212380310863E+03    0.77753E-07   -0.27645E-07  5014   0.892E-03
   1 F= -.21238031E+03 E0= -.21238031E+03  d E =-.126071E-19  mag=     5.0000
  in kB     -10.99024    -6.68929    -6.54244    -0.00246    -0.12338     0.10037
  largest force 16.2 meV/Å
point 6
DAV:  14    -0.212380458742E+03    0.32007E-07   -0.32432E-07  4856   0.941E-03
   1 F= -.21238046E+03 E0= -.21238046E+03  d E =-.126096E-19  mag=     5.0000
  in kB     -11.25289    -6.76756    -6.55704     0.00616    -0.12993     0.12318
  largest force 7.8 meV/Å
point 7
DAV:  14    -0.212380409003E+03    0.55486E-07   -0.17957E-07  4852   0.833E-03
   1 F= -.21238041E+03 E0= -.21238041E+03  d E =-.267019E-19  mag=     5.0000
  in kB     -11.36505    -7.14866    -6.52942    -0.00127    -0.14639     0.10693
  largest force 22.5 meV/Å
point 8
DAV:  14    -0.212380453737E+03   -0.13340E-07   -0.13205E-07  4792   0.708E-03
   1 F= -.21238045E+03 E0= -.21238045E+03  d E =-.248503E-19  mag=     5.0000
  in kB     -11.21908    -6.85397    -6.55631     0.02027    -0.13169     0.13346
  largest force 3.8 meV/Å
point 9
DAV:  14    -0.212380429683E+03   -0.53988E-08   -0.20997E-07  4816   0.879E-03
   1 F= -.21238043E+03 E0= -.21238043E+03  d E =-.116431E-19  mag=     5.0000
  in kB     -11.20188    -6.75071    -6.58859    -0.00210    -0.13671     0.08461
  largest force 10.6 meV/Å
point 10
DAV:  14    -0.212380454852E+03    0.16424E-07   -0.16991E-07  4802   0.806E-03
   1 F= -.21238045E+03 E0= -.21238045E+03  d E =-.219959E-19  mag=     5.0000
  in kB     -11.26893    -6.84753    -6.57099    -0.00061    -0.13442     0.12354
  largest force 6.8 meV/Å
point 11
DAV:  14    -0.212380452494E+03   -0.24298E-07   -0.16003E-07  4796   0.771E-03
   1 F= -.21238045E+03 E0= -.21238045E+03  d E =-.223244E-19  mag=     5.0000
  in kB     -11.24601    -6.83963    -6.57319     0.00873    -0.12801     0.09782
  largest force 5.5 meV/Å
point 12
DAV:  14    -0.212380452558E+03   -0.11114E-08   -0.22870E-08  4720   0.311E-03
   1 F= -.21238045E+03 E0= -.21238045E+03  d E =-.228726E-19  mag=     5.0000
  in kB     -11.24597    -6.83742    -6.57241     0.00390    -0.12977     0.09754
  largest force 2.6 meV/Å
```

The last point's cell, positions and forces are:

```
  volume of cell :      298.80
      direct lattice vectors                 reciprocal lattice vectors
    -0.000000000  0.000000000  5.082334000     0.000000000  0.000000000  0.196759993
     8.280415700  0.000000000 -0.000000000     0.120766884  0.070422041  0.000000000
    -4.140207900  7.100049900  0.000000000    -0.000000000  0.140844081 -0.000000000

 POSITION                                       TOTAL-FORCE (eV/Angst)
 -----------------------------------------------------------------------------------
     -1.35927      7.09908      4.39464        -0.000133      0.000271     -0.000435
     -2.72313      4.69444      1.86978        -0.000229      0.000107      0.000741
      1.39588      2.40235      1.87151         0.000078      0.000101     -0.000717
      2.72668      4.71222      4.39448         0.000473     -0.000366     -0.000348
      5.48573      0.00362      1.87226        -0.000271     -0.000012     -0.000706
     -1.38564      2.38950      4.38974         0.000306      0.000006      0.000273
      2.85109      1.18925      4.46871        -0.000093     -0.000587     -0.001169
     -2.42107      6.43133      4.42366         0.000294      0.000446      0.000068
     -0.27764      1.80083      4.41998        -0.000206     -0.000587     -0.000919
      4.44475      0.59139      1.92705        -0.000380     -0.000101     -0.000103
      3.71942      4.05126      4.46567        -0.000738      0.000811      0.001258
      2.42154      3.01615      1.92895        -0.000188     -0.000476     -0.000318
      6.60110      0.54032      1.75490         0.000068      0.000434     -0.000732
      2.68782      5.96647      4.42631        -0.000226     -0.000584     -0.000208
      4.52623      5.38071      1.75633        -0.000059      0.000156      0.000225
      5.82740      1.85783      4.46191        -0.000212      0.000350      0.001000
     -1.58762      5.40106      1.92561        -0.000011     -0.000134      0.000647
      0.21732      3.03498      1.92474        -0.000191      0.000083     -0.000657
      1.55972      4.08731      4.31778         0.000800     -0.000286     -0.000580
     -0.22826      6.40931      4.31697         0.000239     -0.000062      0.000126
      1.37656      5.76626      1.92882        -0.000237      0.000070     -0.000485
      1.31284      1.16728      1.75349        -0.000049      0.000400     -0.000499
      5.57945      3.49908      1.92145        -0.000217      0.000019      0.002591
     -1.34810      3.71246      4.31203         0.000542     -0.000378      0.001122
      4.14036      7.09185      0.49490        -0.000157      0.000490      0.000314
     -0.00089      4.73767      3.10173         0.000798     -0.000170     -0.000490
 -----------------------------------------------------------------------------------
    total drift:                                0.000577     -0.000957      0.001175
```

Strain 1 reversed is ε₁ = −1%.

```
point 1
DAV:  20    -0.212339300059E+03    0.12222E-05   -0.98465E-06 11090   0.691E-02
   1 F= -.21233930E+03 E0= -.21233930E+03  d E =-.226007E-52  mag=     4.9998
  in kB      44.73512     9.15853    -2.10618     0.00736    -0.59276     0.39387
  largest force 842.7 meV/Å
point 2
DAV:  13    -0.212375218884E+03   -0.79532E-06   -0.68363E-07  5510   0.207E-02
   1 F= -.21237522E+03 E0= -.21237522E+03  d E =-.208393E-29  mag=     5.0000
  in kB       3.29682    -2.63010    -3.67604     0.04235     0.12253     0.14903
  largest force 97.0 meV/Å
point 3
DAV:  12    -0.212357987428E+03   -0.33414E-06   -0.64126E-06  9766   0.274E-02
   1 F= -.21235799E+03 E0= -.21235799E+03  d E =-.780294E-28  mag=     5.0000
  in kB      -6.83509    -9.14157    -3.64415     0.27478     0.00913    -0.59666
  largest force 294.2 meV/Å
point 4
DAV:  11    -0.212377997410E+03   -0.40414E-06   -0.48166E-06  8890   0.334E-02
   1 F= -.21237800E+03 E0= -.21237800E+03  d E =-.244272E-23  mag=     5.0000
  in kB       2.38922    -2.30190    -4.07408     0.05248     0.11641    -0.25200
  largest force 62.7 meV/Å
point 5
DAV:  14    -0.212376117517E+03    0.57587E-06   -0.35947E-07  5518   0.155E-02
   1 F= -.21237612E+03 E0= -.21237612E+03  d E =-.967461E-22  mag=     5.0000
  in kB       1.28008    -3.68750    -3.35184    -0.19457     0.17648    -0.15683
  largest force 65.0 meV/Å
point 6
DAV:  14    -0.212378368533E+03    0.35784E-06   -0.31244E-07  5490   0.134E-02
   1 F= -.21237837E+03 E0= -.21237837E+03  d E =-.567289E-22  mag=     5.0000
  in kB       1.90960    -3.14011    -3.69629     0.01271     0.11186    -0.15531
  largest force 14.3 meV/Å
point 7
DAV:  14    -0.212378262953E+03    0.26670E-07   -0.29533E-07  5196   0.915E-03
   1 F= -.21237826E+03 E0= -.21237826E+03  d E =-.201477E-22  mag=     5.0000
  in kB       1.64721    -3.50914    -3.73924    -0.07017     0.23249    -0.09504
  largest force 16.9 meV/Å
point 8
DAV:  14    -0.212378401513E+03    0.32758E-07   -0.30812E-07  4898   0.949E-03
   1 F= -.21237840E+03 E0= -.21237840E+03  d E =-.405889E-21  mag=     5.0000
  in kB       1.78798    -3.28947    -3.68376    -0.02153     0.15739    -0.11483
  largest force 8.1 meV/Å
point 9
DAV:  14    -0.212378367369E+03   -0.36976E-07   -0.21118E-07  4800   0.892E-03
   1 F= -.21237837E+03 E0= -.21237837E+03  d E =-.327389E-21  mag=     5.0000
  in kB       1.65153    -3.49869    -3.73958    -0.03650     0.19431    -0.11377
  largest force 18.7 meV/Å
point 10
DAV:  14    -0.212378401935E+03   -0.14863E-07   -0.14999E-07  4816   0.715E-03
   1 F= -.21237840E+03 E0= -.21237840E+03  d E =-.227492E-20  mag=     5.0000
  in kB       1.76994    -3.30425    -3.71416    -0.02408     0.16235    -0.13287
  largest force 4.5 meV/Å
point 11
DAV:  14    -0.212378369919E+03   -0.56390E-07   -0.22988E-07  4870   0.862E-03
   1 F= -.21237837E+03 E0= -.21237837E+03  d E =-.316769E-20  mag=     5.0000
  in kB       1.84345    -3.19059    -3.70868     0.02635     0.08261    -0.13827
  largest force 10.3 meV/Å
point 12
DAV:  14    -0.212378407041E+03    0.19354E-08   -0.21207E-07  4820   0.867E-03
   1 F= -.21237841E+03 E0= -.21237841E+03  d E =-.724790E-20  mag=     5.0000
  in kB       1.79868    -3.28653    -3.72747    -0.01324     0.13809    -0.13144
  largest force 5.9 meV/Å
point 13
DAV:  14    -0.212378296609E+03   -0.23105E-07   -0.29978E-07  4798   0.873E-03
   1 F= -.21237830E+03 E0= -.21237830E+03  d E =-.103807E-18  mag=     5.0000
  in kB       1.74229    -3.28735    -3.69482     0.05111     0.21423    -0.13269
  largest force 16.3 meV/Å
point 14
DAV:  14    -0.212378405335E+03   -0.31445E-07   -0.28288E-07  4904   0.943E-03
   1 F= -.21237841E+03 E0= -.21237841E+03  d E =-.146273E-19  mag=     5.0000
  in kB       1.80740    -3.28762    -3.71837    -0.01876     0.11690    -0.13274
  largest force 9.6 meV/Å
point 15
DAV:  14    -0.212378356681E+03    0.26588E-07   -0.17226E-07  4774   0.833E-03
   1 F= -.21237836E+03 E0= -.21237836E+03  d E =-.747512E-19  mag=     5.0000
  in kB       1.79879    -3.29060    -3.69716     0.00306     0.10343    -0.14965
  largest force 9.5 meV/Å
point 16
DAV:  14    -0.212378386875E+03    0.37053E-08   -0.14970E-07  4748   0.762E-03
   1 F= -.21237839E+03 E0= -.21237839E+03  d E =-.797951E-19  mag=     5.0000
  in kB       1.79228    -3.28322    -3.69766     0.02381     0.15181    -0.11416
  largest force 6.8 meV/Å
point 17
DAV:  14    -0.212378396724E+03   -0.15680E-07   -0.22213E-07  4834   0.875E-03
   1 F= -.21237840E+03 E0= -.21237840E+03  d E =-.339342E-19  mag=     5.0000
  in kB       1.78149    -3.29409    -3.74445    -0.01038     0.12231    -0.16796
  largest force 8.1 meV/Å
point 18
DAV:  14    -0.212378404501E+03    0.81236E-08   -0.19199E-07  4758   0.822E-03
   1 F= -.21237840E+03 E0= -.21237840E+03  d E =-.792356E-19  mag=     5.0000
  in kB       1.79133    -3.30018    -3.71563    -0.01768     0.11522    -0.12692
  largest force 5.9 meV/Å
point 19
DAV:  14    -0.212378404572E+03   -0.61373E-08   -0.21536E-08  4684   0.302E-03
   1 F= -.21237840E+03 E0= -.21237840E+03  d E =-.972442E-19  mag=     5.0000
  in kB       1.79649    -3.29776    -3.71194    -0.01643     0.11867    -0.12793
  largest force 3.9 meV/Å
```

The last point's cell, positions and forces are:

```
  volume of cell :      292.88
      direct lattice vectors                 reciprocal lattice vectors
    -0.000000000  0.000000000  5.082334000     0.000000000  0.000000000  0.196759993
     8.116447100 -0.000000000 -0.000000000     0.123206618  0.070422039  0.000000000
    -4.058223500  7.100049900  0.000000000     0.000000000  0.140844081  0.000000000

 POSITION                                       TOTAL-FORCE (eV/Angst)
 -----------------------------------------------------------------------------------
      2.73838      0.00182      4.39233         0.000321      0.000263      0.000038
      5.40847      4.68481      1.87108        -0.000043     -0.000132      0.000203
      1.39321      2.40238      1.87429        -0.000410     -0.000042     -0.000387
      2.71264      4.70746      4.38806        -0.000723     -0.000299      0.000943
      5.35377      0.01216      1.87145         0.000050      0.000000      0.000030
      6.74308      2.38990      4.39316         0.000159      0.000059      0.000542
      2.80441      1.19203      4.47031         0.001072     -0.000698     -0.001589
     -2.38042      6.43149      4.41769        -0.001137      0.001636     -0.003323
     -0.26167      1.80923      4.42128         0.000238     -0.000616      0.001043
      4.30244      0.58075      1.92437         0.000435      0.000305      0.000764
      3.71191      4.05764      4.46270         0.000745      0.000340      0.000469
      2.41584      3.02157      1.92304         0.000296      0.000770     -0.000301
      6.45835      0.57278      1.76320        -0.000259     -0.000205      0.000405
      2.65691      5.96029      4.41268        -0.000358      0.000278      0.001028
      4.37812      5.37092      1.75864        -0.000798     -0.000582      0.000203
      5.68040      1.84938      4.46649        -0.000337      0.000563      0.000778
     -1.57405      5.39340      1.92062        -0.000130     -0.000078      0.000363
      0.21327      3.03104      1.92273         0.000380     -0.000831      0.000614
      1.55419      4.06779      4.31197        -0.000564     -0.000108      0.000800
     -0.19153      6.41320      4.31227        -0.000835     -0.001112      0.001936
      1.35299      5.77657      1.91795         0.000156     -0.000216      0.000144
      1.31523      1.16588      1.76971         0.000725      0.000825     -0.002457
      5.43309      3.48986      1.92559         0.000978      0.000045     -0.001932
     -1.34613      3.71310      4.31654        -0.000265     -0.000709     -0.000468
     -0.00013      0.00802      0.51198        -0.000051      0.000401      0.000068
      0.00059      4.73046      3.10327         0.000353      0.000141      0.000087
 -----------------------------------------------------------------------------------
    total drift:                               -0.000457      0.003245      0.005363
```

Strain 2 is ε₃ = 1%, ε₄ = 1.5%.

```
point 1
DAV:  22    -0.212370551801E+03    0.97136E-06   -0.59840E-07  5998   0.189E-02
   1 F= -.21237055E+03 E0= -.21237055E+03  d E =-.631976E-29  mag=     5.0000
  in kB      -7.00615    -8.58924   -12.00598     0.55219    -5.48891    -0.00851
  largest force 180.9 meV/Å
point 2
DAV:  11    -0.212376926581E+03    0.41944E-06   -0.21062E-06  6628   0.234E-02
   1 F= -.21237693E+03 E0= -.21237693E+03  d E =-.181598E-17  mag=     5.0000
  in kB      -7.28085    -7.11900    -7.79984    -0.03005    -2.13955    -0.04561
  largest force 44.4 meV/Å
point 3
DAV:  11    -0.212375804952E+03    0.53325E-06   -0.20628E-06  6682   0.339E-02
   1 F= -.21237580E+03 E0= -.21237580E+03  d E =-.294571E-20  mag=     5.0000
  in kB      -6.91463    -5.76035    -7.73217    -0.40873    -2.14517     0.01781
  largest force 50.8 meV/Å
point 4
DAV:  11    -0.212378121073E+03   -0.70210E-06   -0.15837E-06  5966   0.262E-02
   1 F= -.21237812E+03 E0= -.21237812E+03  d E =-.251326E-16  mag=     5.0000
  in kB      -6.31817    -6.18837    -8.54525    -0.20622    -2.55480    -0.03648
  largest force 16.1 meV/Å
point 5
DAV:  14    -0.212378191561E+03   -0.80272E-08   -0.24010E-07  4926   0.781E-03
   1 F= -.21237819E+03 E0= -.21237819E+03  d E =-.450965E-15  mag=     5.0000
  in kB      -6.74048    -6.21106    -8.42931    -0.25672    -2.48760    -0.03438
  largest force 9.2 meV/Å
point 6
DAV:  14    -0.212378217334E+03    0.44729E-07   -0.31169E-07  4898   0.911E-03
   1 F= -.21237822E+03 E0= -.21237822E+03  d E =-.165962E-13  mag=     5.0000
  in kB      -6.82833    -6.36572    -8.31748    -0.22238    -2.44146    -0.06716
  largest force 8.8 meV/Å
point 7
DAV:  14    -0.212378237232E+03    0.22537E-07   -0.31321E-07  4850   0.105E-02
   1 F= -.21237824E+03 E0= -.21237824E+03  d E =-.748069E-12  mag=     5.0000
  in kB      -6.59838    -6.30124    -8.32047    -0.21261    -2.47214    -0.04233
  largest force 9.0 meV/Å
point 8
DAV:  14    -0.212378265932E+03    0.27436E-07   -0.29987E-07  4822   0.101E-02
   1 F= -.21237827E+03 E0= -.21237827E+03  d E =-.113388E-10  mag=     5.0000
  in kB      -6.69553    -6.34690    -8.37872    -0.18898    -2.45697    -0.02073
  largest force 8.5 meV/Å
point 9
DAV:  14    -0.212378193818E+03    0.46066E-07   -0.28629E-07  4958   0.855E-03
   1 F= -.21237819E+03 E0= -.21237819E+03  d E =-.228851E-22  mag=     5.0000
  in kB      -6.78849    -6.23910    -8.37079    -0.23210    -2.50181    -0.02993
  largest force 8.9 meV/Å
point 10
DAV:  14    -0.212378273481E+03    0.35345E-07   -0.31267E-07  4866   0.100E-02
   1 F= -.21237827E+03 E0= -.21237827E+03  d E =-.252174E-21  mag=     5.0000
  in kB      -6.64413    -6.29430    -8.34923    -0.22686    -2.48649    -0.03049
  largest force 7.2 meV/Å
point 11
DAV:  14    -0.212378238735E+03    0.21259E-07   -0.28440E-07  4840   0.103E-02
   1 F= -.21237824E+03 E0= -.21237824E+03  d E =-.134533E-20  mag=     5.0000
  in kB      -6.67179    -6.36899    -8.34981    -0.24181    -2.48697    -0.01567
  largest force 11.4 meV/Å
point 12
DAV:  14    -0.212378230061E+03   -0.89422E-08   -0.25698E-07  4822   0.900E-03
   1 F= -.21237823E+03 E0= -.21237823E+03  d E =-.928627E-20  mag=     5.0000
  in kB      -6.75543    -6.26414    -8.38892    -0.17298    -2.50037    -0.01237
  largest force 7.6 meV/Å
point 13
DAV:  14    -0.212378271749E+03   -0.43801E-08   -0.35145E-07  4868   0.108E-02
   1 F= -.21237827E+03 E0= -.21237827E+03  d E =-.247006E-19  mag=     5.0000
  in kB      -6.68707    -6.28533    -8.37741    -0.25638    -2.49413    -0.02053
  largest force 9.4 meV/Å
point 14
DAV:  14    -0.212378249448E+03   -0.96406E-09   -0.19096E-07  4828   0.909E-03
   1 F= -.21237825E+03 E0= -.21237825E+03  d E =-.168506E-19  mag=     5.0000
  in kB      -6.66134    -6.35202    -8.36770    -0.22796    -2.50799    -0.04972
  largest force 9.9 meV/Å
point 15
DAV:  14    -0.212378247125E+03    0.86400E-07   -0.31075E-07  4792   0.110E-02
   1 F= -.21237825E+03 E0= -.21237825E+03  d E =-.181955E-19  mag=     5.0000
  in kB      -6.72590    -6.30438    -8.34402    -0.17868    -2.47945     0.01862
  largest force 9.0 meV/Å
point 16
DAV:  14    -0.212378266210E+03    0.97949E-07   -0.30647E-07  4798   0.102E-02
   1 F= -.21237827E+03 E0= -.21237827E+03  d E =-.477887E-19  mag=     5.0000
  in kB      -6.67471    -6.25523    -8.37764    -0.23233    -2.49005    -0.03021
  largest force 9.1 meV/Å
point 17
DAV:  14    -0.212378271376E+03   -0.16753E-07   -0.20603E-07  4814   0.892E-03
   1 F= -.21237827E+03 E0= -.21237827E+03  d E =-.398321E-19  mag=     5.0000
  in kB      -6.68434    -6.33836    -8.36016    -0.23061    -2.50544    -0.01752
  largest force 6.8 meV/Å
point 18
DAV:  14    -0.212378259137E+03    0.27385E-07   -0.19803E-07  4806   0.903E-03
   1 F= -.21237826E+03 E0= -.21237826E+03  d E =-.191822E-19  mag=     5.0000
  in kB      -6.70869    -6.33151    -8.37390    -0.20855    -2.46819    -0.03660
  largest force 7.7 meV/Å
point 19
DAV:  14    -0.212378271495E+03    0.65518E-07   -0.18985E-07  4776   0.865E-03
   1 F= -.21237827E+03 E0= -.21237827E+03  d E =-.443739E-19  mag=     5.0000
  in kB      -6.67757    -6.32644    -8.35247    -0.23074    -2.50488    -0.01748
  largest force 7.1 meV/Å
point 20
DAV:  14    -0.212378271485E+03    0.93678E-09   -0.17963E-08  4672   0.252E-03
   1 F= -.21237827E+03 E0= -.21237827E+03  d E =-.462471E-19  mag=     5.0000
  in kB      -6.68065    -6.33123    -8.35718    -0.23100    -2.50277    -0.01632
  largest force 3.7 meV/Å
```

The last point's cell, positions and forces are:

```
  volume of cell :      298.78
      direct lattice vectors                 reciprocal lattice vectors
     0.000000000  0.038117500  5.133157300    -0.000000000 -0.001461171  0.194822726
     8.198431400 -0.000000000  0.000000000     0.121974552  0.070425963 -0.000522965
    -4.099215700  7.100049900  0.053250400     0.000000000  0.140851925 -0.001045930

 POSITION                                       TOTAL-FORCE (eV/Angst)
 -----------------------------------------------------------------------------------
     -1.34173      7.12368      4.47759         0.001035      0.000487     -0.000157
      5.48788      4.70187      1.92975        -0.000617      0.000234      0.000453
      1.38773      2.42320      1.91592        -0.000495      0.000229      0.000389
      2.71944      4.74766      4.48161        -0.000029     -0.000210      0.000141
      5.42576      0.02348      1.87855         0.000315      0.000332      0.000941
      6.81467      2.42205      4.45395        -0.000110      0.000899      0.001160
      2.82628      1.21397      4.50430        -0.000711      0.000075     -0.001421
     -2.40365      6.45567      4.51716         0.000083     -0.000878      0.000443
     -0.27085      1.84266      4.48816         0.001594      0.000622      0.001775
      4.37745      0.59860      1.92581        -0.000352      0.000240     -0.001302
      3.71624      4.09336      4.55629        -0.000169     -0.000172     -0.000476
      2.41194      3.03918      1.98385         0.001620     -0.002393      0.001063
      6.53470      0.57288      1.76190         0.000855      0.000002      0.000039
      2.66900      6.00040      4.52242        -0.000188     -0.000028     -0.000283
      4.45196      5.38046      1.81343         0.000716     -0.000062      0.002193
      5.75160      1.88166      4.51935        -0.001516     -0.001163     -0.003123
     -1.58259      5.41900      1.99327         0.000048     -0.000432      0.000449
      0.20872      3.05311      1.98485         0.000491      0.000432     -0.000983
      1.55855      4.11079      4.39102        -0.000451     -0.000364      0.000166
     -0.21330      6.43549      4.38215         0.000644      0.000250      0.000287
      1.37501      5.78719      1.99608         0.000174     -0.001089      0.000314
      1.30811      1.19071      1.77442        -0.002278      0.001211      0.001276
      5.51957      3.50678      1.97725        -0.000229      0.000530     -0.003144
     -1.35443      3.74476      4.37790        -0.000430      0.000984      0.000158
     -4.09166      7.10092      0.56257        -0.000160      0.000023     -0.000635
      0.00343      4.75567      3.16982         0.000158      0.000239      0.000279
 -----------------------------------------------------------------------------------
    total drift:                                0.002067     -0.000808      0.004115
```

Strain 2 reversed is ε₃ = −1%, ε₄ = −1.5%.

```
point 1
DAV:  20    -0.212370527402E+03   -0.18020E-06   -0.10388E-05 10308   0.570E-02
   1 F= -.21237053E+03 E0= -.21237053E+03  d E =-.846628E-60  mag=     5.0000
  in kB      -3.02291    -1.22839     2.44070    -0.59622     6.02871    -0.01112
  largest force 207.6 meV/Å
point 2
DAV:  11    -0.212377684263E+03   -0.29344E-07   -0.11902E-06  5978   0.223E-02
   1 F= -.21237768E+03 E0= -.21237768E+03  d E =-.359930E-45  mag=     5.0000
  in kB      -3.86128    -4.32110    -1.91783     0.05903     2.61949     0.06127
  largest force 39.3 meV/Å
point 3
DAV:   9    -0.212376813505E+03    0.41295E-06   -0.11790E-05 11432   0.380E-02
   1 F= -.21237681E+03 E0= -.21237681E+03  d E =-.215402E-33  mag=     5.0000
  in kB      -3.45610    -3.83457    -1.98376     0.17278     2.56890    -0.09104
  largest force 41.2 meV/Å
point 4
DAV:   9    -0.212378444409E+03    0.41162E-06   -0.70595E-06 10206   0.291E-02
   1 F= -.21237844E+03 E0= -.21237844E+03  d E =-.272344E-25  mag=     5.0000
  in kB      -3.13724    -3.56559    -1.47411     0.18917     2.77020     0.06045
  largest force 11.6 meV/Å
point 5
DAV:  14    -0.212378397281E+03    0.10171E-06   -0.24514E-07  4950   0.883E-03
   1 F= -.21237840E+03 E0= -.21237840E+03  d E =-.214551E-22  mag=     5.0000
  in kB      -3.35716    -3.73145    -1.41947     0.18329     2.75564    -0.11109
  largest force 14.6 meV/Å
point 6
DAV:  14    -0.212378509454E+03    0.11746E-06   -0.33269E-07  4814   0.971E-03
   1 F= -.21237851E+03 E0= -.21237851E+03  d E =-.443287E-22  mag=     5.0000
  in kB      -3.38026    -3.78241    -1.51519     0.15302     2.74425    -0.03004
  largest force 8.1 meV/Å
point 7
DAV:  14    -0.212378465517E+03    0.35077E-07   -0.33870E-07  4814   0.109E-02
   1 F= -.21237847E+03 E0= -.21237847E+03  d E =-.623278E-21  mag=     5.0000
  in kB      -3.47014    -3.78415    -1.51415     0.22940     2.73317    -0.04765
  largest force 8.9 meV/Å
point 8
DAV:  14    -0.212378491612E+03    0.31137E-07   -0.38744E-07  4818   0.114E-02
   1 F= -.21237849E+03 E0= -.21237849E+03  d E =-.115117E-20  mag=     5.0000
  in kB      -3.43742    -3.77920    -1.49698     0.17604     2.74836    -0.06555
  largest force 8.9 meV/Å
point 9
DAV:  14    -0.212378498857E+03    0.14952E-07   -0.28131E-07  4798   0.107E-02
   1 F= -.21237850E+03 E0= -.21237850E+03  d E =-.454741E-20  mag=     5.0000
  in kB      -3.42781    -3.80728    -1.50201     0.14674     2.72335    -0.02107
  largest force 8.6 meV/Å
point 10
DAV:  14    -0.212378489148E+03    0.43110E-07   -0.29617E-07  4784   0.101E-02
   1 F= -.21237849E+03 E0= -.21237849E+03  d E =-.105013E-19  mag=     5.0000
  in kB      -3.43389    -3.81401    -1.52376     0.20596     2.71777    -0.03395
  largest force 8.8 meV/Å
point 11
DAV:  14    -0.212378501144E+03   -0.14006E-08   -0.27169E-07  4820   0.970E-03
   1 F= -.21237850E+03 E0= -.21237850E+03  d E =-.204119E-19  mag=     5.0000
  in kB      -3.45939    -3.76925    -1.50315     0.20354     2.73965    -0.02878
  largest force 6.8 meV/Å
point 12
DAV:  14    -0.212378450004E+03    0.28875E-07   -0.25411E-07  4868   0.969E-03
   1 F= -.21237845E+03 E0= -.21237845E+03  d E =-.194146E-19  mag=     5.0000
  in kB      -3.42498    -3.82917    -1.50195     0.11452     2.73456    -0.05563
  largest force 9.5 meV/Å
point 13
DAV:  14    -0.212378510750E+03    0.11137E-06   -0.27339E-07  4882   0.976E-03
   1 F= -.21237851E+03 E0= -.21237851E+03  d E =-.631996E-19  mag=     5.0000
  in kB      -3.42149    -3.77243    -1.50503     0.19552     2.71850    -0.01289
  largest force 6.3 meV/Å
point 14
DAV:  14    -0.212378506077E+03   -0.26303E-07   -0.22205E-07  4852   0.932E-03
   1 F= -.21237851E+03 E0= -.21237851E+03  d E =-.682071E-19  mag=     5.0000
  in kB      -3.47385    -3.82862    -1.52876     0.17792     2.73384    -0.03913
  largest force 6.1 meV/Å
point 15
DAV:  14    -0.212378502920E+03    0.12433E-07   -0.19506E-07  4828   0.867E-03
   1 F= -.21237850E+03 E0= -.21237850E+03  d E =-.115316E-18  mag=     5.0000
  in kB      -3.45267    -3.79667    -1.52526     0.17423     2.74060    -0.04337
  largest force 5.7 meV/Å
point 16
DAV:  14    -0.212378504076E+03    0.57153E-08   -0.18342E-07  4836   0.817E-03
   1 F= -.21237850E+03 E0= -.21237850E+03  d E =-.120601E-18  mag=     5.0000
  in kB      -3.45023    -3.80734    -1.50958     0.14131     2.71017    -0.00486
  largest force 8.2 meV/Å
point 17
DAV:  14    -0.212378502357E+03    0.17331E-07   -0.21086E-07  4820   0.860E-03
   1 F= -.21237850E+03 E0= -.21237850E+03  d E =-.253422E-18  mag=     5.0000
  in kB      -3.45735    -3.84065    -1.53415     0.21596     2.72868    -0.03136
  largest force 9.0 meV/Å
point 18
DAV:  14    -0.212378501292E+03    0.85874E-08   -0.20736E-07  4794   0.867E-03
   1 F= -.21237850E+03 E0= -.21237850E+03  d E =-.236841E-18  mag=     5.0000
  in kB      -3.47166    -3.76944    -1.52544     0.18010     2.74230    -0.03387
  largest force 6.5 meV/Å
point 19
DAV:  14    -0.212378502920E+03   -0.26881E-07   -0.16139E-07  4832   0.773E-03
   1 F= -.21237850E+03 E0= -.21237850E+03  d E =-.297493E-18  mag=     5.0000
  in kB      -3.43854    -3.79295    -1.51622     0.17398     2.74189    -0.04493
  largest force 6.4 meV/Å
point 20
DAV:  14    -0.212378502958E+03    0.20082E-08   -0.19574E-08  4594   0.277E-03
   1 F= -.21237850E+03 E0= -.21237850E+03  d E =-.358370E-18  mag=     5.0000
  in kB      -3.44145    -3.78281    -1.51230     0.17390     2.74033    -0.04387
  largest force 3.4 meV/Å
```

The last point's cell, positions and forces are:

```
  volume of cell :      292.86
      direct lattice vectors                 reciprocal lattice vectors
     0.000000000 -0.038117500  5.031510700     0.000000000  0.001490691  0.198758759
     8.198431400 -0.000000000 -0.000000000     0.121974552  0.070426042  0.000533531
    -4.099215700  7.100049900 -0.053250400     0.000000000  0.140852084  0.001067061

 POSITION                                       TOTAL-FORCE (eV/Angst)
 -----------------------------------------------------------------------------------
      2.76220     -0.02303      4.35945         0.000158      0.000185     -0.002223
      5.47642      4.67812      1.81402        -0.000548     -0.000149      0.000220
      1.40600      2.38450      1.82669        -0.000565      0.000176      0.000235
      2.71966      4.67138      4.30507        -0.000102      0.000666     -0.000054
      5.41285     -0.00802      1.86495         0.000319     -0.000653     -0.000663
     -1.37806      2.35533      4.32784        -0.000423     -0.000028      0.001212
      2.83265      1.16718      4.42494        -0.000192      0.001315      0.001034
     -2.39875      6.40940      4.32498        -0.000587     -0.001323     -0.001830
     -0.27222      1.76349      4.34786        -0.000534      0.000168      0.000926
      4.36812      0.57216      1.92349        -0.000516      0.001483      0.002233
      3.71517      4.01549      4.37847        -0.000217     -0.000079     -0.000248
      2.42803      3.00442      1.86744         0.000783     -0.000113     -0.001534
      6.52356      0.54108      1.75611         0.000054     -0.000275     -0.000992
      2.67447      5.92549      4.32083        -0.000000     -0.000075     -0.000642
      4.45183      5.37365      1.70633         0.001034     -0.001439     -0.002478
      5.75276      1.82565      4.41259         0.000593      0.000152     -0.001246
     -1.57947      5.37418      1.85428        -0.000221      0.000328     -0.000121
      0.22438      3.01161      1.86139         0.000640     -0.000005      0.000609
      1.55560      4.04282      4.23999         0.000100     -0.000298      0.000198
     -0.20779      6.38386      4.24715         0.000609      0.001070     -0.000789
      1.35534      5.75561      1.85262         0.000137     -0.001028     -0.000727
      1.32860      1.14632      1.74104        -0.000863     -0.001076      0.001252
      5.48958      3.48294      1.87226        -0.000048      0.000170      0.003425
     -1.34084      3.67864      4.24886         0.000550      0.000218      0.001562
      8.19128      0.00034      0.50009        -0.000126      0.000493      0.000244
     -0.00313      4.71014      3.03517        -0.000033      0.000117      0.000392
 -----------------------------------------------------------------------------------
    total drift:                               -0.000248      0.001228      0.000180
```

### From the stresses to their changes

With a finite basis, VASP's normal stresses carry an offset, which its energies don't, and which falls as one over the volume. It can be read from any strain that changes the volume, provided that both its cells settled and stayed in the same state. Between the two signs, Simpson's rule gives the work per volume as (σ₊ + 4σ₀ + σ₋)·ε/3, and the excess of that over the rise in energy per volume, divided by the change in relative volume, is the offset.

| strain | work (MPa) | rise in energy (MPa) | change in relative volume | offset (GPa) |
| --- | --- | --- | --- | --- |
| 1 | 10.04 | -1.11 | 0.020 | 0.558 |
| 2 | 10.13 | 0.13 | 0.020 | 0.500 |

Their median, 0.529 GPa, times the unstrained volume over the cell's own, is taken off every normal stress from here on. The values span 0.057 GPa. That leaves the unstrained cell with a stress of -0.012 -0.012 -0.007 0.000 0.000 0.000 GPa.

Strain 1. Less the offset, the relaxed stress is 0.601 0.160 0.133 0.013 -0.010 0.000 GPa, and the opposite strain's -0.714 -0.205 -0.163 -0.012 0.013 0.002. Half their difference is 0.657 0.182 0.148 0.012 -0.011 -0.001 GPa. From the first points, with the atoms clamped, it is 4.810 1.390 0.294 -0.056 0.038 0.000 GPa. The atoms relaxed away from where the strain put them. Taking half the difference between the two signs, the root mean square and the largest shift of each element are, in mÅ: N 14.5 and 20.6; O 17.7 and 33.6; Mn 11.8 and 11.8; Sn 3.8 and 3.8.

Strain 2. Less the offset, the relaxed stress is 0.144 0.109 0.312 0.250 0.002 0.023 GPa, and the opposite strain's -0.190 -0.156 -0.383 -0.274 0.004 -0.017. Half their difference is 0.167 0.133 0.348 0.262 -0.001 0.020 GPa. From the first points, with the atoms clamped, it is 0.204 0.373 0.728 0.576 0.000 -0.057 GPa. The atoms relaxed away from where the strain put them. Taking half the difference between the two signs, the root mean square and the largest shift of each element are, in mÅ: N 11.3 and 15.2; O 15.9 and 24.8; Mn 8.2 and 8.2; Sn 3.4 and 3.4.

### Checks

The energies give a second estimate of each strain's stiffness, ε·Cε/|ε|², which owes nothing to the stresses. It can be much noisier, since the number of plane waves changes in steps with the cell, and so is only a check against gross errors. The sag is the work done on a cell, by the trapezoid rule, less its rise in energy, as a mean over the two signs. It is near zero if the response is linear, and large if the atoms or electrons fell into another state.

| strain | stiffness from the stresses (GPa) | from the energies (GPa) | mean sag (meV/atom) | largest shift of an atom (mÅ) | largest stress that the fit misses (GPa) |
| --- | --- | --- | --- | --- | --- |
| 1 | 65.7 | 65.8 | 0.000 | 34.6 | 0.002 |
| 2 | 22.8 | 23.7 | -0.011 | 24.9 | 0.001 |

To test the k-mesh, strain 1's relaxed cells were calculated again on a 5×4×4 mesh, without relaxing further. Less the offset, the stress came out, in GPa, as:

```
strain 1          0.5997 0.1586 0.1312 0.0130 -0.0097 -0.0003
strain 1 reversed -0.7151 -0.2071 -0.1658 -0.0119 0.0128 0.0016
```

Divided by the strain's smallest component, 1%, the change in half their difference moves a constant by at most 0.05 GPa.

To test the strain's size, strain 2 was repeated at half of it.

For ε₃ = 0.5%, ε₄ = 0.75%, the points were:

```
point 1
DAV:  20    -0.212381335154E+03    0.12098E-05   -0.27460E-06  7118   0.293E-02
   1 F= -.21238134E+03 E0= -.21238134E+03  d E =-.341970E-67  mag=     4.9999
  in kB      -6.13655    -6.94753    -8.68641     0.28358    -2.81128    -0.00051
  largest force 93.3 meV/Å
point 2
DAV:  10    -0.212383038115E+03    0.24289E-06   -0.16721E-06  6426   0.191E-02
   1 F= -.21238304E+03 E0= -.21238304E+03  d E =-.698562E-26  mag=     5.0000
  in kB      -6.13728    -5.99256    -6.62942    -0.00976    -1.13997    -0.01254
  largest force 15.5 meV/Å
point 3
DAV:   9    -0.212382919120E+03    0.11319E-05   -0.44197E-06  7636   0.227E-02
   1 F= -.21238292E+03 E0= -.21238292E+03  d E =-.161940E-21  mag=     5.0000
  in kB      -6.00889    -5.53982    -6.61390    -0.18531    -1.15945     0.00238
  largest force 19.8 meV/Å
point 4
DAV:   9    -0.212383286972E+03    0.19088E-06   -0.28764E-06  6746   0.227E-02
   1 F= -.21238329E+03 E0= -.21238329E+03  d E =-.232526E-19  mag=     5.0000
  in kB      -5.85357    -5.75855    -6.89722    -0.05956    -1.30732    -0.02183
  largest force 4.4 meV/Å
point 5
DAV:  14    -0.212383302173E+03    0.17804E-07   -0.30414E-07  4836   0.897E-03
   1 F= -.21238330E+03 E0= -.21238330E+03  d E =-.151846E-17  mag=     5.0000
  in kB      -5.92989    -5.67456    -6.89452    -0.10503    -1.27492     0.01203
  largest force 8.4 meV/Å
point 6
DAV:  14    -0.212383310674E+03   -0.13533E-08   -0.27312E-07  4834   0.101E-02
   1 F= -.21238331E+03 E0= -.21238331E+03  d E =-.110397E-14  mag=     5.0000
  in kB      -5.92732    -5.69064    -6.83301    -0.11305    -1.27354    -0.03812
  largest force 7.1 meV/Å
point 7
DAV:  14    -0.212383269785E+03    0.91004E-08   -0.35591E-07  4880   0.115E-02
   1 F= -.21238327E+03 E0= -.21238327E+03  d E =-.914033E-13  mag=     5.0000
  in kB      -5.90815    -5.82597    -6.82829    -0.10441    -1.26713     0.01781
  largest force 9.2 meV/Å
point 8
DAV:  14    -0.212383313569E+03    0.62964E-07   -0.34542E-07  4856   0.109E-02
   1 F= -.21238331E+03 E0= -.21238331E+03  d E =-.123356E-11  mag=     5.0000
  in kB      -5.94101    -5.75074    -6.88129    -0.07721    -1.26891    -0.01177
  largest force 9.5 meV/Å
point 9
DAV:  14    -0.212383286221E+03    0.10639E-06   -0.19558E-07  4804   0.895E-03
   1 F= -.21238329E+03 E0= -.21238329E+03  d E =-.104943E-10  mag=     5.0000
  in kB      -5.94254    -5.71782    -6.83523    -0.13161    -1.27000    -0.00361
  largest force 11.1 meV/Å
point 10
DAV:  14    -0.212383309426E+03    0.20536E-07   -0.25193E-07  4784   0.942E-03
   1 F= -.21238331E+03 E0= -.21238331E+03  d E =-.212992E-92  mag=     5.0000
  in kB      -5.94745    -5.72236    -6.83706    -0.10093    -1.25322     0.00511
  largest force 8.1 meV/Å
point 11
DAV:  14    -0.212383301869E+03    0.98989E-08   -0.21472E-07  4812   0.899E-03
   1 F= -.21238330E+03 E0= -.21238330E+03  d E =-.288740E-92  mag=     5.0000
  in kB      -5.92524    -5.81465    -6.87261    -0.11096    -1.27479    -0.01740
  largest force 6.2 meV/Å
point 12
DAV:  14    -0.212383285489E+03    0.20684E-07   -0.31452E-07  4840   0.100E-02
   1 F= -.21238329E+03 E0= -.21238329E+03  d E =-.121086E-90  mag=     5.0000
  in kB      -5.95686    -5.67934    -6.84405    -0.08037    -1.27029     0.01947
  largest force 8.3 meV/Å
point 13
DAV:  14    -0.212383303116E+03    0.17653E-07   -0.35346E-07  4878   0.104E-02
   1 F= -.21238330E+03 E0= -.21238330E+03  d E =-.225910E-89  mag=     5.0000
  in kB      -5.92090    -5.73958    -6.85023    -0.11385    -1.25510    -0.00778
  largest force 6.3 meV/Å
point 14
DAV:  14    -0.212383284869E+03   -0.51772E-07   -0.29559E-07  4762   0.983E-03
   1 F= -.21238328E+03 E0= -.21238328E+03  d E =-.515257E-91  mag=     5.0000
  in kB      -5.98064    -5.79572    -6.87198    -0.13253    -1.28159    -0.00797
  largest force 9.0 meV/Å
point 15
DAV:  14    -0.212383240002E+03    0.36369E-07   -0.31141E-07  4874   0.913E-03
   1 F= -.21238324E+03 E0= -.21238324E+03  d E =-.119092E-90  mag=     5.0000
  in kB      -5.91238    -5.77136    -6.83360    -0.04034    -1.26429     0.01190
  largest force 7.8 meV/Å
point 16
DAV:  14    -0.212383270014E+03    0.45031E-07   -0.29607E-07  4906   0.905E-03
   1 F= -.21238327E+03 E0= -.21238327E+03  d E =-.193217E-22  mag=     5.0000
  in kB      -5.91682    -5.67261    -6.84251    -0.11690    -1.25843     0.00439
  largest force 10.3 meV/Å
point 17
DAV:  14    -0.212383303278E+03   -0.18030E-07   -0.28715E-07  4876   0.971E-03
   1 F= -.21238330E+03 E0= -.21238330E+03  d E =-.322180E-90  mag=     5.0000
  in kB      -5.95611    -5.76516    -6.84022    -0.12318    -1.28163    -0.00961
  largest force 10.2 meV/Å
point 18
DAV:  14    -0.212383263460E+03    0.13088E-07   -0.33221E-07  4826   0.105E-02
   1 F= -.21238326E+03 E0= -.21238326E+03  d E =-.114849E-90  mag=     5.0000
  in kB      -5.94476    -5.77398    -6.85204    -0.07852    -1.25363     0.00319
  largest force 9.9 meV/Å
point 19
DAV:  14    -0.212383285750E+03    0.37287E-07   -0.20924E-07  4842   0.907E-03
   1 F= -.21238329E+03 E0= -.21238329E+03  d E =-.703298E-90  mag=     5.0000
  in kB      -5.85581    -5.75812    -6.88730    -0.06015    -1.30132    -0.01720
  largest force 8.3 meV/Å
point 20
DAV:  14    -0.212383285831E+03   -0.52223E-08   -0.19587E-08  4660   0.297E-03
   1 F= -.21238329E+03 E0= -.21238329E+03  d E =-.758631E-90  mag=     5.0000
  in kB      -5.86394    -5.76474    -6.89571    -0.05922    -1.30319    -0.01764
  largest force 4.7 meV/Å
```

For ε₃ = −0.5%, ε₄ = −0.75%, the points were:

```
point 1
DAV:  20    -0.212381933743E+03   -0.54697E-06   -0.62886E-06  8724   0.382E-02
   1 F= -.21238193E+03 E0= -.21238193E+03  d E =-.715284E-15  mag=     5.0000
  in kB      -4.11456    -3.24205    -1.44924    -0.28925     2.94149    -0.00180
  largest force 100.6 meV/Å
point 2
DAV:  10    -0.212383720879E+03    0.69423E-06   -0.14326E-06  6242   0.174E-02
   1 F= -.21238372E+03 E0= -.21238372E+03  d E =-.166742E-45  mag=     5.0000
  in kB      -4.43830    -4.66613    -3.66152     0.02537     1.25811     0.01434
  largest force 13.8 meV/Å
point 3
DAV:   9    -0.212383566679E+03    0.18048E-06   -0.14349E-06  6408   0.235E-02
   1 F= -.21238357E+03 E0= -.21238357E+03  d E =-.608198E-38  mag=     5.0000
  in kB      -4.38960    -4.60773    -3.70857     0.10390     1.30619    -0.01560
  largest force 17.7 meV/Å
point 4
DAV:   9    -0.212383885601E+03    0.26462E-06   -0.12184E-06  5788   0.218E-02
   1 F= -.21238389E+03 E0= -.21238389E+03  d E =-.174590E-26  mag=     5.0000
  in kB      -4.27473    -4.46506    -3.44229     0.08163     1.36810     0.02268
  largest force 10.0 meV/Å
point 5
DAV:  14    -0.212383809241E+03    0.16112E-06   -0.26305E-07  4810   0.896E-03
   1 F= -.21238381E+03 E0= -.21238381E+03  d E =-.692961E-21  mag=     5.0000
  in kB      -4.21239    -4.36223    -3.26380     0.09672     1.42629    -0.03750
  largest force 12.8 meV/Å
point 6
DAV:  14    -0.212383895511E+03    0.90404E-09   -0.17198E-07  4822   0.883E-03
   1 F= -.21238390E+03 E0= -.21238390E+03  d E =-.221481E-20  mag=     5.0000
  in kB      -4.27561    -4.49635    -3.43472     0.08138     1.35712    -0.00357
  largest force 4.8 meV/Å
point 7
DAV:  14    -0.212383879997E+03   -0.17570E-07   -0.22553E-07  4860   0.881E-03
   1 F= -.21238388E+03 E0= -.21238388E+03  d E =-.741731E-20  mag=     5.0000
  in kB      -4.34133    -4.50359    -3.46881     0.10628     1.34489    -0.00679
  largest force 7.8 meV/Å
point 8
DAV:  14    -0.212383891259E+03   -0.37580E-08   -0.21103E-07  4828   0.876E-03
   1 F= -.21238389E+03 E0= -.21238389E+03  d E =-.259970E-19  mag=     5.0000
  in kB      -4.32178    -4.50652    -3.44430     0.10890     1.35353    -0.02747
  largest force 6.3 meV/Å
point 9
DAV:  14    -0.212383845854E+03    0.27163E-07   -0.26617E-07  4842   0.992E-03
   1 F= -.21238385E+03 E0= -.21238385E+03  d E =-.115435E-18  mag=     5.0000
  in kB      -4.29690    -4.51530    -3.41876     0.03303     1.34086    -0.01769
  largest force 10.9 meV/Å
point 10
DAV:  14    -0.212383890847E+03    0.12678E-07   -0.31438E-07  4852   0.102E-02
   1 F= -.21238389E+03 E0= -.21238389E+03  d E =-.387082E-18  mag=     5.0000
  in kB      -4.33055    -4.49448    -3.43904     0.10592     1.32871    -0.00183
  largest force 8.3 meV/Å
point 11
DAV:  14    -0.212383883692E+03   -0.10077E-07   -0.16402E-07  4792   0.767E-03
   1 F= -.21238388E+03 E0= -.21238388E+03  d E =-.517040E-18  mag=     5.0000
  in kB      -4.33062    -4.52049    -3.46833     0.09372     1.35082    -0.03514
  largest force 7.1 meV/Å
point 12
DAV:  14    -0.212383866051E+03   -0.77343E-08   -0.22743E-07  4828   0.980E-03
   1 F= -.21238387E+03 E0= -.21238387E+03  d E =-.266324E-17  mag=     5.0000
  in kB      -4.34302    -4.47881    -3.42550     0.06513     1.33107    -0.00745
  largest force 9.4 meV/Å
point 13
DAV:  14    -0.212383879712E+03   -0.68940E-09   -0.22254E-07  4808   0.913E-03
   1 F= -.21238388E+03 E0= -.21238388E+03  d E =-.845962E-17  mag=     5.0000
  in kB      -4.31821    -4.51093    -3.43393     0.09706     1.32801    -0.00334
  largest force 7.2 meV/Å
point 14
DAV:  14    -0.212383888048E+03   -0.30237E-07   -0.19713E-07  4834   0.822E-03
   1 F= -.21238389E+03 E0= -.21238389E+03  d E =-.590439E-17  mag=     5.0000
  in kB      -4.37146    -4.54964    -3.47092     0.09337     1.33186    -0.01661
  largest force 8.1 meV/Å
point 15
DAV:  14    -0.212383874696E+03    0.39972E-07   -0.19853E-07  4746   0.874E-03
   1 F= -.21238387E+03 E0= -.21238387E+03  d E =-.164253E-16  mag=     5.0000
  in kB      -4.32701    -4.47310    -3.44959     0.09446     1.34898    -0.01533
  largest force 7.5 meV/Å
point 16
DAV:  14    -0.212383892442E+03    0.14757E-07   -0.14911E-07  4864   0.798E-03
   1 F= -.21238389E+03 E0= -.21238389E+03  d E =-.572215E-16  mag=     5.0000
  in kB      -4.31545    -4.50505    -3.42549     0.09264     1.32042    -0.01291
  largest force 7.3 meV/Å
point 17
DAV:  14    -0.212383882324E+03   -0.19076E-07   -0.18765E-07  4780   0.875E-03
   1 F= -.21238388E+03 E0= -.21238388E+03  d E =-.299249E-16  mag=     5.0000
  in kB      -4.36497    -4.56728    -3.45983     0.09196     1.33927     0.01410
  largest force 8.3 meV/Å
point 18
DAV:  14    -0.212383884009E+03   -0.28524E-07   -0.20095E-07  4808   0.876E-03
   1 F= -.21238388E+03 E0= -.21238388E+03  d E =-.300684E-16  mag=     5.0000
  in kB      -4.34979    -4.49946    -3.47980     0.09302     1.33959    -0.03398
  largest force 7.2 meV/Å
point 19
DAV:  14    -0.212383895396E+03    0.15936E-07   -0.13543E-07  4834   0.703E-03
   1 F= -.21238390E+03 E0= -.21238390E+03  d E =-.811723E-16  mag=     5.0000
  in kB      -4.27088    -4.48710    -3.43068     0.08052     1.35540    -0.00028
  largest force 4.9 meV/Å
point 20
DAV:  14    -0.212383895434E+03   -0.51859E-08   -0.14559E-08  4612   0.252E-03
   1 F= -.21238390E+03 E0= -.21238390E+03  d E =-.107364E-15  mag=     5.0000
  in kB      -4.27015    -4.48456    -3.42807     0.08069     1.35860    -0.00246
  largest force 3.0 meV/Å
```

Less the offset, the relaxed stress is 0.060 0.050 0.163 0.130 0.002 0.006 GPa, and the opposite strain's -0.105 -0.083 -0.189 -0.136 0.000 -0.008. Half their difference is 0.082 0.067 0.176 0.133 0.001 0.007 GPa. Doubled, that is 0.165 0.133 0.352 0.266 0.002 0.014 GPa, against the whole strain's 0.167 0.133 0.348 0.262 -0.001 0.020. The difference has a part of 0.0008 GPa that is common to the three normal stresses, and at most 0.0063 GPa besides. The first is read as noise in the pressure, which any strain would have, and over a normal strain of 1% it is 0.08 GPa in a constant. The second holds noise as well as any curvature, and over the whole strain's smallest component, 1%, it is 0.63 GPa.

### The tensor

A least-squares fit of a tensor with the crystal's symmetry to all these stresses has 3 to spare. It leaves at most 0.15 GPa unexplained in a constant, and a standard deviation of 0.17 GPa. With the atoms relaxed it is, in GPa:

```
    65.7     18.2     14.9      1.2     -1.3      0.0
    18.2     65.7     14.9     -1.2      1.3      0.0
    14.9     14.9     34.8      0.0      0.0      0.0
     1.2     -1.2      0.0     17.5      0.0      1.3
    -1.3      1.3      0.0      0.0     17.5      1.2
     0.0      0.0      0.0      1.3      1.2     23.8
```

With the atoms clamped it is:

```
   481.0    139.0     29.1     -5.6      3.8      0.0
   139.0    481.0     29.1      5.6     -3.8      0.0
    29.1     29.1     72.8      0.0      0.0      0.0
    -5.6      5.6      0.0     38.4      0.0     -3.8
     3.8     -3.8      0.0      0.0     38.4     -5.6
     0.0      0.0      0.0     -3.8     -5.6    171.0
```

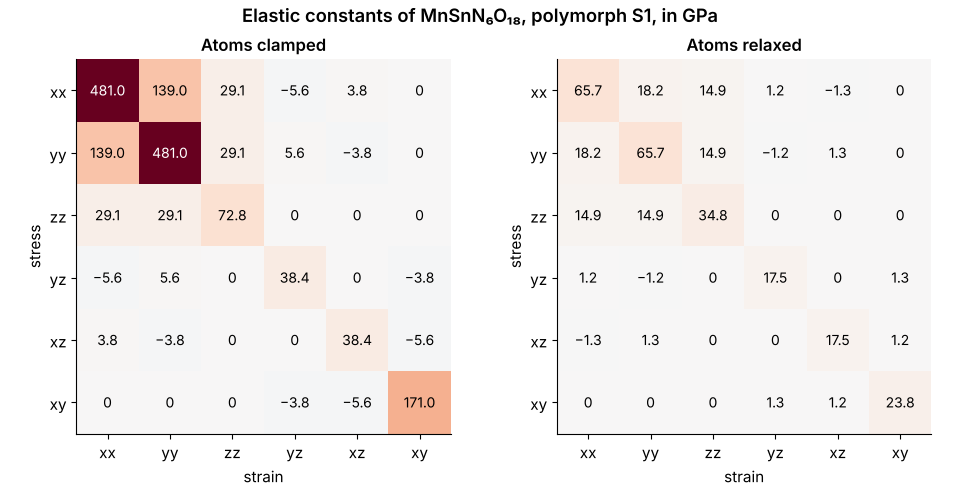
The elastic constants of polymorph S1 in GPa, with the atoms carried along by the strain (left) and after they relax (right). The atoms' own relaxation lowers the six diagonal constants by 52 to 86%.

The error bar of a constant is taken as the root of the summed squares of the fit's scatter, the change with the mesh and the change with the size of the strain, which is √(0.17² + 0.05² + 0.63²) = 0.65 GPa. A constant with an index of 1, 2 or 3 also has the noise in the pressure, which makes √(0.65² + 0.08²) = 0.66 GPa. It covers those alone, as far as the runs here test them. It leaves out the cutoff, the Fourier grids, the limit on forces, the stress left in the unstrained cell, the functional's error and the effect of temperature.

A crystal is mechanically stable if every strain costs energy, which needs all six eigenvalues to be positive in Kelvin's form, where each shear's row and column is multiplied by √2. They are 26.9, 34.1, 34.1, 48.4, 48.4 and 91.8 GPa. It is mechanically stable, since the tensor's least eigenvalue is 26.9 GPa, for a strain in the proportions ε₁ = −0.26, ε₂ = −0.26, ε₃ = 1. This tests uniform strains only. The atoms relax within each strained cell's own size and symmetry, so an unstable vibration need not show.

### A polycrystal's moduli

The compliance is the tensor's inverse. In 1/TPa it is:

```
   17.63    -3.57    -6.05    -1.42     1.55     0.00
   -3.57    17.63    -6.05     1.42    -1.55     0.00
   -6.05    -6.05    33.97     0.00     0.00     0.00
   -1.42     1.42     0.00    57.64     0.00    -3.11
    1.55    -1.55     0.00     0.00    57.64    -2.83
    0.00     0.00     0.00    -3.11    -2.83    42.40
```

Voigt's bound gives every grain the same strain. With A = C₁₁ + C₂₂ + C₃₃ = 166.2, B = C₁₂ + C₁₃ + C₂₃ = 48.1 and D = C₄₄ + C₅₅ + C₆₆ = 58.7 GPa, the bulk modulus is (A + 2B)/9 = 29.2 GPa and the shear modulus (A − B + 3D)/15 = 19.6 GPa. Reuss's bound gives every grain the same stress. The same sums of the compliance are A′ = 69.23, B′ = -15.66 and D′ = 157.67 per TPa, so the bulk modulus is 1/(A′ + 2B′) = 26.4 GPa and the shear modulus 15/(4A′ − 4B′ + 3D′) = 18.5 GPa.

Hill's means of the two bounds are K = 27.8 GPa and G = 19.0 GPa. Young's modulus is then 9KG/(3K + G) = 46.5 GPa, and Poisson's ratio (3K − 2G)/(6K + 2G) = 0.221. The universal index of anisotropy comes from the ratios of the bounds, as 5 × 19.617/18.460 + 29.162/26.377 − 6 = 0.42, where an isotropic solid has 0.

Pugh's ratio K/G is 1.46. The larger it is, the more easily the crystal shears for its resistance to compression.

### How it depends on direction

Written with four indices, C_ijkl is the entry of Voigt's matrix, and S_ijkl is that of the compliance above, halved for each of its two pairs of indices that is a shear. Along a unit vector n, Young's modulus is 1/(S_ijkl n_i n_j n_k n_l), and the linear compressibility, by which a pressure shortens that direction, is S_ijkk n_i n_j. The shear modulus and Poisson's ratio also depend on a second direction at right angles, so the table has their ranges. The squares of the three sound speeds are the eigenvalues of C_ijkl n_j n_l over the density. The directions are those of the conventional cell.

| direction | Young's modulus (GPa) | linear compressibility (1/TPa) | shear modulus (GPa) | Poisson's ratio | sound speeds (km/s) |
| --- | --- | --- | --- | --- | --- |
| [1 0 0] | 56.7 | 8.02 | 17.2 to 23.9 | 0.19 to 0.35 | 2.37, 2.80, 4.63 |
| [0 0 1] | 29.4 | 21.88 | 17.4 | 0.18 | 2.39, 2.39, 3.37 |
| [1 −1 0] | 56.7 | 8.02 | 17.2 to 23.9 | 0.19 to 0.36 | 2.37, 2.80, 4.63 |
| [1 0 1] | 45.5 | 11.86 | 16.3 to 22.8 | 0.22 to 0.24 | 2.35, 2.75, 4.30 |
| [1 0 −1] | 50.1 | 11.86 | 15.7 to 20.2 | 0.18 to 0.23 | 2.28, 2.61, 4.42 |
| [1 −1 1] | 50.8 | 9.59 | 17.0 to 23.7 | 0.21 to 0.30 | 2.37, 2.79, 4.48 |
| [1 −1 −1] | 55.3 | 9.59 | 16.2 to 21.9 | 0.18 to 0.29 | 2.32, 2.71, 4.57 |

Over all directions, given as Cartesian unit vectors, Young's modulus runs from 29.4 GPa along (0.00, 0.00, 1.00) to 58.0 GPa along (-0.27, 0.95, -0.17), and the linear compressibility runs from 8.02 per TPa along (1.00, 0.00, 0.00) to 21.88 per TPa along (0.00, 0.00, 1.00). The shear modulus runs from 15.5 to 24.2 GPa, and Poisson's ratio from 0.15 to 0.36.

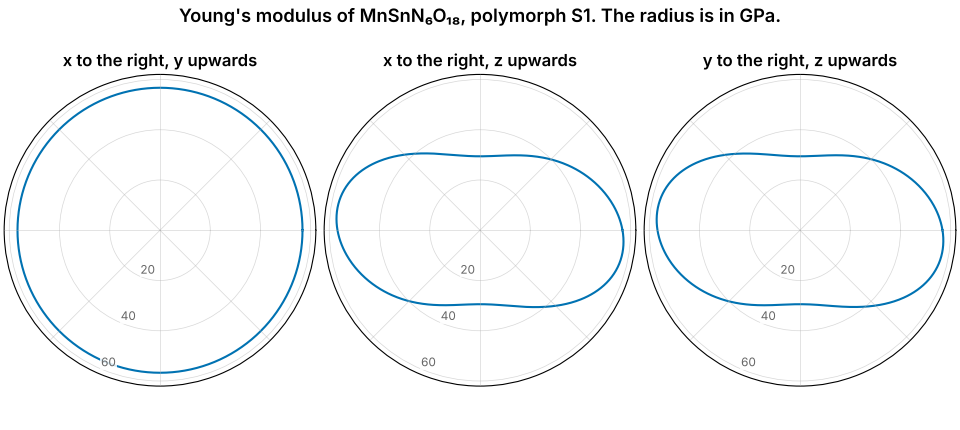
Young's modulus of polymorph S1 along each direction in the three Cartesian planes. An isotropic solid would give three equal circles. Over all directions, in these planes or not, it runs from 29.4 to 58.0 GPa.

### Sound and the Debye temperature

With the standard atomic masses, the cell's 545.67 u in 295.84 Å³ make a density ρ of 3.063 g/cm³. In a polycrystal the longitudinal speed is √((K + 4G/3)/ρ) = 4.166 km/s and the transverse √(G/ρ) = 2.493 km/s. With these as v_l and v_t, Debye's mean speed is v = [(2/v_t³ + 1/v_l³)/3]^(−1/3) = 2.759 km/s. Averaging the single crystal's own 1/v³ over directions gives 2.731 km/s instead. With 26 atoms in the cell, Debye's wave number is k_D = (6π² N/V)^(1/3) = 1.7330 per Å, and the Debye temperature is ħ k_D v/k_B = 365 K. It governs the lattice's heat capacity at low temperatures, and ignores the optical branches.

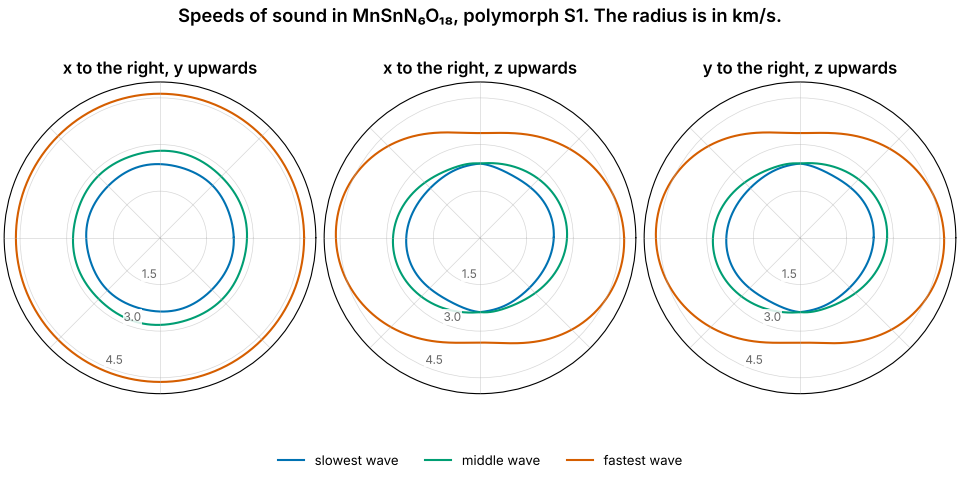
The phase speeds of the three sound waves of polymorph S1 along each direction in the three Cartesian planes. In these planes the slowest falls to 2.26 km/s, and the fastest reaches 4.64 km/s.

For error bars, the working above was repeated on 1,000 tensors. In each, every independent constant was shifted by a Gaussian draw with a standard deviation of 0.65 GPa. The noise in the pressure, 0.08 GPa, was drawn once for all the constants whose indices are both at most 3, and separately for each that has one such index. Half the range that holds the middle 68% of the results gives K = 27.8 ± 0.4 GPa, G = 19.0 ± 0.3 GPa, a Young's modulus of 46.5 ± 0.6 GPa, a Poisson's ratio of 0.221 ± 0.006, a longitudinal speed of 4.17 ± 0.02 km/s, a transverse speed of 2.49 ± 0.02 km/s and a Debye temperature of 365 ± 3 K. These leave out the uncertainty of Hill's mean itself, which the bounds put within ±1.4 GPa for K and ±0.6 GPa for G.

### Films

A film that is held to a substrate has an equal strain e in its plane and no stress on its faces. Its energy per volume is M e², where M is the plane's biaxial modulus, and its strain along the normal is proportional to e. The tensor gives these for the low-index planes:

| plane | biaxial modulus (GPa) | normal strain over e | energy at a misfit of 2% (meV/atom) |
| --- | --- | --- | --- |
| (1 0 0) | 56.7 | -0.51 | 1.6 |
| (0 0 1) | 71.1 | -0.86 | 2.0 |
| (1 1 0) | 56.7 | -0.51 | 1.6 |
| (1 0 1) | 67.4 | -0.63 | 1.9 |
| (1 0 −1) | 64.9 | -0.68 | 1.8 |
| (1 1 1) | 64.1 | -0.52 | 1.8 |
| (1 1 −1) | 60.1 | -0.61 | 1.7 |

### How far to trust it

These are the constants of a perfect crystal at 0 K without vibrations. Warming usually softens a crystal, and pores soften a polycrystal much more. No error bar here covers the functional's own error. The cell has no centre of inversion, so a strain may polarise it. These constants are at zero electric field, and the sound speeds leave out the stiffening that such a polarisation would bring.

## Compression and biaxial strain of MnSnN6O18, polymorph S1

The elastic constants hold for small strains. These calculations go further, to see how the crystal stiffens under pressure, which of its bonds give way, and what it would cost to hold it to a substrate. They also follow its gap.

### The set-up

The settings and the unstrained structure are those of the elastic constants: VASP with plane waves up to 600 eV and r²SCAN+rVV10 with a Hubbard U of 2.2 eV on Mn's d shell (fitted to HSE06's moment), in a cell of 26 atoms with a 4×3×3 k-mesh. There is no spin–orbit coupling. The spins are parallel, since no other order had been established for this structure in a cell of this size. Normal stresses first have the finite basis's offset taken off, which the strained cells put at 0.529 GPa, with tension positive, times the unstrained volume over the cell's own. The unstrained cell keeps a stress of -0.012 -0.012 -0.007 0.000 0.000 0.000 GPa, with tension positive and in the order xx, yy, zz, yz, xz, xy. All pressures, stresses and energies here are counted from the unstrained cell's. A gap is the least over the k-mesh and the two k-points at which an earlier k-mesh had its band edges, so an edge that moved elsewhere, or to another k-point that was equivalent before the strain, would be missed. That earlier run had no U, so the true gap may be smaller even at rest. The k-points are in the calculated cell's reciprocal vectors. A relaxation starts from a guess in the open learned potential PET-OMat, as far as that stays near the start, and DFT takes it to forces under 10 meV/Å, or 20 after eight points. One that doesn't get there may end by repeating its best geometry. For each point the listings have VASP's last cycle, its energy in eV and its stress, and then the largest force. The stress is in kbar, in the order xx, yy, zz, xy, yz, zx, and is positive in compression, so a tenth of the mean of the first three is a pressure in GPa. The unstrained cell's last point was:

```
DAV:  14    -0.212385504583E+03    0.20191E-09   -0.22667E-08  2528   0.266E-03
   1 F= -.21238550E+03 E0= -.21238550E+03  d E =-.178629E-29  mag=     5.0000
  in kB      -5.16984    -5.16984    -5.22250     0.00047    -0.00000     0.00000
```

The levels, in eV, are:

```
on the mesh  k = 0.2500 0.0000 0.0000  spin 1  highest filled 1.6144  lowest empty 4.1865
on the mesh  k = 0.0000 0.0000 0.0000  spin 2  highest filled 0.8246  lowest empty 4.1106
at an edge   k = 0.4000 0.0000 0.0000  spin 1  highest filled 1.6113  lowest empty 4.1946
at an edge   k = 0.0000 0.0000 0.0000  spin 1  highest filled 1.5904  lowest empty 4.1778
at an edge   k = 0.4000 0.0000 0.0000  spin 2  highest filled 0.8381  lowest empty 4.2059
at an edge   k = 0.0000 0.0000 0.0000  spin 2  highest filled 0.8246  lowest empty 4.1106
```

The gap is 4.1106 − 1.6144 = 2.4962 eV.

### Under pressure

At each pressure the cell and the atoms relax to the least enthalpy, E + PV. The cell keeps its atoms and whatever symmetry it has, so a transition that needs a larger or less symmetric one would not show. Space groups are those found within 0.01 Å.

At a target of 2.00 GPa the points were:

```
point 1
DAV:  21    -0.211622737992E+03   -0.43196E-06   -0.24057E-06  4360   0.311E-02
   1 F= -.21162274E+03 E0= -.21162274E+03  d E =-.316535E-24  mag=     4.9999
  in kB     -12.63518   -12.63518     4.70855     0.00026     0.00000     0.00000
  largest force 1464.0 meV/Å
point 2
DAV:  13    -0.211994124760E+03    0.92070E-06   -0.22434E-06  4000   0.188E-02
   1 F= -.21199412E+03 E0= -.21199412E+03  d E =-.157938E-67  mag=     5.0000
  in kB      -8.60327    -8.60327     7.56839     0.00030     0.00000     0.00000
  largest force 832.1 meV/Å
point 3
DAV:  13    -0.212070773444E+03   -0.70831E-06   -0.11958E-06  3720   0.207E-02
   1 F= -.21207077E+03 E0= -.21207077E+03  d E =-.261387E-39  mag=     5.0000
  in kB     -18.37751   -18.37751     5.62486     0.00040     0.00000     0.00000
  largest force 1068.2 meV/Å
point 4
DAV:  14    -0.212120517930E+03   -0.87426E-06   -0.10921E-06  3456   0.274E-02
   1 F= -.21212052E+03 E0= -.21212052E+03  d E =-.219154E-35  mag=     5.0000
  in kB      44.33868    44.33868     6.95369     0.00051     0.00000     0.00000
  largest force 1061.6 meV/Å
point 5
DAV:  13    -0.212185076080E+03   -0.46268E-07   -0.97014E-07  3752   0.199E-02
   1 F= -.21218508E+03 E0= -.21218508E+03  d E =-.210286E-55  mag=     5.0000
  in kB     -10.66061   -10.66061     8.70985     0.00047     0.00000     0.00000
  largest force 1196.1 meV/Å
point 6
DAV:  13    -0.211910538176E+03   -0.12110E-05   -0.16663E-06  3752   0.134E-02
   1 F= -.21191054E+03 E0= -.21191054E+03  d E =-.389993E-15  mag=     5.0000
  in kB       1.87097     1.87097    16.24131     0.00038     0.00000     0.00000
  largest force 2236.2 meV/Å
point 7
DAV:  14    -0.212259089408E+03   -0.11502E-05   -0.87715E-07  3536   0.182E-02
   1 F= -.21225909E+03 E0= -.21225909E+03  d E =-.401090E-15  mag=     5.0000
  in kB      17.01174    17.01174    11.17366     0.00045    -0.00000    -0.00000
  largest force 303.5 meV/Å
point 8
DAV:  11    -0.212255151974E+03    0.99701E-06   -0.16851E-06  3968   0.258E-02
   1 F= -.21225515E+03 E0= -.21225515E+03  d E =-.294524E-15  mag=     5.0000
  in kB      12.01439    12.01439    13.40005     0.00048     0.00000     0.00000
  largest force 609.6 meV/Å
point 9
DAV:  12    -0.212241929814E+03   -0.64891E-06   -0.19599E-06  3872   0.252E-02
   1 F= -.21224193E+03 E0= -.21224193E+03  d E =-.824812E-18  mag=     5.0000
  in kB       7.88007     7.88007    17.05831     0.00043     0.00000     0.00000
  largest force 524.4 meV/Å
point 10
DAV:  12    -0.212276399235E+03   -0.43970E-06   -0.10182E-06  3472   0.214E-02
   1 F= -.21227640E+03 E0= -.21227640E+03  d E =-.234036E-11  mag=     5.0000
  in kB      12.48672    12.48672    14.75828     0.00046    -0.00000     0.00000
  largest force 159.1 meV/Å
point 11
DAV:   9    -0.212280118966E+03    0.81900E-06   -0.23225E-06  4328   0.203E-02
   1 F= -.21228012E+03 E0= -.21228012E+03  d E =-.107358E-10  mag=     5.0000
  in kB      14.78996    14.78996    14.46231     0.00045     0.00000     0.00000
  largest force 60.0 meV/Å
point 12
DAV:   8    -0.212280625611E+03   -0.25871E-06   -0.79628E-06  5752   0.263E-02
   1 F= -.21228063E+03 E0= -.21228063E+03  d E =-.660503E-70  mag=     5.0000
  in kB      13.15769    13.15769    14.88237     0.00045     0.00000     0.00000
  largest force 50.6 meV/Å
point 13
DAV:   7    -0.212283072213E+03    0.45549E-06   -0.91046E-06  6424   0.329E-02
   1 F= -.21228307E+03 E0= -.21228307E+03  d E =-.109142E-70  mag=     5.0000
  in kB      14.19350    14.19350    14.11531     0.00045     0.00000     0.00000
  largest force 32.8 meV/Å
point 14
DAV:   7    -0.212280167935E+03    0.25927E-06   -0.28378E-06  4416   0.393E-02
   1 F= -.21228017E+03 E0= -.21228017E+03  d E =-.432093E-68  mag=     5.0000
  in kB      15.16953    15.16953    15.21729     0.00045     0.00000     0.00000
  largest force 12.3 meV/Å
```

The last point's cell, positions and forces are:

```
  volume of cell :      278.11
      direct lattice vectors                 reciprocal lattice vectors
     0.000000000  0.000000000  4.912842196    -0.000000000 -0.000000000  0.203548162
     8.084981242 -0.000000000  0.000000000     0.123686125  0.071410218 -0.000000000
    -4.042490621  7.001799145  0.000000000     0.000000000  0.142820435 -0.000000000

 POSITION                                       TOTAL-FORCE (eV/Angst)
 -----------------------------------------------------------------------------------
      2.72831      0.03411      4.24451        -0.002606     -0.004148      0.001733
      5.37576      4.59403      1.81091         0.002017      0.004270     -0.001481
      1.41856      2.35853      1.81091        -0.004706     -0.000389     -0.001481
      2.70787      4.62196      4.24451        -0.002289      0.004331      0.001733
      5.33315      0.04924      1.81091         0.002690     -0.003882     -0.001481
      6.69129      2.34573      4.24451         0.004895     -0.000183      0.001733
      2.79403      1.22323      4.32691         0.001988     -0.000850     -0.003713
     -2.37463      6.36739      4.22997        -0.000208      0.001369      0.004687
     -0.28451      1.76161      4.22997        -0.001082     -0.000864      0.004687
      4.28638      0.62443      1.86107        -0.010947      0.005380      0.001250
      3.70483      3.97048      4.32691        -0.001730     -0.001297     -0.003713
      2.44007      2.97747      1.86107         0.010133      0.006790      0.001250
      6.44409      0.60273      1.74604         0.004077      0.001731      0.000051
      2.65915      5.87460      4.22997         0.001289     -0.000505      0.004687
      4.34095      5.27938      1.74604        -0.003537      0.002665      0.000051
      5.62862      1.80808      4.32691        -0.000258      0.002146     -0.003713
     -1.57492      5.30018      1.80884        -0.005469      0.001596     -0.000077
      0.23986      2.98779      1.80884         0.001353     -0.005534     -0.000077
      1.54573      3.98993      4.20087         0.008335     -0.000688     -0.000605
     -0.18575      6.34548      4.20087        -0.003572      0.007563     -0.000605
      1.33505      5.71563      1.80884         0.004117      0.003939     -0.000077
      1.34243      1.11969      1.74604        -0.000540     -0.004396      0.000051
      5.40102      3.39990      1.86107         0.000814     -0.012170      0.001250
     -1.35998      3.66819      4.20087        -0.004763     -0.006875     -0.000605
      0.00000      0.00000      0.50937         0.000000     -0.000000     -0.004588
      0.00000      4.66787      2.99797         0.000000     -0.000000     -0.000946
 -----------------------------------------------------------------------------------
    total drift:                                0.000893     -0.000517      0.004752
```

The levels, in eV, are:

```
on the mesh  k = 0.2500 0.0000 0.0000  spin 1  highest filled 2.3153  lowest empty 4.7564
on the mesh  k = 0.0000 0.0000 0.0000  spin 2  highest filled 1.4054  lowest empty 4.6776
at an edge   k = 0.4000 0.0000 0.0000  spin 1  highest filled 2.3143  lowest empty 4.7749
at an edge   k = 0.0000 0.0000 0.0000  spin 1  highest filled 2.2893  lowest empty 4.7367
at an edge   k = 0.4000 0.0000 0.0000  spin 2  highest filled 1.4149  lowest empty 4.7934
at an edge   k = 0.0000 0.0000 0.0000  spin 2  highest filled 1.4056  lowest empty 4.6777
```

The gap is 4.6776 − 2.3153 = 2.3623 eV.

At a target of 5.00 GPa the points were:

```
point 1
DAV:  23    -0.211441021510E+03   -0.86065E-07   -0.66125E-07  3392   0.140E-02
   1 F= -.21144102E+03 E0= -.21144102E+03  d E =-.209434E-13  mag=     5.0000
  in kB      28.16510    28.16510    35.28498     0.00028     0.00000     0.00000
  largest force 512.7 meV/Å
point 2
DAV:  13    -0.211636409927E+03    0.10562E-05   -0.26715E-06  3728   0.171E-02
   1 F= -.21163641E+03 E0= -.21163641E+03  d E =-.180806E-12  mag=     5.0000
  in kB      29.52960    29.52960    34.15373     0.00034     0.00000     0.00000
  largest force 709.2 meV/Å
point 3
DAV:  13    -0.211702996988E+03   -0.87875E-08   -0.16805E-06  3992   0.184E-02
   1 F= -.21170300E+03 E0= -.21170300E+03  d E =-.111412E-68  mag=     5.0000
  in kB       8.68667     8.68667    31.82788     0.00050     0.00000     0.00000
  largest force 1218.6 meV/Å
point 4
DAV:  14    -0.211766870203E+03   -0.27897E-06   -0.77714E-07  3472   0.193E-02
   1 F= -.21176687E+03 E0= -.21176687E+03  d E =-.424599E-68  mag=     5.0000
  in kB       9.26547     9.26547    35.24242     0.00058     0.00000     0.00000
  largest force 1202.1 meV/Å
point 5
DAV:  13    -0.211769540115E+03    0.10928E-06   -0.16564E-06  3944   0.218E-02
   1 F= -.21176954E+03 E0= -.21176954E+03  d E =-.319693E-35  mag=     5.0000
  in kB      73.20172    73.20172    42.03764     0.00054    -0.00000     0.00000
  largest force 1104.5 meV/Å
point 6
DAV:  14    -0.211824596311E+03   -0.29299E-06   -0.79243E-07  3416   0.157E-02
   1 F= -.21182460E+03 E0= -.21182460E+03  d E =-.369223E-60  mag=     5.0000
  in kB      60.79018    60.79018    44.94816     0.00051     0.00000     0.00000
  largest force 1481.2 meV/Å
point 7
DAV:  12    -0.211653786048E+03    0.46930E-09   -0.11829E-05  8320   0.818E-02
   1 F= -.21165379E+03 E0= -.21165379E+03  d E =-.171751E-14  mag=     5.0000
  in kB     -27.09442   -27.09442    49.89476     0.00056     0.00000    -0.00000
  largest force 2685.0 meV/Å
point 8
DAV:  13    -0.211937751441E+03   -0.10058E-05   -0.78585E-07  3616   0.229E-02
   1 F= -.21193775E+03 E0= -.21193775E+03  d E =-.361417E-20  mag=     5.0000
  in kB      45.68185    45.68185    41.53650     0.00052     0.00000    -0.00000
  largest force 207.2 meV/Å
point 9
DAV:  10    -0.211922519494E+03   -0.10699E-05   -0.62837E-06  5496   0.373E-02
   1 F= -.21192252E+03 E0= -.21192252E+03  d E =-.769107E-16  mag=     5.0000
  in kB      38.66496    38.66496    44.42607     0.00050    -0.00000     0.00000
  largest force 238.2 meV/Å
point 10
DAV:  12    -0.211868315014E+03   -0.49209E-06   -0.11139E-06  3480   0.231E-02
   1 F= -.21186832E+03 E0= -.21186832E+03  d E =-.491835E-13  mag=     5.0000
  in kB      43.57607    43.57607    47.51930     0.00055    -0.00000     0.00000
  largest force 669.8 meV/Å
point 11
DAV:  12    -0.211928896502E+03    0.57717E-07   -0.22928E-06  3888   0.201E-02
   1 F= -.21192890E+03 E0= -.21192890E+03  d E =-.957849E-12  mag=     5.0000
  in kB      44.87056    44.87056    45.33802     0.00053     0.00000     0.00000
  largest force 65.5 meV/Å
point 12
DAV:   9    -0.211934316694E+03    0.11891E-05   -0.21777E-06  3936   0.209E-02
   1 F= -.21193432E+03 E0= -.21193432E+03  d E =-.112561E-12  mag=     5.0000
  in kB      45.93920    45.93920    44.11900     0.00052     0.00000    -0.00000
  largest force 59.2 meV/Å
point 13
DAV:   8    -0.211936514298E+03    0.37122E-07   -0.57063E-06  5288   0.288E-02
   1 F= -.21193651E+03 E0= -.21193651E+03  d E =-.335121E-12  mag=     5.0000
  in kB      44.38690    44.38690    44.38895     0.00052    -0.00000     0.00000
  largest force 25.7 meV/Å
point 14
DAV:   7    -0.211939570616E+03    0.45087E-06   -0.21275E-06  4384   0.239E-02
   1 F= -.21193957E+03 E0= -.21193957E+03  d E =-.203519E-11  mag=     5.0000
  in kB      44.16400    44.16400    43.90382     0.00052     0.00000     0.00000
  largest force 17.3 meV/Å
```

The last point's cell, positions and forces are:

```
  volume of cell :      262.31
      direct lattice vectors                 reciprocal lattice vectors
     0.000000000  0.000000000  4.772010170     0.000000000 -0.000000000  0.209555295
     7.966937204  0.000000000  0.000000000     0.125518750  0.072468284 -0.000000000
    -3.983468602  6.899570009  0.000000000    -0.000000000  0.144936568  0.000000000

 POSITION                                       TOTAL-FORCE (eV/Angst)
 -----------------------------------------------------------------------------------
      2.69281      0.06118      4.12272         0.004140      0.003156      0.004891
      5.27337      4.50603      1.75972         0.002087      0.000501     -0.005033
      1.42792      2.31386      1.75972        -0.001477      0.001556     -0.005033
      2.69004      4.53694      4.12272         0.000663     -0.005164      0.004891
      5.24912      0.07969      1.75972        -0.000609     -0.002058     -0.005033
      6.56755      2.30145      4.12272        -0.004803      0.002007      0.004891
      2.75070      1.24916      4.21446        -0.001063     -0.005089     -0.011840
     -2.34609      6.28854      4.07243        -0.003484     -0.001272      0.000695
     -0.28952      1.72353      4.07243         0.002844     -0.002381      0.000695
      4.20047      0.64933      1.80671        -0.010522      0.009510      0.009881
      3.68992      3.89282      4.21446        -0.003876      0.003465     -0.011840
      2.44557      2.93719      1.80671         0.013497      0.004357      0.009881
      6.35779      0.63796      1.73357         0.005952      0.000849      0.000043
      2.63561      5.78708      4.07243         0.000640      0.003653      0.000695
      4.23556      5.18703      1.73357        -0.003711      0.004730      0.000043
      5.50979      1.75759      4.21446         0.004939      0.001624     -0.011840
     -1.56475      5.21410      1.71525         0.004206      0.003075      0.002273
      0.25030      2.93741      1.71525        -0.004766      0.002105      0.002273
      1.53242      3.90286      4.10511         0.000412     -0.002785     -0.000621
     -0.16272      6.27526      4.10511         0.002206      0.001749     -0.000621
      1.31445      5.64763      1.71525         0.000560     -0.005180      0.002273
      1.35706      1.07459      1.73357        -0.002241     -0.005579      0.000043
      5.30436      3.31305      1.80671        -0.002975     -0.013867      0.009881
     -1.36970      3.62102      4.10511        -0.002618      0.001035     -0.000621
      0.00000      0.00000      0.50971         0.000000      0.000000      0.002125
      0.00000      4.59971      2.91089         0.000000      0.000000     -0.002995
 -----------------------------------------------------------------------------------
    total drift:                                0.000394     -0.000216      0.002047
```

The levels, in eV, are:

```
on the mesh  k = 0.2500 0.0000 0.0000  spin 1  highest filled 3.0294  lowest empty 5.3465
on the mesh  k = 0.0000 0.0000 0.0000  spin 2  highest filled 1.9948  lowest empty 5.2705
at an edge   k = 0.4000 0.0000 0.0000  spin 1  highest filled 3.0314  lowest empty 5.3691
at an edge   k = 0.0000 0.0000 0.0000  spin 1  highest filled 3.0023  lowest empty 5.3200
at an edge   k = 0.4000 0.0000 0.0000  spin 2  highest filled 2.0001  lowest empty 5.3938
at an edge   k = 0.0000 0.0000 0.0000  spin 2  highest filled 1.9946  lowest empty 5.2703
```

The gap is 5.2703 − 3.0314 = 2.2389 eV.

At a target of 7.00 GPa the points were:

```
point 1
DAV:  22    -0.211807153870E+03    0.39964E-06   -0.62245E-07  3424   0.141E-02
   1 F= -.21180715E+03 E0= -.21180715E+03  d E =-.126475E-62  mag=     5.0000
  in kB      48.89597    48.89597    53.60090     0.00056     0.00000     0.00000
  largest force 204.3 meV/Å
point 2
DAV:  12    -0.211665048918E+03   -0.11016E-05   -0.79795E-06  6720   0.451E-02
   1 F= -.21166505E+03 E0= -.21166505E+03  d E =-.535704E-15  mag=     5.0000
  in kB      47.54427    47.54427    63.88701     0.00060    -0.00000     0.00000
  largest force 566.7 meV/Å
point 3
DAV:  11    -0.211563831005E+03   -0.29655E-06   -0.14603E-06  3912   0.353E-02
   1 F= -.21156383E+03 E0= -.21156383E+03  d E =-.316160E-71  mag=     5.0000
  in kB      73.93059    73.93059    66.49208     0.00061    -0.00000    -0.00000
  largest force 129.3 meV/Å
point 4
DAV:  13    -0.211657708372E+03    0.16766E-06   -0.93206E-07  3408   0.200E-02
   1 F= -.21165771E+03 E0= -.21165771E+03  d E =-.385751E-58  mag=     5.0000
  in kB      65.13418    65.13418    62.97541     0.00060     0.00000     0.00000
  largest force 133.1 meV/Å
point 5
DAV:   9    -0.211659026954E+03    0.30178E-06   -0.48027E-06  5368   0.293E-02
   1 F= -.21165903E+03 E0= -.21165903E+03  d E =-.101511E-45  mag=     5.0000
  in kB      61.54280    61.54280    63.88333     0.00061     0.00000    -0.00000
  largest force 112.1 meV/Å
point 6
DAV:  10    -0.211641772960E+03    0.13788E-06   -0.11384E-06  3328   0.217E-02
   1 F= -.21164177E+03 E0= -.21164177E+03  d E =-.641158E-45  mag=     5.0000
  in kB      64.09080    64.09080    64.42329     0.00060    -0.00000     0.00000
  largest force 18.1 meV/Å
point 7
DAV:   7    -0.211645686942E+03   -0.70638E-06   -0.93526E-06  6848   0.404E-02
   1 F= -.21164569E+03 E0= -.21164569E+03  d E =-.318041E-41  mag=     5.0000
  in kB      64.74112    64.74112    63.85269     0.00061     0.00000     0.00000
  largest force 20.1 meV/Å
point 8
DAV:   7    -0.211644881260E+03   -0.50988E-06   -0.10264E-06  3384   0.181E-02
   1 F= -.21164488E+03 E0= -.21164488E+03  d E =-.682248E-41  mag=     5.0000
  in kB      64.48626    64.48626    64.37661     0.00060     0.00000     0.00000
  largest force 4.7 meV/Å
```

The last point's cell, positions and forces are:

```
  volume of cell :      254.43
      direct lattice vectors                 reciprocal lattice vectors
     0.000000000  0.000000000  4.704832486     0.000000000 -0.000000000  0.212547419
     7.902156532  0.000000000  0.000000000     0.126547734  0.073062368 -0.000000000
    -3.951078266  6.843468301  0.000000000    -0.000000000  0.146124736  0.000000000

 POSITION                                       TOTAL-FORCE (eV/Angst)
 -----------------------------------------------------------------------------------
      2.67384      0.07311      4.06412         0.000409     -0.000244     -0.000447
      5.21949      4.46051      1.73590        -0.000374      0.001085      0.000104
      1.42950      2.28996      1.73590        -0.000753     -0.000866      0.000104
      2.67748      4.49130      4.06412        -0.000416     -0.000232     -0.000447
      5.20424      0.09300      1.73590         0.001126     -0.000219      0.000104
      6.50192      2.27906      4.06412         0.000007      0.000476     -0.000447
      2.72543      1.26075      4.15447        -0.000869      0.000498     -0.000882
     -2.32876      6.24071      3.99789        -0.001916      0.000879      0.000352
     -0.28915      1.70635      3.99789         0.000197     -0.002099      0.000352
      4.15495      0.66011      1.78636        -0.003167      0.000369     -0.000896
      3.68020      3.85280      4.15447         0.000866      0.000504     -0.000882
      2.44528      2.91512      1.78636         0.001903      0.002559     -0.000896
      6.31116      0.65316      1.72285        -0.003469      0.002156      0.002252
      2.61791      5.73988      3.99789         0.001719      0.001220      0.000352
      4.18093      5.13905      1.72285        -0.000133     -0.004082      0.002252
      5.44760      1.72992      4.15447         0.000003     -0.001002     -0.000882
     -1.55743      5.16955      1.67291        -0.000914     -0.000304     -0.001324
      0.25283      2.90992      1.67291         0.000720     -0.000639     -0.001324
      1.52340      3.85545      4.06281         0.000505      0.001264      0.000328
     -0.14954      6.23505      4.06281        -0.001347     -0.000195      0.000328
      1.30459      5.60747      1.67291         0.000194      0.000943     -0.001324
      1.36115      1.05126      1.72285         0.003602      0.001926      0.002252
      5.25301      3.26824      1.78636         0.001264     -0.002927     -0.000896
     -1.37386      3.59644      4.06281         0.000842     -0.001069      0.000328
      0.00000      0.00000      0.50456         0.000000     -0.000000      0.000924
      0.00000      4.56231      2.87211        -0.000000     -0.000000      0.000613
 -----------------------------------------------------------------------------------
    total drift:                                0.000415     -0.000234     -0.002161
```

The levels, in eV, are:

```
on the mesh  k = 0.2500 0.0000 0.0000  spin 1  highest filled 3.4255  lowest empty 5.6705
on the mesh  k = 0.0000 0.0000 0.0000  spin 2  highest filled 2.3174  lowest empty 5.5977
at an edge   k = 0.4000 0.0000 0.0000  spin 1  highest filled 3.4294  lowest empty 5.6922
at an edge   k = 0.0000 0.0000 0.0000  spin 1  highest filled 3.3979  lowest empty 5.6433
at an edge   k = 0.4000 0.0000 0.0000  spin 2  highest filled 2.3202  lowest empty 5.7205
at an edge   k = 0.0000 0.0000 0.0000  spin 2  highest filled 2.3175  lowest empty 5.5978
```

The gap is 5.5977 − 3.4294 = 2.1683 eV.

At a target of 15.00 GPa the points were:

```
point 1
DAV:  20    -0.210633049956E+03    0.98262E-06   -0.49217E-06  4936   0.318E-02
   1 F= -.21063305E+03 E0= -.21063305E+03  d E =-.101931E-51  mag=     5.0000
  in kB     116.22504   116.22504   126.65747     0.00080     0.00000    -0.00000
  largest force 175.2 meV/Å
point 2
DAV:  12    -0.210157612569E+03    0.38029E-06   -0.92904E-06  7008   0.344E-02
   1 F= -.21015761E+03 E0= -.21015761E+03  d E =-.305212E-24  mag=     5.0000
  in kB     135.14635   135.14635   149.87399     0.00097     0.00000     0.00000
  largest force 448.7 meV/Å
point 3
DAV:  11    -0.210103998156E+03   -0.12659E-05   -0.92625E-07  4040   0.482E-02
   1 F= -.21010400E+03 E0= -.21010400E+03  d E =-.410515E-30  mag=     5.0000
  in kB     156.35989   156.35989   147.98364     0.00096     0.00000     0.00000
  largest force 171.8 meV/Å
point 4
DAV:  11    -0.210288867215E+03    0.35137E-06   -0.10065E-06  3568   0.356E-02
   1 F= -.21028887E+03 E0= -.21028887E+03  d E =-.184347E-30  mag=     5.0000
  in kB     142.91210   142.91210   140.81072     0.00093     0.00000     0.00000
  largest force 84.0 meV/Å
point 5
DAV:   8    -0.210251489668E+03   -0.10951E-06   -0.11618E-05  7744   0.360E-02
   1 F= -.21025149E+03 E0= -.21025149E+03  d E =-.858081E-27  mag=     5.0000
  in kB     143.02726   143.02726   143.81787     0.00094     0.00000    -0.00000
  largest force 11.8 meV/Å
point 6
DAV:   8    -0.210237171296E+03   -0.56829E-06   -0.40918E-06  4384   0.239E-02
   1 F= -.21023717E+03 E0= -.21023717E+03  d E =-.411424E-28  mag=     5.0000
  in kB     144.00189   144.00189   143.62286     0.00094    -0.00000     0.00000
  largest force 6.9 meV/Å
```

The last point's cell, positions and forces are:

```
  volume of cell :      233.37
      direct lattice vectors                 reciprocal lattice vectors
     0.000000000  0.000000000  4.535223074    -0.000000000 -0.000000000  0.220496320
     7.708248995 -0.000000029  0.000000000     0.129731149  0.074900313 -0.000000000
    -3.854124473  6.675539463  0.000000000     0.000000001  0.149800628 -0.000000000

 POSITION                                       TOTAL-FORCE (eV/Angst)
 -----------------------------------------------------------------------------------
      2.61269      0.10002      3.91810        -0.000936     -0.001965      0.000511
      5.06614      4.33385      1.67392         0.000119      0.001142     -0.000398
      1.42196      2.22049      1.67392        -0.001049     -0.000468     -0.000398
      2.63440      4.36287      3.91810        -0.001233      0.001793      0.000511
      5.07427      0.12121      1.67392         0.000930     -0.000674     -0.000398
      6.31528      2.21265      3.91810         0.002170      0.000171      0.000511
      2.64493      1.28572      4.01278         0.002208      0.002006      0.001749
     -2.27975      6.08865      3.81005        -0.002763     -0.001542      0.000267
     -0.27892      1.65689      3.81005         0.002717     -0.001622      0.000267
      4.02052      0.67508      1.72895         0.000358      0.002272     -0.000295
      3.64512      3.74211      4.01278         0.000633     -0.002915      0.001749
      2.42850      2.85613      1.72895         0.001789     -0.001447     -0.000295
      6.17196      0.69009      1.69712         0.001267     -0.003134      0.002270
      2.55867      5.60554      3.81005         0.000046      0.003164      0.000267
      4.02464      5.00003      1.69712         0.002080      0.002664      0.002270
      5.27232      1.64771      4.01278        -0.002841      0.000909      0.001749
     -1.53258      5.05002      1.56501         0.001483     -0.001724     -0.002362
      0.24697      2.82328      1.56501         0.000751      0.002146     -0.002362
      1.49345      3.72204      3.95259        -0.002029      0.001896     -0.003567
     -0.11598      6.10789      3.95259        -0.000628     -0.002705     -0.003567
      1.28561      5.47778      1.56501        -0.002234     -0.000423     -0.002362
      1.36578      0.98542      1.69712        -0.003348      0.000469      0.002270
      5.11335      3.14433      1.72895        -0.002147     -0.000826     -0.000295
     -1.37747      3.52115      3.95259         0.002657      0.000809     -0.003567
      0.00000      0.00000      0.49361         0.000000     -0.000000      0.006930
      0.00000      4.45036      2.76892         0.000000     -0.000000     -0.001453
 -----------------------------------------------------------------------------------
    total drift:                                0.000325     -0.000197      0.006681
```

The levels, in eV, are:

```
on the mesh  k = 0.5000 0.0000 0.0000  spin 1  highest filled 4.6216  lowest empty 6.6740
on the mesh  k = 0.0000 0.0000 0.0000  spin 2  highest filled 3.2944  lowest empty 6.6148
at an edge   k = 0.4000 0.0000 0.0000  spin 1  highest filled 4.6245  lowest empty 6.6743
at an edge   k = 0.0000 0.0000 0.0000  spin 1  highest filled 4.5893  lowest empty 6.6438
at an edge   k = 0.4000 0.0000 0.0000  spin 2  highest filled 3.2886  lowest empty 6.7151
at an edge   k = 0.0000 0.0000 0.0000  spin 2  highest filled 3.2944  lowest empty 6.6148
```

The gap is 6.6148 − 4.6245 = 1.9903 eV.

Together, the points are:

| pressure (GPa) | volume (Å³/atom) | energy (meV/atom) | a, b, c (Å) | space group | gap (eV) | cell's moment (μB) | largest atom's moment (μB) | Mn–O (Å) | N–O (Å) | Sn–O (Å) |
| --- | --- | --- | --- | --- | --- | --- | --- | --- | --- | --- |
| 0.000 | 11.378 | 0.00 | 8.1984, 8.1984, 5.0823 | P3 | 2.496 | 5.00 | 4.28 | 2.1633 | 1.2589 | 2.0803 |
| 2.071 | 10.697 | 4.05 | 8.0850, 8.0850, 4.9128 | P3 | 2.362 | 5.00 | 4.25 | 2.1437 | 1.2576 | 2.0724 |
| 4.994 | 10.089 | 17.15 | 7.9669, 7.9669, 4.7720 | P3 | 2.239 | 5.00 | 4.21 | 2.1226 | 1.2557 | 2.0634 |
| 7.050 | 9.786 | 28.49 | 7.9022, 7.9022, 4.7048 | P3 | 2.168 | 5.00 | 4.19 | 2.1101 | 1.2546 | 2.0580 |
| 15.048 | 8.976 | 82.63 | 7.7082, 7.7082, 4.5352 | P3 | 1.990 | 5.00 | 4.13 | 2.0728 | 1.2503 | 2.0396 |

By 15.05 GPa the crystal's lengths have changed by -7.60% on average, and its mean bond lengths by -4.18% for Mn–O, -0.68% for N–O and -1.96% for Sn–O. The columns of bonds follow the same pairs of atoms at every pressure, those that at rest are within 1.2 times an atom's nearest distance and under 1 Å longer than the sum of the covalent radii, or else under 1.1 times that sum, counting only a cation's distances to anions. No kind of bond shortens nearly as much as the cell, so the volume is lost largely by bending or from the spaces between the polyhedra.

The Birch–Murnaghan equation of third order is P = (3K/2)(x⁷ − x⁵)[1 + (3/4)(K′ − 4)(x² − 1)], with x = (V₀/V)^(1/3). With V₀ held at 11.378 Å³/atom, a fit to 5 points gives K = 26.4 ± 0.2 GPa and K′ = 7.83 ± 0.09, where the error bars are the standard errors of the fit. It returns the pressures 0.000 2.071 5.015 7.029 15.051 GPa, and misses none by more than 0.021. The same equation fitted to the energies, with V₀ free, gives V₀ = 11.381 Å³/atom, K = 26.3 GPa and K′ = 7.91. A single crystal under pressure has the same stress everywhere, so K should equal Reuss's bound from the elastic tensor, which is 26.4 GPa.

The parabola through the three points nearest to zero pressure gives the gap a slope of -74.0 ± 15.9 meV/GPa. Against the logarithm of the volume the slope, which is the gap's deformation potential, is +2.20 ± 0.08 eV. The error bar is the largest change as further points join the fit.

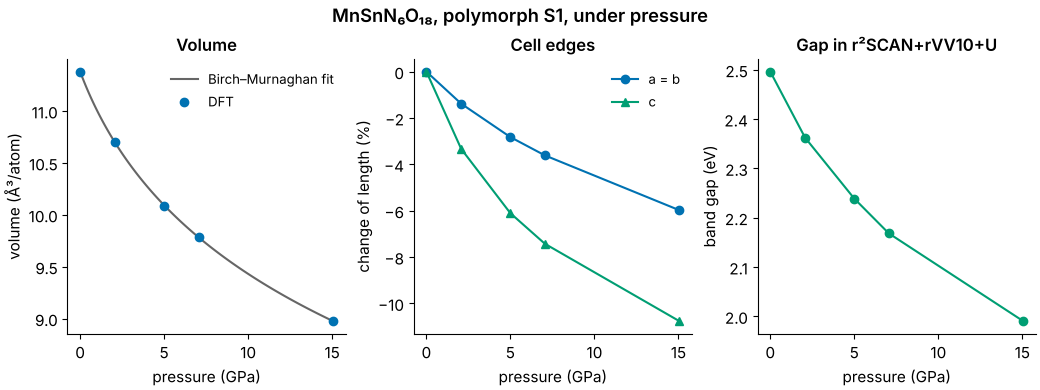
The volume of polymorph S1 against pressure (left), and the change in its cell's edges (middle) and its gap in DFT (right). That is the conventional P3 cell of these runs, whose a, b and c at rest are 8.20, 8.20 and 5.08 Å. At 15.05 GPa the volume is 21.1% smaller than at rest.

### As a strained film

The (0 1 0) planes are the lattice's most widely spaced, with the normal (0.00, 1.00, 0.00), and are the one orientation tried for a film. That plane is stretched or squeezed equally in all directions, as a substrate would hold it, with a positive misfit for a stretch, while the atoms, the thickness and the tilt of the cell's third axis relax. The cell is bulk crystal, with no surface or interface.

At a misfit of -3.0% the points were:

```
point 1
DAV:  21    -0.211830617521E+03   -0.98626E-07   -0.75979E-07  6206   0.281E-02
   1 F= -.21183062E+03 E0= -.21183062E+03  d E =-.111701E-19  mag=     5.0000
  in kB     173.36807    52.75078    30.38272     0.02328    -2.24021     1.37039
  largest force 2725.0 meV/Å
point 2
DAV:  15    -0.212230203797E+03    0.78578E-06   -0.50230E-07  5630   0.175E-02
   1 F= -.21223020E+03 E0= -.21223020E+03  d E =-.417685E-16  mag=     5.0000
  in kB      28.93692    -1.71391     8.04244    -1.20863     0.26871     1.06644
  largest force 433.2 meV/Å
point 3
DAV:  15    -0.212219600934E+03   -0.25232E-06   -0.76050E-07  5578   0.165E-02
   1 F= -.21221960E+03 E0= -.21221960E+03  d E =-.115516E-63  mag=     5.0000
  in kB       9.71088   -11.00317    12.42852     2.09952     0.28880    -3.33597
  largest force 467.2 meV/Å
point 4
DAV:  13    -0.212263954137E+03    0.71625E-06   -0.24543E-06  6456   0.249E-02
   1 F= -.21226395E+03 E0= -.21226395E+03  d E =-.987629E-65  mag=     5.0000
  in kB      23.88361    -0.92439     9.69537     1.56621     0.23226     0.52759
  largest force 133.7 meV/Å
point 5
DAV:  11    -0.212267433261E+03   -0.50441E-06   -0.31374E-06  7332   0.220E-02
   1 F= -.21226743E+03 E0= -.21226743E+03  d E =-.181099E-55  mag=     5.0000
  in kB      18.54037    -2.24652    10.51618     0.71657     0.71531    -0.51140
  largest force 168.8 meV/Å
point 6
DAV:  11    -0.212255307334E+03    0.71942E-06   -0.49640E-06  8654   0.277E-02
   1 F= -.21225531E+03 E0= -.21225531E+03  d E =-.173387E-39  mag=     5.0000
  in kB      18.54689    -8.47396    10.66178    -0.54794    -1.80285    -1.86998
  largest force 209.1 meV/Å
point 7
DAV:  10    -0.212275064083E+03   -0.80302E-06   -0.11604E-05 11518   0.446E-02
   1 F= -.21227506E+03 E0= -.21227506E+03  d E =-.339778E-50  mag=     5.0000
  in kB      22.13433    -4.70404    10.57908    -0.07324     0.50283    -0.40297
  largest force 43.4 meV/Å
point 8
DAV:  11    -0.212275441037E+03   -0.10174E-06   -0.12968E-06  6012   0.172E-02
   1 F= -.21227544E+03 E0= -.21227544E+03  d E =-.463957E-43  mag=     5.0000
  in kB      22.44647    -5.53553    10.18440    -0.02411    -0.22013    -0.68207
  largest force 65.2 meV/Å
point 9
DAV:  10    -0.212274215932E+03   -0.32445E-06   -0.85306E-07  6578   0.190E-02
   1 F= -.21227422E+03 E0= -.21227422E+03  d E =-.238490E-43  mag=     5.0000
  in kB      20.16493    -6.14758    10.48018     0.02859    -0.69166    -0.42988
  largest force 64.2 meV/Å
point 10
DAV:  10    -0.212276760700E+03    0.73557E-06   -0.65313E-07  6558   0.202E-02
   1 F= -.21227676E+03 E0= -.21227676E+03  d E =-.183041E-42  mag=     5.0000
  in kB      20.72475    -5.22222    10.57334    -0.11181     0.17347    -0.39547
  largest force 20.7 meV/Å
point 11
DAV:   9    -0.212276048125E+03   -0.43934E-07   -0.33116E-06  7756   0.218E-02
   1 F= -.21227605E+03 E0= -.21227605E+03  d E =-.192426E-45  mag=     5.0000
  in kB      21.60995    -5.25499    10.00127     0.36363    -0.18666    -0.57655
  largest force 35.9 meV/Å
point 12
DAV:   9    -0.212276978969E+03   -0.32333E-06   -0.18127E-06  6826   0.191E-02
   1 F= -.21227698E+03 E0= -.21227698E+03  d E =-.118389E-42  mag=     5.0000
  in kB      21.18233    -5.23853    10.52976    -0.01530     0.04683    -0.44236
  largest force 6.0 meV/Å
```

The last point's cell, positions and forces are:

```
  volume of cell :      283.18
      direct lattice vectors                 reciprocal lattice vectors
     0.000000000  0.010278679  4.929864000     0.000000056 -0.000415728  0.202846219
     7.952478500  0.001080568  0.000000000     0.125737557  0.069206144 -0.000144294
    -3.975274458  7.222529775  0.014803478    -0.000018812  0.138445880 -0.000288657

 POSITION                                       TOTAL-FORCE (eV/Angst)
 -----------------------------------------------------------------------------------
     -1.27555      7.21629      4.26445         0.000957     -0.000598      0.000166
      5.25684      4.77546      1.81747         0.000781      0.001064     -0.000192
      1.38010      2.44975      1.83161        -0.002182      0.002496      0.002371
      2.70610      4.80201      4.26689        -0.001875      0.000529      0.001288
      5.22175      0.00715      1.81544        -0.001963     -0.000576     -0.003913
      6.59499      2.45363      4.27868         0.000772      0.000462      0.000567
      2.77983      1.18247      4.33702         0.000158      0.001575      0.001701
     -2.34856      6.56393      4.25111        -0.000613     -0.000114      0.001729
     -0.24987      1.86562      4.28114        -0.001293     -0.000513     -0.000977
      4.16576      0.56589      1.86029         0.002451      0.001189      0.001848
      3.70558      4.15415      4.33902         0.000611     -0.000430      0.000463
      2.41261      3.05153      1.88262         0.002333     -0.000515     -0.001891
      6.32155      0.58550      1.75138        -0.000679      0.000522      0.001319
      2.64394      6.05273      4.25937         0.001666     -0.001444     -0.000148
      4.23739      5.47878      1.72971        -0.001907      0.001815      0.000441
      5.53149      1.91558      4.35334        -0.000717     -0.000150      0.001515
     -1.55028      5.46531      1.82672         0.000513      0.001427     -0.000827
      0.21411      3.10276      1.84524         0.000404      0.001079     -0.000959
      1.54898      4.15517      4.22550        -0.000262      0.000527      0.000258
     -0.16334      6.50715      4.21445        -0.000447     -0.001724     -0.001804
      1.31815      5.89552      1.83200         0.000226     -0.000578     -0.000935
      1.28217      1.21251      1.75656        -0.000091     -0.002487     -0.000620
      5.26656      3.58132      1.88003         0.001042     -0.002666     -0.002709
     -1.32559      3.77776      4.23101         0.000844      0.000602     -0.001313
     -0.00005      0.03490      0.49705        -0.000878     -0.001730      0.005666
      0.00489      4.80633      3.01808         0.000148      0.000238     -0.003044
 -----------------------------------------------------------------------------------
    total drift:                               -0.000561      0.000218      0.002511
```

The levels, in eV, are:

```
on the mesh  k = 0.5000 0.0000 0.0000  spin 1  highest filled 2.1160  lowest empty 4.6087
on the mesh  k = 0.0000 0.0000 0.0000  spin 2  highest filled 1.2396  lowest empty 4.5053
at an edge   k = 0.4000 0.0000 0.0000  spin 1  highest filled 2.1151  lowest empty 4.6043
at an edge   k = 0.0000 0.0000 0.0000  spin 1  highest filled 2.0932  lowest empty 4.5701
at an edge   k = 0.4000 0.0000 0.0000  spin 2  highest filled 1.2425  lowest empty 4.6197
at an edge   k = 0.0000 0.0000 0.0000  spin 2  highest filled 1.2396  lowest empty 4.5053
```

The gap is 4.5053 − 2.1160 = 2.3893 eV.

At a misfit of -1.5% the points were:

```
point 1
DAV:  20    -0.212252078724E+03   -0.12064E-05   -0.62064E-06  8702   0.319E-02
   1 F= -.21225208E+03 E0= -.21225208E+03  d E =-.453207E-40  mag=     4.9998
  in kB      77.35845    21.75739    11.15757     0.01039    -0.97047     0.62624
  largest force 1282.1 meV/Å
point 2
DAV:  12    -0.212345130679E+03    0.69790E-06   -0.34273E-06  7574   0.275E-02
   1 F= -.21234513E+03 E0= -.21234513E+03  d E =-.832025E-57  mag=     5.0000
  in kB       8.11181    -3.92017     0.96416    -0.24828     0.01213     0.26733
  largest force 163.5 meV/Å
point 3
DAV:  13    -0.212335977221E+03    0.35107E-06   -0.27939E-06  6860   0.212E-02
   1 F= -.21233598E+03 E0= -.21233598E+03  d E =-.920665E-26  mag=     5.0000
  in kB      -5.09837   -11.91783     1.11252     1.05194    -0.12246    -0.66966
  largest force 326.9 meV/Å
point 4
DAV:  12    -0.212358050439E+03   -0.41685E-06   -0.15292E-06  6888   0.235E-02
   1 F= -.21235805E+03 E0= -.21235805E+03  d E =-.262775E-35  mag=     5.0000
  in kB       8.08254    -3.33739     1.72710     0.14136     0.11590    -0.20323
  largest force 134.3 meV/Å
point 5
DAV:  11    -0.212359535440E+03   -0.71248E-06   -0.87962E-07  5710   0.150E-02
   1 F= -.21235954E+03 E0= -.21235954E+03  d E =-.117687E-31  mag=     5.0000
  in kB       6.49600    -5.14460     1.57856    -0.23579     0.01728    -0.15055
  largest force 34.2 meV/Å
point 6
DAV:  10    -0.212359473683E+03    0.96456E-06   -0.73574E-07  6246   0.207E-02
   1 F= -.21235947E+03 E0= -.21235947E+03  d E =-.544465E-27  mag=     5.0000
  in kB       6.04589    -5.54054     1.81220    -0.04472    -0.16664    -0.36600
  largest force 28.9 meV/Å
point 7
DAV:   9    -0.212359491923E+03   -0.30316E-06   -0.34170E-06  7690   0.191E-02
   1 F= -.21235949E+03 E0= -.21235949E+03  d E =-.930652E-30  mag=     5.0000
  in kB       6.72502    -5.45997     1.89392     0.00728     0.13815    -0.23717
  largest force 26.7 meV/Å
point 8
DAV:  10    -0.212359945855E+03    0.34028E-06   -0.92541E-07  6222   0.160E-02
   1 F= -.21235995E+03 E0= -.21235995E+03  d E =-.104365E-27  mag=     5.0000
  in kB       7.00292    -4.95926     1.78237     0.04370    -0.00614    -0.25402
  largest force 33.8 meV/Å
point 9
DAV:   9    -0.212359881552E+03    0.31259E-06   -0.31644E-06  7356   0.229E-02
   1 F= -.21235988E+03 E0= -.21235988E+03  d E =-.549911E-28  mag=     5.0000
  in kB       6.71015    -5.03370     1.59319    -0.01161    -0.06979    -0.23719
  largest force 26.1 meV/Å
point 10
DAV:   7    -0.212360114213E+03   -0.48090E-07   -0.11950E-05 12458   0.365E-02
   1 F= -.21236011E+03 E0= -.21236011E+03  d E =-.310895E-27  mag=     5.0000
  in kB       6.52485    -5.40921     1.83461    -0.01620    -0.00219    -0.28267
  largest force 13.6 meV/Å
```

The last point's cell, positions and forces are:

```
  volume of cell :      289.32
      direct lattice vectors                 reciprocal lattice vectors
     0.000000000  0.004875456  5.006099000     0.000000012 -0.000193004  0.199756525
     8.075454900  0.000495525 -0.000000000     0.123827747  0.069857185 -0.000068034
    -4.037291828  7.156446739  0.006914761    -0.000008574  0.139729444 -0.000136083

 POSITION                                       TOTAL-FORCE (eV/Angst)
 -----------------------------------------------------------------------------------
     -1.30550      7.15505      4.32887        -0.001017      0.002583     -0.002023
      5.36772      4.72805      1.84553        -0.002112     -0.000879      0.001915
      1.38961      2.42474      1.85057        -0.001810      0.000602     -0.007994
      2.71451      4.75105      4.32859         0.006037      0.003848      0.008717
      5.31943      0.00799      1.84247        -0.006296      0.001744      0.004767
      6.70437      2.41983      4.33528        -0.001873      0.003337      0.000835
      2.80832      1.18822      4.39975        -0.002009     -0.005323      0.001033
     -2.37379      6.49592      4.33750         0.004356      0.002884      0.001208
     -0.26335      1.83139      4.34949         0.000340      0.002447      0.001198
      4.26823      0.57647      1.89551         0.012469     -0.005356     -0.000583
      3.71252      4.10052      4.40906        -0.005549     -0.002725     -0.002402
      2.41641      3.03684      1.89868         0.003180     -0.002671     -0.001598
      6.42457      0.57191      1.75385        -0.007742     -0.003653     -0.001049
      2.65946      6.00368      4.33414        -0.000360     -0.003962     -0.000150
      4.34148      5.42152      1.74484         0.004283      0.004746      0.005406
      5.63899      1.88510      4.40898         0.002520     -0.004799      0.003811
     -1.56833      5.42822      1.87745         0.000100     -0.001713     -0.001834
      0.21515      3.06360      1.88542        -0.002344      0.000472     -0.003741
      1.55534      4.11045      4.26655         0.002128      0.002335     -0.003904
     -0.18528      6.45341      4.26688        -0.001338      0.000093     -0.002516
      1.33959      5.82834      1.87267        -0.000693      0.007731      0.000985
      1.30326      1.18772      1.75798        -0.001388     -0.002134      0.002566
      5.38545      3.53328      1.90289        -0.003433     -0.000179     -0.001796
     -1.33643      3.74373      4.27427        -0.000465      0.000363     -0.001659
     -0.00046      0.01694      0.50154         0.003391      0.000855      0.000512
      0.00241      4.76658      3.05987        -0.000377     -0.000645     -0.001705
 -----------------------------------------------------------------------------------
    total drift:                                0.004119      0.002005      0.001296
```

The levels, in eV, are:

```
on the mesh  k = 0.5000 0.0000 0.0000  spin 1  highest filled 1.8626  lowest empty 4.4040
on the mesh  k = 0.0000 0.0000 0.0000  spin 2  highest filled 1.0325  lowest empty 4.3083
at an edge   k = 0.4000 0.0000 0.0000  spin 1  highest filled 1.8637  lowest empty 4.4005
at an edge   k = 0.0000 0.0000 0.0000  spin 1  highest filled 1.8463  lowest empty 4.3737
at an edge   k = 0.4000 0.0000 0.0000  spin 2  highest filled 1.0406  lowest empty 4.4141
at an edge   k = 0.0000 0.0000 0.0000  spin 2  highest filled 1.0325  lowest empty 4.3083
```

The gap is 4.3083 − 1.8637 = 2.4446 eV.

At a misfit of +1.5% the points were:

```
point 1
DAV:  23    -0.212264266246E+03   -0.49745E-06   -0.53994E-07  5614   0.152E-02
   1 F= -.21226427E+03 E0= -.21226427E+03  d E =-.111878E-25  mag=     5.0000
  in kB     -75.65143   -28.39063   -18.87559     0.01075     0.72770    -0.52537
  largest force 1134.2 meV/Å
point 2
DAV:  12    -0.212362415028E+03   -0.95043E-06   -0.14890E-06  6182   0.210E-02
   1 F= -.21236242E+03 E0= -.21236242E+03  d E =-.977515E-16  mag=     5.0000
  in kB     -15.48258    -6.61301   -10.40377     0.10280    -0.13153     0.17759
  largest force 85.6 meV/Å
point 3
DAV:   9    -0.212363288494E+03    0.62797E-06   -0.58563E-06  9562   0.361E-02
   1 F= -.21236329E+03 E0= -.21236329E+03  d E =-.346177E-16  mag=     5.0000
  in kB     -13.93260    -4.45788   -10.61365     0.01167    -0.08772     0.32621
  largest force 25.6 meV/Å
point 4
DAV:   9    -0.212363276435E+03   -0.26007E-06   -0.12130E-06  5492   0.201E-02
   1 F= -.21236328E+03 E0= -.21236328E+03  d E =-.368299E-15  mag=     5.0000
  in kB     -14.44771    -4.74909   -10.66872     0.01762     0.01261     0.27941
  largest force 13.2 meV/Å
point 5
DAV:   8    -0.212363315132E+03   -0.11482E-05   -0.12034E-06  6080   0.213E-02
   1 F= -.21236332E+03 E0= -.21236332E+03  d E =-.930041E-14  mag=     5.0000
  in kB     -14.79228    -5.25037   -10.64925     0.02860    -0.05618     0.31340
  largest force 10.7 meV/Å
point 6
DAV:   8    -0.212363356190E+03    0.64063E-07   -0.85206E-07  5992   0.169E-02
   1 F= -.21236336E+03 E0= -.21236336E+03  d E =-.619252E-12  mag=     5.0000
  in kB     -15.04928    -5.56506   -10.68550    -0.01167    -0.05204     0.27328
  largest force 17.1 meV/Å
point 7
DAV:   7    -0.212363438273E+03   -0.12447E-05   -0.14211E-06  6432   0.204E-02
   1 F= -.21236344E+03 E0= -.21236344E+03  d E =-.127980E-10  mag=     5.0000
  in kB     -14.52169    -5.03276   -10.67691    -0.02754     0.02221     0.29941
  largest force 3.8 meV/Å
```

The last point's cell, positions and forces are:

```
  volume of cell :      302.66
      direct lattice vectors                 reciprocal lattice vectors
     0.000000000 -0.004766228  5.158569000    -0.000000015  0.000180365  0.193852376
     8.321407900  0.000714238 -0.000000000     0.120165886  0.070905485  0.000065513
    -4.160094493  7.050256755 -0.006560047    -0.000012174  0.141831745  0.000131045

 POSITION                                       TOTAL-FORCE (eV/Angst)
 -----------------------------------------------------------------------------------
      2.78370      0.00080      4.45759         0.002144      0.001282      0.001623
     -2.71816      4.65785      1.89501        -0.001071     -0.000178      0.002203
      1.39913      2.38288      1.89355        -0.000454     -0.002018      0.001412
      2.72232      4.67581      4.45827         0.000546     -0.000552      0.000239
      5.52281      0.00560      1.90303        -0.000673      0.000035      0.000299
     -1.38732      2.36428      4.45190        -0.001668      0.000109     -0.000603
      2.84268      1.19204      4.52431        -0.000258      0.002094      0.001471
     -2.43014      6.37229      4.49875        -0.002891     -0.000268     -0.000683
     -0.27728      1.77947      4.49252         0.002882      0.000766     -0.002053
      4.48250      0.59521      1.95537        -0.000272      0.000788     -0.000425
      3.71748      4.01798      4.52933         0.001034     -0.002046     -0.000426
      2.42019      3.00428      1.95364         0.001869     -0.000121      0.001052
      6.63872      0.53686      1.76968         0.000799      0.000222     -0.000010
      2.68042      5.92990      4.50651        -0.000422      0.003672      0.000812
      4.56759      5.33486      1.76500         0.000512     -0.000768      0.000805
      5.86795      1.83107      4.52886        -0.000150      0.001512     -0.001820
     -1.58977      5.37405      1.96845         0.000888      0.001228     -0.000297
      0.21506      3.00334      1.96659        -0.002078      0.001876      0.000306
      1.55819      4.04944      4.36499        -0.002330     -0.001487     -0.000572
     -0.23749      6.37393      4.36176         0.002032     -0.001196      0.000027
      1.39166      5.71920      1.97562         0.000356     -0.001882     -0.001711
      1.32529      1.14956      1.75562        -0.001045     -0.001364     -0.001125
      5.63498      3.46327      1.94942        -0.000571     -0.001069     -0.003182
     -1.35349      3.68550      4.35704         0.000325     -0.000041      0.001177
      4.16041      7.03272      0.49449        -0.000071      0.000912      0.000516
     -0.00126      4.70597      3.14536         0.000569     -0.001507      0.000966
 -----------------------------------------------------------------------------------
    total drift:                                0.001219      0.002134     -0.002440
```

The levels, in eV, are:

```
on the mesh  k = 0.2500 0.0000 0.0000  spin 1  highest filled 1.3764  lowest empty 3.9900
on the mesh  k = 0.0000 0.0000 0.0000  spin 2  highest filled 0.6272  lowest empty 3.9160
at an edge   k = 0.4000 0.0000 0.0000  spin 1  highest filled 1.3765  lowest empty 3.9945
at an edge   k = 0.0000 0.0000 0.0000  spin 1  highest filled 1.3627  lowest empty 3.9852
at an edge   k = 0.4000 0.0000 0.0000  spin 2  highest filled 0.6388  lowest empty 4.0024
at an edge   k = 0.0000 0.0000 0.0000  spin 2  highest filled 0.6272  lowest empty 3.9159
```

The gap is 3.9159 − 1.3765 = 2.5394 eV.

At a misfit of +3.0% the points were:

```
point 1
DAV:  23    -0.211921029197E+03   -0.95821E-06   -0.79105E-07  5552   0.135E-02
   1 F= -.21192103E+03 E0= -.21192103E+03  d E =-.215595E-13  mag=     5.0000
  in kB    -135.66108   -48.55430   -30.31098     0.03858     1.26511    -0.97058
  largest force 2137.5 meV/Å
point 2
DAV:  14    -0.212300188399E+03    0.53536E-06   -0.92679E-07  5988   0.198E-02
   1 F= -.21230019E+03 E0= -.21230019E+03  d E =-.132678E-17  mag=     5.0000
  in kB     -16.66916    -5.88368   -13.74018     0.36667    -0.64366     0.41640
  largest force 145.7 meV/Å
point 3
DAV:  11    -0.212304230318E+03   -0.16062E-07   -0.20567E-06  6524   0.241E-02
   1 F= -.21230423E+03 E0= -.21230423E+03  d E =-.459854E-12  mag=     5.0000
  in kB     -21.90549    -4.91925   -15.12554    -0.20526     0.30814     0.72625
  largest force 54.4 meV/Å
point 4
DAV:  10    -0.212304194467E+03   -0.43260E-06   -0.11259E-06  6470   0.245E-02
   1 F= -.21230419E+03 E0= -.21230419E+03  d E =-.430076E-74  mag=     5.0000
  in kB     -22.63104    -4.48908   -15.03220     0.14917    -0.18842     0.49566
  largest force 50.9 meV/Å
point 5
DAV:   8    -0.212304566427E+03   -0.34267E-06   -0.24555E-06  7344   0.220E-02
   1 F= -.21230457E+03 E0= -.21230457E+03  d E =-.131476E-71  mag=     5.0000
  in kB     -21.89942    -4.83195   -14.82797     0.04038    -0.04726     0.51443
  largest force 20.0 meV/Å
point 6
DAV:   8    -0.212304442208E+03   -0.10112E-05   -0.22112E-06  7156   0.232E-02
   1 F= -.21230444E+03 E0= -.21230444E+03  d E =-.237762E-70  mag=     5.0000
  in kB     -21.72666    -4.93220   -14.89310    -0.01240     0.07066     0.49450
  largest force 13.5 meV/Å
point 7
DAV:   8    -0.212304545067E+03   -0.49655E-06   -0.93104E-07  5922   0.175E-02
   1 F= -.21230455E+03 E0= -.21230455E+03  d E =-.157469E-68  mag=     5.0000
  in kB     -21.84494    -4.95470   -14.90514     0.01111     0.03307     0.55477
  largest force 4.1 meV/Å
```

The last point's cell, positions and forces are:

```
  volume of cell :      309.66
      direct lattice vectors                 reciprocal lattice vectors
    -0.000000000 -0.007085863  5.234804000    -0.000000115  0.000262084  0.191029474
     8.444384300  0.003697938 -0.000000000     0.118390662  0.071324184  0.000096545
    -4.219082968  7.003248032 -0.009610671    -0.000062514  0.142753491  0.000193232

 POSITION                                       TOTAL-FORCE (eV/Angst)
 -----------------------------------------------------------------------------------
      2.80389      0.00378      4.52293         0.000852     -0.001869      0.002146
     -2.71284      4.62869      1.91474         0.000336      0.001372      0.000205
      1.39951      2.36228      1.92222        -0.002434      0.001122      0.002876
      2.72240      4.65016      4.53091        -0.000129     -0.000103     -0.001557
      5.62757      0.00604      1.93327         0.000702      0.000453     -0.001630
     -1.39018      2.34194      4.51044         0.000604     -0.000607     -0.001938
      2.85092      1.19545      4.59280        -0.000449      0.001773      0.002593
     -2.46029      6.31656      4.57439        -0.001755     -0.001045      0.003584
     -0.27959      1.75850      4.56645         0.000497     -0.000439     -0.001355
      4.59308      0.60681      1.97860        -0.000242      0.000751     -0.002051
      3.71591      3.98848      4.59736         0.001421     -0.000718      0.000264
      2.42094      2.98217      1.99485         0.001255      0.001526      0.003436
      6.74931      0.51933      1.78253         0.000590      0.000587     -0.003015
      2.68742      5.90423      4.60083        -0.000059      0.001735     -0.001515
      4.68924      5.29559      1.77022         0.001289     -0.000442     -0.000321
      5.98743      1.81251      4.58834        -0.001606     -0.000645     -0.002364
     -1.59376      5.35713      2.01163        -0.000908     -0.000586     -0.000321
      0.21444      2.97928      2.01158         0.000832     -0.000014      0.001731
      1.55616      4.03117      4.42247        -0.000762     -0.000081     -0.002271
     -0.26628      6.34587      4.40670         0.000400      0.000046      0.003243
      1.42252      5.67355      2.03353        -0.000205     -0.002533      0.000057
      1.32581      1.13256      1.75724         0.000348     -0.001573      0.001238
      5.77634      3.43701      1.96553        -0.000181      0.000199     -0.000941
     -1.35680      3.66103      4.39784         0.000337      0.002511     -0.001950
      4.22322      6.96880      0.48956        -0.000569     -0.000657     -0.001226
     -0.00071      4.68459      3.18940        -0.000164     -0.000762      0.001080
 -----------------------------------------------------------------------------------
    total drift:                                0.002026     -0.003118      0.008752
```

The levels, in eV, are:

```
on the mesh  k = 0.5000 0.0000 0.0000  spin 1  highest filled 1.1449  lowest empty 3.8001
on the mesh  k = 0.0000 0.0000 0.0000  spin 2  highest filled 0.4336  lowest empty 3.7280
at an edge   k = 0.4000 0.0000 0.0000  spin 1  highest filled 1.1452  lowest empty 3.7999
at an edge   k = 0.0000 0.0000 0.0000  spin 1  highest filled 1.1327  lowest empty 3.7990
at an edge   k = 0.4000 0.0000 0.0000  spin 2  highest filled 0.4458  lowest empty 3.8047
at an edge   k = 0.0000 0.0000 0.0000  spin 2  highest filled 0.4337  lowest empty 3.7280
```

The gap is 3.7280 − 1.1452 = 2.5828 eV.

The stress that the unstrained cell keeps does work on any strain, which would favour one sign. So the strain energy is the energy less V₀ σ₀:ε, where ε is the whole strain of the relaxed cell. Together, the points are:

| misfit (%) | energy (meV/atom) | strain energy (meV/atom) | from the elastic tensor (meV/atom) | mean tension in the plane (GPa) | strain along the normal (%) | space group | gap (eV) | cell's moment (μB) | largest atom's moment (μB) |
| --- | --- | --- | --- | --- | --- | --- | --- | --- | --- |
| -3.0 | 4.17 | 4.15 | 3.63 | -2.129 | 1.73 | P1 | 2.389 | 5.00 | 4.25 |
| -1.5 | 0.98 | 0.96 | 0.91 | -0.950 | 0.80 | P1 | 2.445 | 5.00 | 4.26 |
| 0.0 | 0.00 | 0.00 | 0.00 | 0.000 | 0.00 | P3 | 2.496 | 5.00 | 4.28 |
| 1.5 | 0.85 | 0.86 | 0.91 | 0.752 | -0.70 | P1 | 2.539 | 5.00 | 4.29 |
| 3.0 | 3.11 | 3.14 | 3.63 | 1.341 | -1.34 | P1 | 2.583 | 5.00 | 4.29 |

The elastic tensor gives this plane a biaxial modulus M of 56.7 GPa, an energy of M e² per volume, and a strain along the normal of -0.51 e. The strain energies depart from that as the response stops being linear.

A strain can split a band edge or change which band it is, so the gap's slope is given for each side, from the unstrained point and the nearest other. For each 1% by which the misfit rises it is +34 ± 1 meV when squeezed and +28.8 ± 0.1 meV when stretched. The error bar is the change when the further point is used instead.

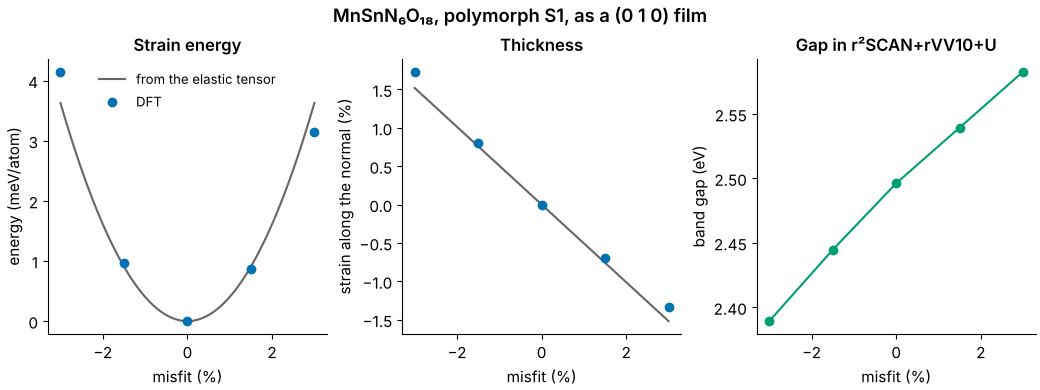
The strain energy of polymorph S1 when its (0 1 0) plane is stretched or squeezed equally in all directions (left), and its strain along the normal (middle) and its gap in DFT (right). The grey lines are what the elastic tensor predicts.

The gap's deformation potential should equal minus the bulk modulus times its slope with pressure, but the fits give +2.20 and +1.95 eV, so the points are too far apart to fix it more closely.

### Runs that are left out

The relaxation at -2 GPa is left out, since under that tension the cell had swollen by 13%. Its last point was:

```
DAV:  11    -0.212094369884E+03   -0.90409E-06   -0.75977E-07  3408   0.186E-02
   1 F= -.21209437E+03 E0= -.21209437E+03  d E =-.134670E-11  mag=     5.0000
  in kB     -25.02542   -25.02542   -24.73414     0.00047    -0.00000    -0.00000
```

The last point's cell, positions and forces are:

```
  volume of cell :      334.67
      direct lattice vectors                 reciprocal lattice vectors
     0.000000000  0.000000000  5.521078301     0.000000000 -0.000000000  0.181124039
     8.366299037  0.000000000  0.000000000     0.119527164  0.069009041 -0.000000000
    -4.183149518  7.245427501  0.000000000    -0.000000000  0.138018081  0.000000000

 POSITION                                       TOTAL-FORCE (eV/Angst)
 -----------------------------------------------------------------------------------
     -1.39124      7.17562      4.76692        -0.000791     -0.002282      0.002339
     -2.70738      4.86086      2.03594        -0.004303      0.002076     -0.001211
      1.32722      2.47034      2.03594         0.000353     -0.004765     -0.001211
      2.72674      4.86246      4.76692        -0.001581      0.001826      0.002339
      1.38017      7.15966      2.03594         0.003950      0.002688     -0.001211
     -1.33550      2.45277      4.76692         0.002371      0.000456      0.002339
      2.85455      1.12251      4.83660         0.004247     -0.003204     -0.003677
     -2.44387      6.49944      4.88598         0.010277      0.001570      0.000690
     -0.22360      1.87925      4.88598        -0.006499      0.008115      0.000690
      4.51994      0.49870      2.10573         0.006246      0.002074     -0.001904
      3.72799      4.21206      4.83660        -0.004898     -0.002076     -0.003677
      2.35507      3.08170      2.10573        -0.001327     -0.006446     -0.001904
      6.66335      0.44464      1.80454        -0.015019     -0.005019      0.003246
      2.66747      6.11216      4.88598        -0.003779     -0.009685      0.000690
      4.64955      5.54831      1.80454         0.011856     -0.010497      0.003246
      5.96690      1.91086      4.83660         0.000651      0.005280     -0.003677
     -1.58208      5.56844      2.21381        -0.006751     -0.000145     -0.000319
      0.15177      3.09109      2.21381         0.003501     -0.005774     -0.000319
      1.57585      4.22147      4.60294         0.012577      0.005443      0.002587
     -0.26067      6.49942      4.60294        -0.011003      0.008170      0.002587
      1.43030      5.83132      2.21381         0.003250      0.005919     -0.000319
      1.23655      1.25247      1.80454         0.003163      0.015516      0.003246
      5.67445      3.66503      2.10573        -0.004919      0.004372     -0.001904
     -1.31517      3.76997      4.60294        -0.001574     -0.013614      0.002587
      0.00000      0.00000      0.49729         0.000000      0.000000     -0.008180
      0.00000      4.83029      3.37332         0.000000      0.000000      0.002933
 -----------------------------------------------------------------------------------
    total drift:                                0.000099     -0.000047      0.014544
```

### How far to trust it

The error bars are those of the fits, and leave out the functional's error and the effect of temperature. These runs follow this polymorph alone, in its own cell and symmetry, so they would miss most transitions. These gaps are those of r²SCAN+rVV10+U, which are usually too small, so their changes mean more than their sizes.

Further known sources of error: the size of the finite steps or strains.

## Ideal strength of MnSnN6O18, polymorph S1

The ideal strength is the highest stress that a perfect crystal bears before it gives way. A real one fails at its flaws far sooner, but the ideal strength sets the limit, and shows which bonds go first and whether shear or tension is the easier way to fail.

The settings and the unstrained structure are those of the elastic constants: VASP with plane waves up to 600 eV and r²SCAN+rVV10 with a Hubbard U of 2.2 eV on Mn's d shell (fitted to HSE06's moment), in a cell of 26 atoms with a 4×3×3 k-mesh. There is no spin–orbit coupling. The spins are parallel, since no other order had been established for this structure in a cell of this size. A load is applied in steps, each to the last one's relaxed cell. One strain is imposed, and the other five and the atoms relax until those stresses match the unstrained cell's, to forces under 10 meV/Å, or 20 after eight points. A relaxation starts from a guess in the open learned potential PET-OMat, where that stays near the start. That guess could break a bond too soon, so where the stress falls by over 3% straight after its highest, the step is done again without it. A load ends once its stress has fallen by about 2% from its highest, or after twelve steps, or at a step that doesn't settle. So only the first peak is found, which may be a slip or a change of structure rather than a fracture. The first pull is across the most widely spaced planes. The shear slides the most widely spaced planes along their shortest repeat, in one sense only. The cell keeps whatever symmetry the load leaves it, so a weaker way of failing that breaks that symmetry, or needs a larger cell, would be missed. The numbers of k-points and of points in the Fourier grids stay as they were, so along a stretch the k-mesh gets finer and the grids coarser.

For each point the listings have VASP's last cycle, its energy in eV and its stress, and then the largest force. The stress is in kbar, in the order xx, yy, zz, xy, yz, zx, and is positive in compression. In the tables it is multiplied by −0.1 and resolved on the load. It is the true stress, and the strain is the engineering one. Normal stresses first have the finite basis's offset taken off, which is 0.529 GPa, with tension positive, times the unstrained volume over the cell's own. The unstrained cell keeps a stress of -0.012 -0.012 -0.007 0.000 0.000 0.000 GPa, with tension positive and in the order xx, yy, zz, yz, xz, xy. Indices are the conventional cell's, and Cartesian directions refer to the frame that has x along a and z along c. The unstrained cell's last point was:

```
DAV:  14    -0.212385504583E+03    0.20191E-09   -0.22667E-08  2528   0.266E-03
   1 F= -.21238550E+03 E0= -.21238550E+03  d E =-.178629E-29  mag=     5.0000
  in kB      -5.16984    -5.16984    -5.22250     0.00047    -0.00000     0.00000
```

Gaps are followed on the k-mesh alone, whose points are in the calculated cell's reciprocal vectors, so the true one may be smaller.

The levels, in eV, are:

```
on the mesh  k = 0.2500 0.0000 0.0000  spin 1  highest filled 1.6144  lowest empty 4.1865
on the mesh  k = 0.0000 0.0000 0.0000  spin 2  highest filled 0.8246  lowest empty 4.1106
```

The gap is 4.1106 − 1.6144 = 2.4962 eV.

### The pull along [1 2 0]

In Cartesian axes the pull is along (0.00, 1.00, 0.00). Each step adds a strain of 3% to the last cell.

Step 1:

```
point 1
DAV:  23    -0.212017432880E+03   -0.11374E-05   -0.68863E-07  5728   0.156E-02
   1 F= -.21201743E+03 E0= -.21201743E+03  d E =-.483637E-17  mag=     5.0000
  in kB     -42.46335  -133.78296   -12.46174     0.03506    -1.31144     1.07137
  largest force 2513.4 meV/Å
point 2
DAV:  12    -0.212342394150E+03   -0.14452E-06   -0.23390E-06  6906   0.258E-02
   1 F= -.21234239E+03 E0= -.21234239E+03  d E =-.115676E-22  mag=     5.0000
  in kB      -5.82934   -12.66061    -5.13345     1.05874     0.25706     0.07395
  largest force 196.0 meV/Å
point 3
DAV:   9    -0.212345423522E+03    0.10842E-05   -0.43462E-06  8254   0.322E-02
   1 F= -.21234542E+03 E0= -.21234542E+03  d E =-.313294E-18  mag=     5.0000
  in kB      -5.22271   -20.75824    -5.09969    -0.00686    -0.03107     0.12187
  largest force 51.1 meV/Å
point 4
DAV:   9    -0.212345700860E+03    0.26004E-07   -0.14452E-06  6384   0.210E-02
   1 F= -.21234570E+03 E0= -.21234570E+03  d E =-.225949E-15  mag=     5.0000
  in kB      -4.91721   -20.16051    -5.10315    -0.09420     0.00319    -0.11923
  largest force 14.9 meV/Å
point 5
DAV:   8    -0.212345718717E+03   -0.94151E-06   -0.41723E-06  8086   0.283E-02
   1 F= -.21234572E+03 E0= -.21234572E+03  d E =-.390175E-12  mag=     5.0000
  in kB      -5.06934   -19.40413    -5.16633     0.04546    -0.05452    -0.03067
  largest force 25.9 meV/Å
point 6
DAV:   7    -0.212345736449E+03   -0.74449E-06   -0.73705E-06  9684   0.245E-02
   1 F= -.21234574E+03 E0= -.21234574E+03  d E =-.140330E-91  mag=     5.0000
  in kB      -5.06781   -19.60206    -5.08484     0.02353    -0.01835    -0.02840
  largest force 3.9 meV/Å
```

The last point's cell, positions and forces are:

```
  volume of cell :      300.28
      direct lattice vectors                 reciprocal lattice vectors
    -0.005248132  0.006910258  5.037461341     0.000206216 -0.000269938  0.198513275
     8.151028871  0.001053543 -0.008465883     0.122675099  0.068355102  0.000034038
    -4.074574669  7.312524629  0.014176222    -0.000017869  0.136742083 -0.000187598

 POSITION                                       TOTAL-FORCE (eV/Angst)
 -----------------------------------------------------------------------------------
     -1.32054      7.26825      4.36322         0.000202     -0.002022     -0.000223
      5.42588      4.87197      1.85171        -0.000124      0.002064      0.000857
      1.36623      2.48961      1.86301         0.001699      0.001395      0.001507
      2.72921      4.88526      4.35581         0.000320     -0.002242      0.000190
      1.29673      7.26862      1.85873         0.000071     -0.000680     -0.001281
     -1.36245      2.49061      4.36702        -0.001547     -0.000040     -0.000373
      2.84820      1.14463      4.42552         0.000766      0.003612      0.001200
     -2.39972      6.62566      4.38590        -0.000520     -0.001264     -0.000855
     -0.25926      1.89321      4.39711         0.000737     -0.000312     -0.000316
      4.32191      0.52825      1.90239         0.001458      0.000668      0.000654
      3.72555      4.23035      4.42510        -0.001205     -0.000335     -0.000177
      2.40176      3.08732      1.91492        -0.000566     -0.000946      0.000105
      6.47635      0.51751      1.73484        -0.001261     -0.001074     -0.000246
      2.67677      6.13765      4.37801        -0.000316      0.002164     -0.000443
      4.41507      5.58595      1.73709         0.001289      0.000787     -0.000676
      5.71825      1.96528      4.42649         0.000066      0.000086     -0.000951
     -1.57167      5.55035      1.90807         0.000471      0.000379     -0.000295
      0.19961      3.14555      1.91443         0.000472      0.000619     -0.001144
      1.56719      4.24475      4.29006         0.000459     -0.000861     -0.000241
     -0.21041      6.55091      4.29144         0.000170     -0.000562      0.000884
      1.35172      5.93236      1.90247        -0.000257      0.001858      0.001068
      1.26219      1.25478      1.75501        -0.001591     -0.002365      0.000021
      5.42066      3.67689      1.91023        -0.000804     -0.002349      0.001628
     -1.31889      3.81649      4.29876         0.001313      0.001186     -0.000431
      0.00088      0.03163      0.48116        -0.001175      0.000251     -0.001270
      0.00089      4.86419      3.07828        -0.000127     -0.000018      0.000809
 -----------------------------------------------------------------------------------
    total drift:                               -0.000934     -0.001098     -0.001498
```

The levels, in eV, are:

```
on the mesh  k = 0.2500 0.0000 0.0000  spin 1  highest filled 1.4208  lowest empty 4.0524
on the mesh  k = 0.0000 0.0000 0.0000  spin 2  highest filled 0.6798  lowest empty 3.9697
```

The gap is 3.9697 − 1.4208 = 2.5489 eV.

Step 2:

```
point 1
DAV:  23    -0.211900217219E+03   -0.12938E-05   -0.81854E-07  5748   0.152E-02
   1 F= -.21190022E+03 E0= -.21190022E+03  d E =-.642219E-22  mag=     5.0000
  in kB     -41.10781  -144.67799   -11.93814    -0.17947    -1.27930     1.08490
  largest force 2521.1 meV/Å
point 2
DAV:  12    -0.212230176985E+03   -0.59616E-06   -0.44774E-06  7774   0.384E-02
   1 F= -.21223018E+03 E0= -.21223018E+03  d E =-.499730E-19  mag=     5.0000
  in kB      -6.53605   -23.32773    -4.85641     0.68920     0.29858    -0.00508
  largest force 200.8 meV/Å
point 3
DAV:   9    -0.212233446927E+03    0.82055E-08   -0.78431E-06  9638   0.328E-02
   1 F= -.21223345E+03 E0= -.21223345E+03  d E =-.520318E-12  mag=     5.0000
  in kB      -4.97780   -31.47539    -4.99746    -0.07862    -0.02463    -0.09867
  largest force 60.6 meV/Å
point 4
DAV:   8    -0.212233620782E+03    0.96277E-07   -0.39499E-06  7850   0.259E-02
   1 F= -.21223362E+03 E0= -.21223362E+03  d E =-.105684E-22  mag=     5.0000
  in kB      -5.17749   -31.14987    -5.02936    -0.00349    -0.03470     0.03008
  largest force 16.6 meV/Å
point 5
DAV:   9    -0.212233549973E+03    0.11753E-06   -0.91057E-07  6102   0.227E-02
   1 F= -.21223355E+03 E0= -.21223355E+03  d E =-.111581E-17  mag=     5.0000
  in kB      -4.80897   -30.26435    -5.05698     0.00585    -0.02075    -0.00244
  largest force 37.5 meV/Å
point 6
DAV:   8    -0.212233656265E+03   -0.40645E-07   -0.13310E-06  6608   0.197E-02
   1 F= -.21223366E+03 E0= -.21223366E+03  d E =-.951417E-17  mag=     5.0000
  in kB      -4.97701   -30.63699    -5.03917    -0.00289     0.00343     0.02085
  largest force 11.8 meV/Å
point 7
DAV:   7    -0.212233680820E+03   -0.79111E-06   -0.12616E-06  6478   0.183E-02
   1 F= -.21223368E+03 E0= -.21223368E+03  d E =-.241526E-15  mag=     5.0000
  in kB      -4.95199   -30.37843    -5.08976    -0.01538     0.05309     0.02989
  largest force 10.9 meV/Å
point 8
DAV:   7    -0.212233652510E+03    0.46104E-06   -0.13654E-06  5358   0.197E-02
   1 F= -.21223365E+03 E0= -.21223365E+03  d E =-.299623E-14  mag=     5.0000
  in kB      -5.07629   -30.74527    -5.15370    -0.01507    -0.02755    -0.00857
  largest force 5.4 meV/Å
```

The last point's cell, positions and forces are:

```
  volume of cell :      305.68
      direct lattice vectors                 reciprocal lattice vectors
    -0.009729107  0.012420998  5.004390215     0.000387570 -0.000472881  0.199826473
     8.109239028  0.006966077 -0.015711666     0.123259347  0.066275032  0.000075134
    -4.048250583  7.528970966  0.025668703    -0.000114683  0.132759736 -0.000329735

 POSITION                                       TOTAL-FORCE (eV/Angst)
 -----------------------------------------------------------------------------------
     -1.30200      7.42755      4.34514         0.000132     -0.001220      0.000115
      5.38218      5.07360      1.83768        -0.000586      0.001282     -0.000367
      1.33794      2.57351      1.85718         0.001299      0.000837      0.000111
      2.74032      5.07691      4.32830        -0.000091     -0.000438      0.000415
      1.28296      7.42521      1.84897         0.000576     -0.001456      0.000017
     -1.34362      2.59695      4.35099        -0.000526      0.001312     -0.001626
      2.86708      1.08502      4.40721         0.000148      0.000731      0.001232
     -2.39979      6.81411      4.35445        -0.000060     -0.000742     -0.000038
     -0.24847      1.98375      4.37460         0.001098     -0.001570     -0.004575
      4.27887      0.46186      1.89371         0.002364     -0.000478      0.000540
      3.74176      4.43018      4.39816         0.000389     -0.000467      0.000812
      2.38753      3.14591      1.91336         0.000370      0.000733      0.001467
      6.42989      0.47066      1.70789        -0.000321     -0.001075      0.000553
      2.67464      6.32758      4.34513        -0.000232      0.000485      0.001156
      4.39548      5.81822      1.71919        -0.001334      0.000999      0.000458
      5.68934      2.09037      4.40850        -0.004011     -0.000584      0.003614
     -1.55194      5.71072      1.89252         0.000264      0.000716      0.000412
      0.18773      3.26159      1.90387        -0.000512      0.000631     -0.000807
      1.58414      4.41988      4.26889        -0.000339     -0.000530      0.000299
     -0.21269      6.68364      4.27868         0.000449     -0.001132      0.001282
      1.34889      6.09021      1.88650         0.000582      0.001581     -0.001355
      1.20237      1.34133      1.75084         0.000386      0.000033     -0.000503
      5.34305      3.87970      1.90759         0.000222     -0.000958     -0.001373
     -1.28543      3.92447      4.28823        -0.001250      0.000540     -0.000352
     -0.00037      0.06711      0.44776         0.000666      0.001073     -0.001222
      0.00711      4.99447      3.05621         0.000317     -0.000299     -0.000267
 -----------------------------------------------------------------------------------
    total drift:                                0.001371     -0.002089      0.000087
```

The levels, in eV, are:

```
on the mesh  k = 0.5000 0.0000 0.0000  spin 1  highest filled 1.1972  lowest empty 3.9130
on the mesh  k = 0.0000 0.0000 0.0000  spin 2  highest filled 0.5163  lowest empty 3.8084
```

The gap is 3.8084 − 1.1972 = 2.6112 eV.

Step 3:

```
point 1
DAV:  20    -0.211727395496E+03    0.49376E-06   -0.49323E-06  8254   0.446E-02
   1 F= -.21172740E+03 E0= -.21172740E+03  d E =-.239568E-45  mag=     4.9997
  in kB     -40.04042  -152.19255   -11.62188    -0.39917    -1.25844     1.21745
  largest force 2517.3 meV/Å
point 2
DAV:  13    -0.212052695859E+03    0.11850E-05   -0.56922E-06  8814   0.328E-02
   1 F= -.21205270E+03 E0= -.21205270E+03  d E =-.737958E-52  mag=     5.0000
  in kB      -6.92790   -30.68027    -4.30198     0.25246     0.18906     0.12244
  largest force 264.5 meV/Å
point 3
DAV:  11    -0.212058618548E+03    0.63197E-06   -0.11151E-05 11750   0.443E-02
   1 F= -.21205862E+03 E0= -.21205862E+03  d E =-.102940E-39  mag=     5.0000
  in kB      -2.84632   -38.71924    -4.63694     0.19144     0.11644    -0.32878
  largest force 125.1 meV/Å
point 4
DAV:  11    -0.212061608191E+03   -0.10443E-05   -0.29806E-06  7094   0.251E-02
   1 F= -.21206161E+03 E0= -.21206161E+03  d E =-.181510E-31  mag=     5.0000
  in kB      -5.73420   -42.65599    -5.25284    -0.11219    -0.03740     0.26150
  largest force 60.8 meV/Å
point 5
DAV:  10    -0.212061831236E+03   -0.82193E-06   -0.10973E-06  6784   0.212E-02
   1 F= -.21206183E+03 E0= -.21206183E+03  d E =-.829794E-20  mag=     5.0000
  in kB      -4.52483   -39.56850    -5.15585    -0.09438    -0.00020    -0.19753
  largest force 58.7 meV/Å
point 6
DAV:   9    -0.212062335422E+03    0.52496E-06   -0.41288E-06  8118   0.245E-02
   1 F= -.21206234E+03 E0= -.21206234E+03  d E =-.709211E-16  mag=     5.0000
  in kB      -4.72365   -39.48964    -5.02059     0.05714    -0.00819     0.04099
  largest force 14.9 meV/Å
point 7
DAV:   8    -0.212062394169E+03    0.31127E-06   -0.99626E-07  6436   0.183E-02
   1 F= -.21206239E+03 E0= -.21206239E+03  d E =-.602967E-14  mag=     5.0000
  in kB      -5.01428   -40.03028    -4.97045    -0.04543    -0.00573    -0.01588
  largest force 10.2 meV/Å
point 8
DAV:   7    -0.212062365029E+03   -0.93431E-07   -0.19090E-06  6900   0.184E-02
   1 F= -.21206237E+03 E0= -.21206237E+03  d E =-.194507E-12  mag=     5.0000
  in kB      -5.05104   -40.05059    -5.00805    -0.03374    -0.01408     0.01100
  largest force 5.1 meV/Å
```

The last point's cell, positions and forces are:

```
  volume of cell :      311.69
      direct lattice vectors                 reciprocal lattice vectors
    -0.011431579  0.018095512  4.982366235     0.000461982 -0.000672699  0.200711350
     8.063476800  0.016177040 -0.018505672     0.123887287  0.064206857  0.000051054
    -4.016783290  7.750365124  0.035221435    -0.000259664  0.128893733 -0.000468726

 POSITION                                       TOTAL-FORCE (eV/Angst)
 -----------------------------------------------------------------------------------
     -1.27970      7.58772      4.33394         0.001008      0.001083      0.000885
     -2.72221      5.26839      1.85098        -0.000191     -0.003569     -0.000544
      1.31250      2.65907      1.85535        -0.000461     -0.001657      0.000494
      2.75349      5.28272      4.31228        -0.000484      0.004060      0.000452
      1.27458      7.58104      1.84232        -0.000116     -0.002854      0.001076
     -1.32326      2.70845      4.34788         0.000075      0.000395      0.000918
      2.88714      1.02048      4.39876        -0.001096     -0.002219      0.000789
     -2.39674      7.00736      4.33035        -0.000179      0.001150      0.001098
     -0.23839      2.07576      4.35352        -0.001622      0.000717     -0.000718
      4.23535      0.38803      1.88889         0.002238     -0.001052      0.002194
      3.76190      4.64755      4.38584        -0.000470      0.001142     -0.000700
      2.37588      3.20423      1.92264        -0.001138     -0.001741     -0.000176
      6.38257      0.42006      1.68590        -0.002073     -0.001800     -0.000214
      2.67073      6.53100      4.32545         0.000187     -0.004734     -0.001920
      4.38116      6.06043      1.70940         0.001113     -0.000637     -0.000694
      5.65745      2.22819      4.42426         0.002704      0.002734      0.000645
     -1.52518      5.87349      1.88028        -0.000371     -0.000331     -0.001062
      0.18032      3.38024      1.89498         0.001085     -0.000900      0.000258
      1.60587      4.60437      4.25504         0.000443      0.000417      0.000111
     -0.21366      6.81617      4.27150        -0.001629      0.000872     -0.000050
      1.35352      6.24807      1.87620         0.000430      0.004922      0.001105
      1.14396      1.43109      1.74522         0.001726      0.004288      0.000268
      5.26619      4.09296      1.91531         0.000429      0.003597     -0.000685
     -1.24742      4.03681      4.28441        -0.001673     -0.002523     -0.001003
     -0.00168      0.10636      0.41512         0.000465     -0.001307     -0.002283
      0.01837      5.12562      3.03876        -0.000402     -0.000052     -0.000244
 -----------------------------------------------------------------------------------
    total drift:                                0.000612      0.004619      0.000348
```

The levels, in eV, are:

```
on the mesh  k = 0.0000 0.0000 0.3333  spin 1  highest filled 0.9546  lowest empty 3.8498
on the mesh  k = 0.0000 0.0000 0.0000  spin 2  highest filled 0.3516  lowest empty 3.6381
```

The gap is 3.6381 − 0.9546 = 2.6835 eV.

Step 4:

```
point 1
DAV:  22    -0.211502103208E+03    0.46580E-06   -0.91678E-07  6052   0.169E-02
   1 F= -.21150210E+03 E0= -.21150210E+03  d E =-.165965E-24  mag=     4.9999
  in kB     -38.81741  -157.59396   -10.98844    -0.56966    -1.23291     1.34443
  largest force 2507.8 meV/Å
point 2
DAV:  12    -0.211831348629E+03   -0.45318E-06   -0.83530E-06  9974   0.669E-02
   1 F= -.21183135E+03 E0= -.21183135E+03  d E =-.205383E-52  mag=     5.0000
  in kB      -7.67856   -40.58846    -4.29578     1.19043     0.09590    -0.19092
  largest force 221.7 meV/Å
point 3
DAV:  12    -0.211835005898E+03    0.26174E-06   -0.17523E-06  6022   0.237E-02
   1 F= -.21183501E+03 E0= -.21183501E+03  d E =-.564145E-22  mag=     5.0000
  in kB      -3.56405   -47.94944    -4.85028    -0.25887    -0.01859     0.30093
  largest force 81.3 meV/Å
point 4
DAV:  10    -0.211836079223E+03    0.47829E-07   -0.11886E-06  6478   0.238E-02
   1 F= -.21183608E+03 E0= -.21183608E+03  d E =-.153126E-15  mag=     5.0000
  in kB      -5.67047   -50.18806    -5.06830    -0.20611    -0.02498    -0.12216
  largest force 55.1 meV/Å
point 5
DAV:   8    -0.211836356262E+03    0.10830E-05   -0.11577E-05 11392   0.500E-02
   1 F= -.21183636E+03 E0= -.21183636E+03  d E =-.218797E-14  mag=     5.0000
  in kB      -4.66864   -47.78993    -5.01111     0.06946     0.01007    -0.04392
  largest force 23.6 meV/Å
point 6
DAV:   8    -0.211836440578E+03   -0.12684E-05   -0.17797E-06  6878   0.229E-02
   1 F= -.21183644E+03 E0= -.21183644E+03  d E =-.274547E-14  mag=     5.0000
  in kB      -5.02324   -47.93919    -4.87348     0.00489    -0.03235     0.07460
  largest force 24.2 meV/Å
point 7
DAV:   9    -0.211836405060E+03   -0.48246E-06   -0.70611E-07  5716   0.173E-02
   1 F= -.21183641E+03 E0= -.21183641E+03  d E =-.505812E-14  mag=     5.0000
  in kB      -4.84059   -48.22794    -4.91873    -0.01838    -0.00775    -0.03045
  largest force 14.0 meV/Å
point 8
DAV:   8    -0.211836374741E+03   -0.30775E-06   -0.54765E-07  5402   0.153E-02
   1 F= -.21183637E+03 E0= -.21183637E+03  d E =-.740795E-14  mag=     5.0000
  in kB      -5.17177   -48.63256    -4.87366    -0.08773    -0.02381    -0.02886
  largest force 33.0 meV/Å
point 9
DAV:   6    -0.211836391755E+03    0.35585E-06   -0.35881E-06  8608   0.275E-02
   1 F= -.21183639E+03 E0= -.21183639E+03  d E =-.143877E-13  mag=     5.0000
  in kB      -5.03123   -48.21235    -4.94235    -0.01238     0.02319    -0.03305
  largest force 6.7 meV/Å
```

The last point's cell, positions and forces are:

```
  volume of cell :      318.42
      direct lattice vectors                 reciprocal lattice vectors
    -0.010743018  0.021607325  4.971144975     0.000441033 -0.000773871  0.201165217
     8.015788412  0.024643666 -0.017478964     0.124562521  0.062213291 -0.000001224
    -3.985103636  7.978915774  0.039431329    -0.000385918  0.125140255 -0.000544762

 POSITION                                       TOTAL-FORCE (eV/Angst)
 -----------------------------------------------------------------------------------
     -1.25512      7.74912      4.33461         0.001916      0.000663      0.000137
     -2.71329      5.47360      1.84558        -0.001367     -0.000433      0.001063
      1.28481      2.74647      1.85607         0.003995      0.001974      0.001080
      2.76444      5.49451      4.30155        -0.000095      0.000052      0.000741
      1.27012      7.74034      1.84109        -0.001018      0.003987     -0.000289
     -1.30225      2.82275      4.35205        -0.002559     -0.001638      0.001105
      2.91514      0.94703      4.42088         0.000090     -0.001615      0.000063
     -2.39367      7.21008      4.30520        -0.000506      0.000469     -0.000769
     -0.22994      2.16901      4.33118        -0.003547      0.000380      0.000979
      4.19757      0.31167      1.90867         0.004558     -0.001215     -0.002093
      3.77961      4.87133      4.38211         0.000600      0.000074     -0.000348
      2.36270      3.25928      1.94536        -0.005966     -0.002697     -0.001194
      6.33754      0.36546      1.66265        -0.004191     -0.000031      0.002223
      2.66459      6.73997      4.30908         0.000458      0.000522     -0.001000
      4.37161      6.30549      1.69814         0.000228      0.000366     -0.000762
      5.62526      2.37095      4.46451         0.005329      0.000561     -0.000995
     -1.49455      6.03698      1.86549         0.002688     -0.000257      0.000400
      0.17465      3.50477      1.88220         0.002051     -0.000408      0.000155
      1.62606      4.79430      4.24542        -0.000525     -0.000582     -0.000109
     -0.21747      6.94569      4.27442        -0.001212      0.000692     -0.000659
      1.36097      6.41029      1.86897        -0.001116     -0.001411      0.000364
      1.07941      1.52515      1.73596        -0.000224      0.000988     -0.000620
      5.18968      4.31051      1.92531         0.000568     -0.000375      0.001199
     -1.20879      4.15142      4.28113         0.000624     -0.000733     -0.000297
     -0.00352      0.14416      0.37887        -0.000386      0.000789      0.000297
      0.03035      5.25929      3.02325        -0.000392     -0.000123     -0.000672
 -----------------------------------------------------------------------------------
    total drift:                               -0.000168     -0.002568      0.000457
```

The levels, in eV, are:

```
on the mesh  k = 0.0000 0.0000 0.3333  spin 1  highest filled 0.6921  lowest empty 3.6503
on the mesh  k = 0.0000 0.0000 0.0000  spin 2  highest filled 0.1854  lowest empty 3.4558
```

The gap is 3.4558 − 0.6921 = 2.7637 eV.

Step 5:

```
point 1
DAV:  23    -0.211226846993E+03   -0.11817E-05   -0.52265E-07  5704   0.130E-02
   1 F= -.21122685E+03 E0= -.21122685E+03  d E =-.582549E-13  mag=     5.0000
  in kB     -37.74062  -161.65742   -10.56684    -0.60908    -1.36863     1.49232
  largest force 2481.9 meV/Å
point 2
DAV:  13    -0.211552384276E+03   -0.12307E-05   -0.84699E-06  9332   0.310E-02
   1 F= -.21155238E+03 E0= -.21155238E+03  d E =-.196855E-27  mag=     5.0000
  in kB      -6.70870   -48.80843    -4.65874     0.88190     0.06502    -0.10095
  largest force 202.7 meV/Å
point 3
DAV:  10    -0.211556408052E+03   -0.19233E-06   -0.56323E-06  8768   0.506E-02
   1 F= -.21155641E+03 E0= -.21155641E+03  d E =-.299152E-17  mag=     5.0000
  in kB      -6.11937   -57.12198    -4.65186     0.00012    -0.12380     0.42529
  largest force 135.0 meV/Å
point 4
DAV:  10    -0.211556643020E+03   -0.11768E-05   -0.55953E-07  6260   0.204E-02
   1 F= -.21155664E+03 E0= -.21155664E+03  d E =-.393548E-16  mag=     5.0000
  in kB      -4.08877   -56.87685    -4.85495    -0.16304     0.02478    -0.37907
  largest force 89.0 meV/Å
point 5
DAV:   9    -0.211557022298E+03    0.45336E-06   -0.14310E-06  6462   0.233E-02
   1 F= -.21155702E+03 E0= -.21155702E+03  d E =-.377355E-15  mag=     5.0000
  in kB      -5.05186   -55.63454    -4.86807    -0.06644    -0.01537    -0.04251
  largest force 25.9 meV/Å
point 6
DAV:   8    -0.211556955910E+03    0.31182E-06   -0.42635E-06  8706   0.239E-02
   1 F= -.21155696E+03 E0= -.21155696E+03  d E =-.987145E-15  mag=     5.0000
  in kB      -4.73700   -55.18376    -4.80816     0.05123    -0.01922     0.12702
  largest force 35.0 meV/Å
point 7
DAV:   8    -0.211557079322E+03   -0.56537E-06   -0.18843E-06  6726   0.179E-02
   1 F= -.21155708E+03 E0= -.21155708E+03  d E =-.174475E-14  mag=     5.0000
  in kB      -4.84071   -55.66228    -4.81254    -0.01874    -0.00923    -0.00157
  largest force 8.4 meV/Å
point 8
DAV:   8    -0.211557042290E+03   -0.48820E-07   -0.74265E-07  5666   0.182E-02
   1 F= -.21155704E+03 E0= -.21155704E+03  d E =-.277682E-14  mag=     5.0000
  in kB      -4.51611   -55.64397    -4.82991     0.06035     0.00819     0.08060
  largest force 36.4 meV/Å
point 9
DAV:   8    -0.211557057425E+03    0.63008E-06   -0.56125E-07  5506   0.183E-02
   1 F= -.21155706E+03 E0= -.21155706E+03  d E =-.388963E-14  mag=     5.0000
  in kB      -4.78465   -55.65310    -4.87698     0.00550    -0.01042     0.02145
  largest force 11.9 meV/Å
```

The last point's cell, positions and forces are:

```
  volume of cell :      325.89
      direct lattice vectors                 reciprocal lattice vectors
    -0.004938724  0.023755885  4.974728775     0.000212563 -0.000812630  0.201020076
     7.959127386  0.033167091 -0.008282056     0.125390549  0.060279452 -0.000163370
    -3.948900460  8.214422729  0.037382699    -0.000506900  0.121496062 -0.000580685

 POSITION                                       TOTAL-FORCE (eV/Angst)
 -----------------------------------------------------------------------------------
     -1.22301      7.91728      4.34407         0.000474     -0.002151      0.001271
     -2.69861      5.67999      1.84409        -0.000375      0.000032      0.000517
      1.25489      2.83435      1.86066        -0.005440     -0.003127     -0.006768
      2.77707      5.71125      4.30366         0.000566      0.004477      0.000505
      1.26534      7.90418      1.84228         0.002178     -0.007785      0.000689
     -1.27484      2.94226      4.37216        -0.000897      0.003916      0.002319
      2.95152      0.87008      4.46389         0.000595      0.002682      0.000152
     -2.38381      7.42748      4.28471        -0.001217     -0.001399     -0.000874
     -0.21850      2.26641      4.31246        -0.001715      0.000812      0.001152
      4.15515      0.23128      1.93777        -0.002242      0.000561      0.002181
      3.79879      5.10130      4.40012        -0.001554      0.000556     -0.000953
      2.34768      3.30746      1.97912         0.011075      0.003691      0.002503
      6.28586      0.31030      1.64624         0.000718      0.001689     -0.001883
      2.65883      6.95366      4.30360         0.001171     -0.005346      0.000207
      4.36174      6.55176      1.69523        -0.000188      0.001302      0.000354
      5.59355      2.52207      4.54675         0.003405      0.000561      0.001315
     -1.45841      6.19830      1.85283         0.000925      0.001850     -0.000113
      0.17280      3.63430      1.87057        -0.004736      0.000381     -0.003055
      1.65006      4.98686      4.24034         0.002181     -0.001572      0.002021
     -0.21887      7.07855      4.28314        -0.000168     -0.000561      0.000962
      1.37020      6.57702      1.86532        -0.001129      0.007088     -0.000703
      1.00722      1.62243      1.72392        -0.000968     -0.001453      0.001118
      5.10773      4.53120      1.95159         0.000393     -0.000681      0.000650
     -1.16469      4.27133      4.28601        -0.000863     -0.005129      0.002292
     -0.00550      0.18132      0.34691        -0.002380      0.000375     -0.003080
      0.04636      5.39569      3.01410         0.000189     -0.000771     -0.002780
 -----------------------------------------------------------------------------------
    total drift:                                0.000320     -0.005555      0.001318
```

The levels, in eV, are:

```
on the mesh  k = 0.0000 0.0000 0.3333  spin 1  highest filled 0.4177  lowest empty 3.4406
on the mesh  k = 0.0000 0.0000 0.0000  spin 2  highest filled 0.0176  lowest empty 3.2647
```

The gap is 3.2647 − 0.4177 = 2.8470 eV.

Step 6:

```
point 1
DAV:  22    -0.210901203240E+03    0.22238E-06   -0.94224E-07  6108   0.198E-02
   1 F= -.21090120E+03 E0= -.21090120E+03  d E =-.553724E-35  mag=     4.9999
  in kB     -36.37371  -164.67139   -10.27163    -0.56116    -1.46161     1.63522
  largest force 2448.2 meV/Å
point 2
DAV:  15    -0.211222253609E+03   -0.12058E-05   -0.60217E-07  5552   0.235E-02
   1 F= -.21122225E+03 E0= -.21122225E+03  d E =-.616288E-34  mag=     5.0000
  in kB      -7.34344   -56.11750    -4.41308     0.67217    -0.05248    -0.24863
  largest force 222.0 meV/Å
point 3
DAV:  11    -0.211226365225E+03   -0.81138E-06   -0.22878E-06  6988   0.261E-02
   1 F= -.21122637E+03 E0= -.21122637E+03  d E =-.227539E-16  mag=     5.0000
  in kB      -6.88249   -63.83463    -4.45097    -0.05029     0.02290     0.82234
  largest force 259.8 meV/Å
point 4
DAV:  10    -0.211226863189E+03   -0.34499E-06   -0.11409E-05 12068   0.413E-02
   1 F= -.21122686E+03 E0= -.21122686E+03  d E =-.154037E-14  mag=     5.0000
  in kB      -4.02269   -65.22457    -4.61176    -0.22777     0.08357    -0.69877
  largest force 160.1 meV/Å
point 5
DAV:   9    -0.211228217570E+03   -0.21848E-06   -0.91944E-06 10924   0.307E-02
   1 F= -.21122822E+03 E0= -.21122822E+03  d E =-.123216E-13  mag=     5.0000
  in kB      -5.48087   -62.38058    -4.69969    -0.18858     0.00699    -0.10880
  largest force 77.0 meV/Å
point 6
DAV:  11    -0.211228358527E+03   -0.38600E-06   -0.73892E-07  5526   0.161E-02
   1 F= -.21122836E+03 E0= -.21122836E+03  d E =-.253094E-13  mag=     5.0000
  in kB      -4.98896   -61.67712    -4.75590     0.03381     0.05504     0.13832
  largest force 64.5 meV/Å
point 7
DAV:  10    -0.211228556923E+03   -0.11361E-05   -0.57625E-07  5590   0.168E-02
   1 F= -.21122856E+03 E0= -.21122856E+03  d E =-.146213E-12  mag=     5.0000
  in kB      -5.93845   -62.20788    -4.80101    -0.10095     0.05956     0.12095
  largest force 98.0 meV/Å
point 8
DAV:   9    -0.211228665804E+03    0.86476E-06   -0.88556E-07  5580   0.198E-02
   1 F= -.21122867E+03 E0= -.21122867E+03  d E =-.105111E-12  mag=     5.0000
  in kB      -5.00167   -61.79066    -4.77361    -0.06554     0.03664    -0.00898
  largest force 20.3 meV/Å
point 9
DAV:   9    -0.211228692936E+03    0.12992E-05   -0.80731E-06 10310   0.378E-02
   1 F= -.21122869E+03 E0= -.21122869E+03  d E =-.848034E-13  mag=     5.0000
  in kB      -3.49103   -60.68556    -4.68691     0.05762     0.07379    -0.09821
  largest force 52.3 meV/Å
point 10
DAV:   9    -0.211228710010E+03    0.12403E-05   -0.43575E-06  7978   0.295E-02
   1 F= -.21122871E+03 E0= -.21122871E+03  d E =-.120411E-12  mag=     5.0000
  in kB      -4.75885   -61.41819    -4.77561     0.01174     0.04512     0.00579
  largest force 6.5 meV/Å
point 11
DAV:   9    -0.211228725277E+03    0.19629E-06   -0.65917E-07  5674   0.166E-02
   1 F= -.21122873E+03 E0= -.21122873E+03  d E =-.154684E-12  mag=     5.0000
  in kB      -4.50814   -61.02650    -4.70019     0.08091     0.05398     0.01277
  largest force 20.0 meV/Å
```

The last point's cell, positions and forces are:

```
  volume of cell :      334.41
      direct lattice vectors                 reciprocal lattice vectors
     0.009415541  0.016911864  5.004259079    -0.000366000 -0.000485450  0.199832111
     7.882388996  0.032300002  0.014515341     0.126625960  0.058552903 -0.000436127
    -3.912728060  8.461728724  0.013389689    -0.000482623  0.117956624 -0.000397726

 POSITION                                       TOTAL-FORCE (eV/Angst)
 -----------------------------------------------------------------------------------
     -1.18648      8.07258      4.37825         0.000371     -0.000141      0.000008
     -2.68345      5.89799      1.83649        -0.000221      0.007043     -0.002346
      1.21365      2.92294      1.85651        -0.006896     -0.000215     -0.000307
      2.77978      5.92152      4.31848         0.007793     -0.008171      0.001495
      1.25756      8.07071      1.85368         0.003263      0.003981     -0.000900
     -1.23478      3.05974      4.40916         0.002008     -0.002367     -0.000788
      3.00429      0.75656      4.59293         0.001061      0.005177      0.000512
     -2.37160      7.65595      4.25026        -0.000159     -0.003391      0.002147
     -0.19879      2.36524      4.27286        -0.000773     -0.000001      0.002114
      4.11668      0.14263      2.03513        -0.011761      0.005850      0.005978
      3.80647      5.32751      4.45473        -0.008678      0.003154     -0.009568
      2.32030      3.34159      2.03370         0.017266      0.005826      0.008324
      6.22550      0.24668      1.63699         0.007927      0.002732     -0.002813
      2.64156      7.16030      4.29966        -0.000677      0.004367     -0.002736
      4.34276      6.80517      1.69026         0.001089      0.002657     -0.000119
      5.57100      2.65875      4.71277        -0.004099     -0.003638     -0.007600
     -1.41817      6.35830      1.83086         0.001401      0.000438      0.000009
      0.17097      3.77517      1.83345        -0.007558      0.003808      0.000884
      1.66884      5.17000      4.23128         0.002905     -0.000514      0.000939
     -0.22879      7.18877      4.31140        -0.000017     -0.002438      0.000119
      1.37369      6.74752      1.85668         0.002389     -0.012107      0.001129
      0.91509      1.72719      1.68631        -0.005309     -0.010662      0.001428
      4.99591      4.75860      1.99559        -0.001881     -0.008441      0.000214
     -1.12379      4.38619      4.28516         0.000850      0.005261     -0.000933
     -0.01204      0.22498      0.29699         0.001050      0.001702      0.003160
      0.05966      5.52941      3.00044        -0.001344      0.000090     -0.000348
 -----------------------------------------------------------------------------------
    total drift:                               -0.000613      0.006449     -0.008923
```

The levels, in eV, are:

```
on the mesh  k = 0.0000 0.0000 0.3333  spin 1  highest filled 0.1354  lowest empty 3.2223
on the mesh  k = 0.0000 0.0000 0.0000  spin 2  highest filled -0.1637  lowest empty 3.0651
```

The gap is 3.0651 − 0.1354 = 2.9297 eV.

Step 7:

```
point 1
DAV:  22    -0.210538042404E+03    0.84026E-06   -0.87639E-07  6090   0.213E-02
   1 F= -.21053804E+03 E0= -.21053804E+03  d E =-.801515E-28  mag=     5.0000
  in kB     -34.74133  -165.06350   -10.39407    -0.21111    -1.72292     1.74791
  largest force 2393.3 meV/Å
point 2
DAV:  15    -0.210853521980E+03   -0.68375E-06   -0.17983E-06  6314   0.260E-02
   1 F= -.21085352E+03 E0= -.21085352E+03  d E =-.636856E-48  mag=     5.0000
  in kB      -7.65328   -59.09804    -3.67112     0.13163    -0.13563    -0.80899
  largest force 235.2 meV/Å
point 3
DAV:  14    -0.210862849379E+03    0.68147E-06   -0.12362E-06  5814   0.171E-02
   1 F= -.21086285E+03 E0= -.21086285E+03  d E =-.160716E-30  mag=     5.0000
  in kB      -6.63887   -65.23827    -4.01460     0.08245     0.28391     1.26235
  largest force 202.8 meV/Å
point 4
DAV:  12    -0.210868229453E+03   -0.10461E-05   -0.12863E-06  6194   0.223E-02
   1 F= -.21086823E+03 E0= -.21086823E+03  d E =-.101309E-18  mag=     5.0000
  in kB      -8.73901   -69.29771    -4.33065    -0.41893    -0.03309    -0.71619
  largest force 213.6 meV/Å
point 5
DAV:  16    -0.210866792092E+03    0.10841E-05   -0.64469E-07  5368   0.127E-02
   1 F= -.21086679E+03 E0= -.21086679E+03  d E =-.258206E-15  mag=     5.0000
  in kB     -15.34075   -73.04332    -5.00267    -2.62857    -2.26560    -1.70339
  largest force 801.5 meV/Å
point 6
DAV:  14    -0.210872937711E+03   -0.12100E-05   -0.10040E-06  5628   0.189E-02
   1 F= -.21087294E+03 E0= -.21087294E+03  d E =-.941092E-11  mag=     5.0000
  in kB      -3.07397   -64.07745    -4.35026    -0.07859     0.31736    -0.47062
  largest force 120.5 meV/Å
point 7
DAV:  11    -0.210881646038E+03    0.83700E-06   -0.21889E-06  6864   0.294E-02
   1 F= -.21088165E+03 E0= -.21088165E+03  d E =-.322039E-18  mag=     5.0000
  in kB      -5.95329   -61.62956    -4.15184    -0.03886    -0.03401     0.16924
  largest force 141.7 meV/Å
point 8
DAV:  15    -0.210888458949E+03   -0.38034E-06   -0.81175E-07  5634   0.207E-02
   1 F= -.21088846E+03 E0= -.21088846E+03  d E =-.286244E-12  mag=     5.0000
  in kB     -10.70638   -58.51112    -3.57410    -0.76695    -1.72833     1.34074
  largest force 368.5 meV/Å
point 9
DAV:  14    -0.210882448113E+03   -0.51800E-06   -0.76367E-07  5946   0.177E-02
   1 F= -.21088245E+03 E0= -.21088245E+03  d E =-.254500E-62  mag=     5.0000
  in kB     -29.01582   -59.92686    -5.21964    -1.33780    -1.22084     2.19923
  largest force 1393.1 meV/Å
point 10
DAV:  13    -0.210896762220E+03   -0.66271E-06   -0.11366E-06  6104   0.211E-02
   1 F= -.21089676E+03 E0= -.21089676E+03  d E =-.841214E-12  mag=     5.0000
  in kB     -11.74674   -56.56082    -3.89953    -0.31176    -1.18551     0.56916
  largest force 299.9 meV/Å
point 11
DAV:  11    -0.210908829007E+03    0.10780E-06   -0.14887E-06  6702   0.279E-02
   1 F= -.21090883E+03 E0= -.21090883E+03  d E =-.939733E-70  mag=     5.0000
  in kB      -8.99255   -52.71569    -3.64250     0.53178    -0.37688     0.22556
  largest force 386.0 meV/Å
point 12
DAV:  11    -0.210935688607E+03    0.12606E-05   -0.41388E-06  8796   0.381E-02
   1 F= -.21093569E+03 E0= -.21093569E+03  d E =-.214356E-63  mag=     5.0000
  in kB      -4.80550   -47.69484    -3.30645     0.85372     0.00902     1.03180
  largest force 499.0 meV/Å
point 13
DAV:  15    -0.210974359189E+03   -0.11724E-06   -0.92416E-07  6354   0.242E-02
   1 F= -.21097436E+03 E0= -.21097436E+03  d E =-.311426E-52  mag=     5.0000
  in kB       3.39287   -41.46005    -1.97497    -0.20974    -2.20792     1.24699
  largest force 362.0 meV/Å
point 14
DAV:  16    -0.211013507221E+03    0.23028E-08   -0.80309E-07  6046   0.152E-02
   1 F= -.21101351E+03 E0= -.21101351E+03  d E =-.222982E-45  mag=     5.0000
  in kB       1.15251   -41.09261    -3.40977    -0.42096    -0.43289     3.03258
  largest force 790.4 meV/Å
point 15
DAV:  15    -0.211058519675E+03   -0.15784E-06   -0.95429E-07  6178   0.199E-02
   1 F= -.21105852E+03 E0= -.21105852E+03  d E =-.964259E-36  mag=     5.0000
  in kB      -2.94763   -38.45195    -5.23919    -0.40971     0.30021     1.54415
  largest force 476.6 meV/Å
point 16
DAV:  16    -0.211100549017E+03   -0.51330E-06   -0.10104E-06  6332   0.153E-02
   1 F= -.21110055E+03 E0= -.21110055E+03  d E =-.986555E-38  mag=     5.0000
  in kB      -7.78384   -31.68899    -4.96295    -0.54060     0.28559    -2.26883
  largest force 816.6 meV/Å
point 17
DAV:  17    -0.211106716247E+03   -0.10006E-05   -0.75785E-07  6062   0.168E-02
   1 F= -.21110672E+03 E0= -.21110672E+03  d E =-.363193E-33  mag=     5.0000
  in kB     -18.22078   -36.18685    -6.19449     3.97964    -0.50352    -7.56252
  largest force 2432.3 meV/Å
point 18
DAV:  15    -0.211123771104E+03    0.58789E-06   -0.10764E-06  6612   0.190E-02
   1 F= -.21112377E+03 E0= -.21112377E+03  d E =-.236661E-36  mag=     5.0000
  in kB       2.96896   -31.59707    -2.12394    -2.55755    -4.29563     2.96669
  largest force 1075.3 meV/Å
```

The last point's cell, positions and forces are:

```
  volume of cell :      360.00
      direct lattice vectors                 reciprocal lattice vectors
     0.081257137 -0.301282876  5.288351810    -0.002897773  0.011551893  0.189797481
     7.828442880 -0.123307869  0.127027441     0.128653268  0.059477841  0.001411718
    -4.058084588  8.791992727 -0.597076257     0.001705064  0.114969894  0.006523755

 POSITION                                       TOTAL-FORCE (eV/Angst)
 -----------------------------------------------------------------------------------
     -1.13829      7.87456      4.40212         0.102189      0.264007      0.295135
     -2.73693      6.09782      1.62884        -0.002857     -0.070456      0.004015
      0.91749      2.89571      1.41004        -0.112246      0.115978      0.004539
      2.70001      5.65401      4.23472        -0.373111      0.368799     -0.294615
      1.13311      8.09305      1.62330         0.126517      0.008183     -0.103238
     -1.16793      3.20451      4.20860         0.061219      0.187615     -0.111123
      3.01561      0.44109      0.27422        -0.073175     -0.471040     -0.241689
     -2.28504      7.46916      4.04998        -0.001881     -0.001177     -0.010670
     -0.16587      2.66225      3.77343         0.121535     -0.042907     -0.093654
      4.20940     -0.18709      2.67390        -0.036500      0.043023      0.040245
      3.63231      5.07324      4.68056         0.789399     -0.538155      0.493535
      2.04729      2.97374      1.77290         0.332805     -0.053457      0.098830
      6.14122     -0.03729      1.75450        -0.099244     -0.071320      0.129665
      2.63193      6.90105      4.11242        -0.070586      0.264098     -0.039191
      4.32793      6.95330      1.58301         0.089779     -0.069798      0.039187
      5.76108      2.58258      4.93809        -0.281032     -0.147845      0.153019
     -1.44664      6.37581      1.50726        -0.050549      0.043275      0.002767
      0.15816      4.00304      1.31717        -0.109025      0.126606     -0.029767
      1.67226      4.93165      3.86309        -0.287729     -0.084846     -0.140701
     -0.13106      7.09341      4.18823        -0.030208      0.144989      0.079104
      1.26695      6.76846      1.57678         0.008517      0.050074      0.006226
      0.32227      1.86767      1.06056        -0.157928     -0.216322     -0.139732
      4.71968      4.86750      2.01665        -0.002163      0.164022     -0.023129
     -1.27562      4.56478      4.01938         0.034214     -0.008431     -0.020044
     -3.93688      8.54249     -0.00771        -0.004546      0.013771     -0.040237
      0.01032      5.51386      2.75073         0.026604     -0.018686     -0.058476
 -----------------------------------------------------------------------------------
    total drift:                               -0.001359      0.013122     -0.004451
```

The levels, in eV, are:

```
on the mesh  k = -0.2500 0.0000 0.3333  spin 1  highest filled -0.3084  lowest empty 2.9016
on the mesh  k = 0.0000 0.0000 0.0000  spin 2  highest filled -0.4821  lowest empty 2.7083
```

The gap is 2.7083 − (-0.3084) = 3.0167 eV.

The table follows the longest of each kind of bond that the unstrained crystal has, which are the contacts within 1.2 times an atom's nearest distance and under 1 Å longer than the sum of the covalent radii, or else under 1.1 times that sum, counting only a cation's distances to anions. Together, the steps are:

| strain (%) | stress (GPa) | energy (meV/atom) | volume (Å³/atom) | space group | gap on the mesh (eV) | cell's moment (μB) | largest atom's moment (μB) | longest Mn–O (Å) | longest N–O (Å) | longest Sn–O (Å) |
| --- | --- | --- | --- | --- | --- | --- | --- | --- | --- | --- |
| 0.00 | -0.012 | 0.00 | 11.378 | P3 | 2.496 | 5.00 | 4.28 | 2.166 | 1.338 | 2.081 |
| 3.00 | 1.439 | 1.53 | 11.549 | P1 | 2.549 | 5.00 | 4.28 | 2.185 | 1.340 | 2.088 |
| 6.09 | 2.563 | 5.84 | 11.757 | P1 | 2.611 | 5.00 | 4.28 | 2.211 | 1.341 | 2.097 |
| 9.27 | 3.503 | 12.43 | 11.988 | P1 | 2.683 | 5.00 | 4.28 | 2.243 | 1.343 | 2.105 |
| 12.55 | 4.330 | 21.12 | 12.247 | P1 | 2.764 | 5.00 | 4.28 | 2.279 | 1.345 | 2.114 |
| 15.93 | 5.085 | 31.86 | 12.534 | P1 | 2.847 | 5.00 | 4.27 | 2.322 | 1.346 | 2.124 |
| 19.41 | 5.635 | 44.49 | 12.862 | P1 | 2.930 | 5.00 | 4.27 | 2.382 | 1.347 | 2.134 |
| 22.96 | 2.725 | 48.53 | 13.846 | P1 | 3.017 | 5.00 | 4.25 | 3.858 | 1.378 | 2.140 |

At step 7 the atoms were still moving when the relaxation stopped, with a force of 1075 meV/Å, so that row is no relaxed state. In the relaxed steps the other five stresses stay within 0.024 GPa of the unstrained cell's. The first step's rise in stress over its strain is 48.4 GPa, where the elastic tensor, calculated separately, gives 56.7 for a very small one. The work of a step is the mean of stress times volume at its two ends, times its logarithmic strain, summed over the components. Up to step 6 that comes to 44.6 meV per atom, against a rise in energy of 44.5.

The stress was at its highest in the last relaxed step, and the next step did not settle, so that stress, 5.63 GPa at a strain of 19.4%, is only a lower bound on this path's strength.

### The pull along [0 0 1]

In Cartesian axes the pull is along (0.00, 0.00, 1.00). Each step adds a strain of 3% to the last cell. Step 5, where the stress falls, started without a guess.

Step 1:

```
point 1
DAV:  20    -0.212327514051E+03    0.11547E-05   -0.18109E-06  3952   0.210E-02
   1 F= -.21232751E+03 E0= -.21232751E+03  d E =-.253592E-60  mag=     4.9999
  in kB     -12.67858   -12.67858   -24.85620     0.00046     0.00000     0.00000
  largest force 280.0 meV/Å
point 2
DAV:  12    -0.212353569609E+03    0.61085E-06   -0.91052E-07  3608   0.130E-02
   1 F= -.21235357E+03 E0= -.21235357E+03  d E =-.271931E-19  mag=     5.0000
  in kB      -7.60579    -7.60579   -10.00397     0.00039     0.00000     0.00000
  largest force 142.4 meV/Å
point 3
DAV:  13    -0.212341700349E+03    0.11014E-05   -0.51017E-06  4768   0.230E-02
   1 F= -.21234170E+03 E0= -.21234170E+03  d E =-.110622E-27  mag=     5.0000
  in kB      -4.37294    -4.37294    -9.79319     0.00050    -0.00000     0.00000
  largest force 190.4 meV/Å
point 4
DAV:  13    -0.212361518287E+03   -0.10959E-07   -0.13612E-06  3560   0.201E-02
   1 F= -.21236152E+03 E0= -.21236152E+03  d E =-.483413E-24  mag=     5.0000
  in kB      -3.21026    -3.21026   -13.29681     0.00042    -0.00000     0.00000
  largest force 54.4 meV/Å
point 5
DAV:  10    -0.212361798932E+03   -0.91264E-06   -0.11695E-06  3432   0.214E-02
   1 F= -.21236180E+03 E0= -.21236180E+03  d E =-.968597E-23  mag=     5.0000
  in kB      -4.90368    -4.90368   -12.67935     0.00043     0.00000     0.00000
  largest force 16.9 meV/Å
point 6
DAV:   9    -0.212362044287E+03    0.20926E-06   -0.14222E-06  3464   0.197E-02
   1 F= -.21236204E+03 E0= -.21236204E+03  d E =-.280492E-21  mag=     5.0000
  in kB      -5.23192    -5.23192   -12.60889     0.00043     0.00000     0.00000
  largest force 9.0 meV/Å
```

The last point's cell, positions and forces are:

```
  volume of cell :      301.92
      direct lattice vectors                 reciprocal lattice vectors
     0.000000000  0.000000000  5.234804000     0.000000000 -0.000000000  0.191029120
     8.160696156  0.000000000  0.000000000     0.122538565  0.070747674 -0.000000000
    -4.080348078  7.067370184  0.000000000    -0.000000000  0.141495347  0.000000000

 POSITION                                       TOTAL-FORCE (eV/Angst)
 -----------------------------------------------------------------------------------
     -1.33578      7.06700      4.52166        -0.000234     -0.001278      0.001193
      5.45959      4.66842      1.92884         0.003482     -0.000565     -0.002688
      1.38793      2.39393      1.92884        -0.001252      0.003298     -0.002688
      2.70775      4.69069      4.52166        -0.000990      0.000842      0.001193
      5.39353      0.00502      1.92884        -0.002230     -0.002734     -0.002688
     -1.37197      2.37705      4.52166         0.001224      0.000436      0.001193
      2.80144      1.19096      4.59252        -0.003962      0.000990      0.005549
     -2.38881      6.38649      4.58020         0.004429     -0.002236     -0.000538
     -0.25611      1.80535      4.58020        -0.000278      0.004954     -0.000538
      4.34004      0.57076      1.98313         0.005843      0.000919      0.002459
      3.71103      4.04577      4.59252         0.002838      0.002936      0.005549
      2.40462      3.02341      1.98313        -0.002126     -0.005520      0.002459
      6.49391      0.56373      1.78032         0.000772     -0.002991      0.002340
      2.64492      5.94290      4.58020        -0.004151     -0.002718     -0.000538
      4.42554      5.34203      1.78032         0.002205      0.002164      0.002340
      5.72858      1.83064      4.59252         0.001123     -0.003926      0.005549
     -1.57793      5.39068      2.02164        -0.005391     -0.003707     -0.006235
      0.20084      3.00550      2.02164         0.005906     -0.002815     -0.006235
      1.55437      4.04669      4.41446         0.004585     -0.003251     -0.000661
     -0.20137      6.39015      4.41446         0.000523      0.005597     -0.000661
      1.37708      5.73855      2.02164        -0.000515      0.006522     -0.006235
      1.32160      1.16161      1.78032        -0.002977      0.000827      0.002340
      5.49638      3.47321      1.98313        -0.003718      0.004601      0.002459
     -1.35300      3.69790      4.41446        -0.005108     -0.002346     -0.000661
      0.00000      0.00000      0.51943         0.000000     -0.000000     -0.001649
      0.00000      4.71158      3.20035         0.000000     -0.000000     -0.002612
 -----------------------------------------------------------------------------------
    total drift:                                0.000334     -0.000212      0.011999
```

The levels, in eV, are:

```
on the mesh  k = 0.2500 0.0000 0.0000  spin 1  highest filled 1.4367  lowest empty 4.0207
on the mesh  k = 0.0000 0.0000 0.0000  spin 2  highest filled 0.6617  lowest empty 3.9517
```

The gap is 3.9517 − 1.4367 = 2.5150 eV.

Step 2:

```
point 1
DAV:  20    -0.212266579596E+03    0.88687E-06   -0.12363E-06  3856   0.215E-02
   1 F= -.21226658E+03 E0= -.21226658E+03  d E =-.245414E-46  mag=     5.0000
  in kB     -12.67998   -12.67998   -30.17088     0.00042     0.00000     0.00000
  largest force 279.1 meV/Å
point 2
DAV:  13    -0.212296042568E+03    0.96645E-06   -0.77470E-07  3472   0.142E-02
   1 F= -.21229604E+03 E0= -.21229604E+03  d E =-.169920E-15  mag=     5.0000
  in kB      -7.35358    -7.35358   -14.70532     0.00039     0.00000    -0.00000
  largest force 136.9 meV/Å
point 3
DAV:  12    -0.212298534669E+03   -0.69219E-06   -0.12235E-06  3632   0.243E-02
   1 F= -.21229853E+03 E0= -.21229853E+03  d E =-.908931E-12  mag=     5.0000
  in kB      -3.88003    -3.88003   -16.85251     0.00044     0.00000    -0.00000
  largest force 83.0 meV/Å
point 4
DAV:  12    -0.212302016612E+03   -0.86210E-06   -0.10524E-06  3448   0.209E-02
   1 F= -.21230202E+03 E0= -.21230202E+03  d E =-.114559E-17  mag=     5.0000
  in kB      -4.35333    -4.35333   -18.79610     0.00040    -0.00000     0.00000
  largest force 49.8 meV/Å
point 5
DAV:  11    -0.212302854027E+03    0.39802E-06   -0.66973E-07  3432   0.158E-02
   1 F= -.21230285E+03 E0= -.21230285E+03  d E =-.262003E-17  mag=     5.0000
  in kB      -5.32048    -5.32048   -17.80495     0.00041     0.00000     0.00000
  largest force 15.2 meV/Å
point 6
DAV:   9    -0.212302868303E+03   -0.54621E-06   -0.95650E-07  3424   0.196E-02
   1 F= -.21230287E+03 E0= -.21230287E+03  d E =-.161349E-17  mag=     5.0000
  in kB      -5.00028    -5.00028   -17.37250     0.00041     0.00000     0.00000
  largest force 11.7 meV/Å
point 7
DAV:   7    -0.212302957748E+03   -0.12205E-07   -0.16769E-06  4192   0.315E-02
   1 F= -.21230296E+03 E0= -.21230296E+03  d E =-.652905E-18  mag=     5.0000
  in kB      -4.82407    -4.82407   -17.49995     0.00041     0.00000    -0.00000
  largest force 4.1 meV/Å
```

The last point's cell, positions and forces are:

```
  volume of cell :      308.29
      direct lattice vectors                 reciprocal lattice vectors
     0.000000000  0.000000000  5.391848100     0.000000000 -0.000000000  0.185465165
     8.125390121  0.000000000  0.000000000     0.123071014  0.071055083 -0.000000000
    -4.062695060  7.036794260  0.000000000    -0.000000000  0.142110166  0.000000000

 POSITION                                       TOTAL-FORCE (eV/Angst)
 -----------------------------------------------------------------------------------
     -1.33477      7.03653      4.65497         0.001015     -0.001581     -0.000550
      5.43827      4.64631      1.98692         0.000802     -0.000478      0.000659
      1.38243      2.38652      1.98692         0.000013      0.000934      0.000659
      2.69850      4.67448      4.65497        -0.001877     -0.000089     -0.000550
      5.36739      0.00396      1.98692        -0.000815     -0.000456      0.000659
     -1.36373      2.36258      4.65497         0.000862      0.001670     -0.000550
      2.77035      1.19230      4.71863        -0.002041      0.002551      0.002045
     -2.37514      6.34175      4.75590        -0.001065     -0.002818     -0.001451
     -0.24185      1.80899      4.75590         0.002973      0.000487     -0.001451
      4.30700      0.55760      2.03566        -0.000361      0.001092     -0.001320
      3.71008      4.04145      4.71863         0.003230      0.000492      0.002045
      2.39209      3.02802      2.03566         0.001126     -0.000233     -0.001320
      6.45813      0.57059      1.80387         0.002718      0.002802      0.001383
      2.61699      5.92285      4.75590        -0.001908      0.002332     -0.001451
      4.40218      5.30761      1.80387        -0.003785      0.000953      0.001383
      5.70765      1.80304      4.71863        -0.001188     -0.003043      0.002045
     -1.57887      5.38345      2.12713         0.000873      0.000067     -0.001381
      0.18993      2.97772      2.12713        -0.000495      0.000722     -0.001381
      1.55668      4.01821      4.50974         0.001164     -0.000747     -0.001359
     -0.19552      6.37581      4.50974         0.000064      0.001382     -0.001359
      1.38895      5.71241      2.12713        -0.000378     -0.000790     -0.001381
      1.32777      1.15859      1.80387         0.001068     -0.003754      0.001383
      5.48899      3.45117      2.03566        -0.000765     -0.000859     -0.001320
     -1.36116      3.67956      4.50974        -0.001229     -0.000635     -0.001359
      0.00000      0.00000      0.54397         0.000000     -0.000000      0.003792
      0.00000      4.69120      3.30128         0.000000     -0.000000      0.002129
 -----------------------------------------------------------------------------------
    total drift:                                0.000624     -0.000382     -0.005024
```

The levels, in eV, are:

```
on the mesh  k = 0.2500 0.0000 0.0000  spin 1  highest filled 1.2619  lowest empty 3.8613
on the mesh  k = 0.0000 0.0000 0.0000  spin 2  highest filled 0.4981  lowest empty 3.7991
```

The gap is 3.7991 − 1.2619 = 2.5372 eV.

Step 3:

```
point 1
DAV:  22    -0.212182991238E+03    0.67246E-06   -0.82254E-07  3416   0.184E-02
   1 F= -.21218299E+03 E0= -.21218299E+03  d E =-.417872E-13  mag=     4.9999
  in kB     -12.58119   -12.58119   -33.14506     0.00041     0.00000     0.00000
  largest force 277.8 meV/Å
point 2
DAV:  11    -0.212204006529E+03    0.51635E-06   -0.33346E-06  4880   0.359E-02
   1 F= -.21220401E+03 E0= -.21220401E+03  d E =-.147581E-65  mag=     5.0000
  in kB      -8.89556    -8.89556   -16.32482     0.00038     0.00000    -0.00000
  largest force 276.3 meV/Å
point 3
DAV:  14    -0.212211159486E+03   -0.21223E-06   -0.91057E-07  3376   0.214E-02
   1 F= -.21221116E+03 E0= -.21221116E+03  d E =-.287547E-12  mag=     5.0000
  in kB      -3.07023    -3.07023   -18.65480     0.00044     0.00000    -0.00000
  largest force 151.4 meV/Å
point 4
DAV:  11    -0.212218149621E+03   -0.12089E-06   -0.29030E-06  4568   0.348E-02
   1 F= -.21221815E+03 E0= -.21221815E+03  d E =-.657312E-16  mag=     5.0000
  in kB      -3.40423    -3.40423   -22.60637     0.00040    -0.00000    -0.00000
  largest force 76.8 meV/Å
point 5
DAV:  11    -0.212220153197E+03    0.36879E-06   -0.89913E-07  3472   0.190E-02
   1 F= -.21222015E+03 E0= -.21222015E+03  d E =-.761237E-16  mag=     5.0000
  in kB      -5.02900    -5.02900   -20.93063     0.00041    -0.00000    -0.00000
  largest force 19.9 meV/Å
point 6
DAV:  10    -0.212220291370E+03   -0.54463E-06   -0.20012E-06  3832   0.273E-02
   1 F= -.21222029E+03 E0= -.21222029E+03  d E =-.789079E-15  mag=     5.0000
  in kB      -5.12784    -5.12784   -20.22463     0.00040     0.00000     0.00000
  largest force 17.4 meV/Å
point 7
DAV:   9    -0.212220263955E+03   -0.12786E-06   -0.10507E-06  3472   0.194E-02
   1 F= -.21222026E+03 E0= -.21222026E+03  d E =-.152554E-15  mag=     5.0000
  in kB      -4.91151    -4.91151   -20.62312     0.00040     0.00000    -0.00000
  largest force 9.4 meV/Å
```

The last point's cell, positions and forces are:

```
  volume of cell :      314.97
      direct lattice vectors                 reciprocal lattice vectors
     0.000000000  0.000000000  5.553603500     0.000000000 -0.000000000  0.180063269
     8.092473680  0.000000029  0.000000000     0.123571610  0.071344103 -0.000000000
    -4.046236865  7.008287772  0.000000000    -0.000000001  0.142688204  0.000000000

 POSITION                                       TOTAL-FORCE (eV/Angst)
 -----------------------------------------------------------------------------------
      2.71224      0.00074      4.79049        -0.002537     -0.000673     -0.002618
      5.41988      4.62636      2.04838         0.000797     -0.001382      0.002251
      1.37598      2.38057      2.04838         0.000798      0.001381      0.002251
      2.69076      4.65905      4.79049         0.000686      0.002534     -0.002618
      5.34284      0.00135      2.04838        -0.001595      0.000001      0.002251
      6.73572      2.34850      4.79049         0.001852     -0.001861     -0.002618
      2.73931      1.19470      4.83975        -0.002908      0.000856     -0.006161
     -2.35949      6.30065      4.93866         0.002409      0.001038      0.000943
     -0.23054      1.81459      4.93866        -0.002103      0.001567      0.000943
      4.27561      0.54272      2.09142         0.002240      0.000522      0.009088
      3.71122      4.03862      4.83975         0.002195      0.002090     -0.006161
      2.37844      3.03414      2.09142        -0.000668     -0.002201      0.009088
      6.42259      0.57345      1.82385        -0.000636     -0.001111     -0.007704
      2.59003      5.90134      4.93866        -0.000306     -0.002605      0.000943
      4.38456      5.27540      1.82385         0.001280      0.000005     -0.007704
      5.68818      1.77497      4.83975         0.000713     -0.002946     -0.006161
     -1.58255      5.37796      2.24378         0.000541     -0.000773      0.004733
      0.18006      2.94878      2.24378         0.000399      0.000855      0.004733
      1.56060      3.99244      4.60987        -0.001513     -0.001517      0.000286
     -0.19162      6.36359      4.60987         0.002070     -0.000552      0.000286
      1.40249      5.68983      2.24378        -0.000940     -0.000082      0.004733
      1.33156      1.15944      1.82385        -0.000644      0.001106     -0.007704
      5.48466      3.43142      2.09142        -0.001572      0.001679      0.009088
     -1.36898      3.66055      4.60987        -0.000557      0.002068      0.000286
      0.00000      0.00000      0.56466        -0.000000      0.000000     -0.001845
     -0.00000      4.67219      3.40918         0.000000      0.000000     -0.000611
 -----------------------------------------------------------------------------------
    total drift:                                0.000104     -0.000073     -0.010256
```

The levels, in eV, are:

```
on the mesh  k = 0.2500 0.0000 0.0000  spin 1  highest filled 1.0839  lowest empty 3.7068
on the mesh  k = 0.0000 0.0000 0.0000  spin 2  highest filled 0.3323  lowest empty 3.6501
```

The gap is 3.6501 − 1.0839 = 2.5662 eV.

Step 4:

```
point 1
DAV:  22    -0.212085441395E+03   -0.39185E-06   -0.81386E-07  3488   0.189E-02
   1 F= -.21208544E+03 E0= -.21208544E+03  d E =-.315899E-28  mag=     4.9999
  in kB     -13.08052   -13.08052   -34.25021     0.00040    -0.00000     0.00000
  largest force 270.2 meV/Å
point 2
DAV:  11    -0.212104475300E+03   -0.12753E-05   -0.46276E-06  5440   0.369E-02
   1 F= -.21210448E+03 E0= -.21210448E+03  d E =-.133379E-18  mag=     5.0000
  in kB      -9.42798    -9.42798   -17.12029     0.00040     0.00000     0.00000
  largest force 311.9 meV/Å
point 3
DAV:  13    -0.212116318073E+03   -0.91450E-06   -0.27807E-06  4208   0.241E-02
   1 F= -.21211632E+03 E0= -.21211632E+03  d E =-.274123E-14  mag=     5.0000
  in kB      -1.77996    -1.77996   -20.32906     0.00043     0.00000     0.00000
  largest force 145.6 meV/Å
point 4
DAV:  11    -0.212122008906E+03   -0.71424E-06   -0.13379E-06  3904   0.286E-02
   1 F= -.21212201E+03 E0= -.21212201E+03  d E =-.327880E-18  mag=     5.0000
  in kB      -4.29599    -4.29599   -23.77890     0.00041    -0.00000     0.00000
  largest force 49.9 meV/Å
point 5
DAV:  12    -0.212123336349E+03    0.36968E-06   -0.64711E-07  3232   0.198E-02
   1 F= -.21212334E+03 E0= -.21212334E+03  d E =-.312131E-14  mag=     5.0000
  in kB      -5.43031    -5.43031   -22.44159     0.00040    -0.00000     0.00000
  largest force 26.2 meV/Å
point 6
DAV:  10    -0.212123209873E+03   -0.60999E-06   -0.13681E-06  3536   0.220E-02
   1 F= -.21212321E+03 E0= -.21212321E+03  d E =-.252703E-15  mag=     5.0000
  in kB      -5.10757    -5.10757   -21.48298     0.00041     0.00000    -0.00000
  largest force 27.1 meV/Å
point 7
DAV:   8    -0.212123505698E+03    0.44851E-06   -0.50237E-06  5536   0.331E-02
   1 F= -.21212351E+03 E0= -.21212351E+03  d E =-.168222E-14  mag=     5.0000
  in kB      -4.78981    -4.78981   -21.93450     0.00041    -0.00000     0.00000
  largest force 5.9 meV/Å
point 8
DAV:   7    -0.212123371108E+03   -0.12428E-06   -0.12061E-05  7192   0.375E-02
   1 F= -.21212337E+03 E0= -.21212337E+03  d E =-.241241E-15  mag=     5.0000
  in kB      -4.74431    -4.74431   -21.68647     0.00041     0.00000     0.00000
  largest force 14.9 meV/Å
point 9
DAV:   9    -0.212123258254E+03   -0.69174E-06   -0.98381E-07  3456   0.195E-02
   1 F= -.21212326E+03 E0= -.21212326E+03  d E =-.428434E-16  mag=     5.0000
  in kB      -5.01512    -5.01512   -21.74666     0.00041     0.00000     0.00000
  largest force 14.9 meV/Å
```

The last point's cell, positions and forces are:

```
  volume of cell :      321.82
      direct lattice vectors                 reciprocal lattice vectors
     0.000000000  0.000000000  5.720211600     0.000000000 -0.000000000  0.174818708
     8.059945600  0.000000029  0.000000000     0.124070316  0.071632031 -0.000000000
    -4.029972825  6.980117628  0.000000000    -0.000000001  0.143264061  0.000000000

 POSITION                                       TOTAL-FORCE (eV/Angst)
 -----------------------------------------------------------------------------------
      2.69387      0.00349      4.92667         0.001203     -0.004127      0.004662
     -2.65721      4.60445      2.11389         0.003663     -0.010252     -0.003033
      1.37100      2.37668      2.11389         0.007047      0.008299     -0.003033
      2.68606      4.64542      4.92667        -0.004175      0.001022      0.004662
      1.28621      6.97910      2.11389        -0.010710      0.001954     -0.003033
      6.70999      2.33121      4.92667         0.002973      0.003105      0.004662
      2.70096      1.19878      4.94869         0.000917     -0.001899     -0.001818
     -2.34066      6.26121      5.13666         0.007913      0.001142     -0.005926
     -0.22206      1.82245      5.13666        -0.004946      0.006282     -0.005926
      4.24159      0.52705      2.14623         0.009402     -0.006615      0.006474
      3.71767      4.04162      4.94869        -0.002103      0.000156     -0.001818
      2.36562      3.04327      2.14623        -0.010430     -0.004835      0.006474
      6.38375      0.57374      1.84491         0.009968      0.006574     -0.005413
      2.56272      5.87658      5.13666        -0.002968     -0.007424     -0.005926
      4.37120      5.24162      1.84491        -0.010677      0.005345     -0.005413
      5.67129      1.73971      4.94869         0.001187      0.001743     -0.001818
     -1.59075      5.37005      2.37336        -0.000502     -0.002070     -0.003289
      0.17475      2.91746      2.37336         0.002044      0.000600     -0.003289
      1.56860      3.96839      4.71031         0.010985      0.005605      0.008325
     -0.19105      6.35437      4.71031        -0.010347      0.006710      0.008325
      1.41600      5.67272      2.37336        -0.001541      0.001470     -0.003289
      1.33497      1.16476      1.84491         0.000709     -0.011920     -0.005413
      5.48271      3.40980      2.14623         0.001028      0.011450      0.006474
     -1.37755      3.63748      4.71031        -0.000638     -0.012316      0.008325
      0.00000      0.00000      0.59043        -0.000000     -0.000000      0.001935
     -0.00000      4.65341      3.52385        -0.000000     -0.000000     -0.001876
 -----------------------------------------------------------------------------------
    total drift:                                0.000207     -0.000121      0.027842
```

The levels, in eV, are:

```
on the mesh  k = 0.2500 0.0000 0.0000  spin 1  highest filled 0.9061  lowest empty 3.5633
on the mesh  k = 0.0000 0.0000 0.0000  spin 2  highest filled 0.1676  lowest empty 3.5124
```

The gap is 3.5124 − 0.9061 = 2.6063 eV.

Step 5:

```
point 1
DAV:  22    -0.211982794003E+03   -0.29223E-06   -0.75481E-07  3440   0.193E-02
   1 F= -.21198279E+03 E0= -.21198279E+03  d E =-.100951E-10  mag=     4.9999
  in kB     -13.94828   -13.94828   -33.58266     0.00040     0.00000     0.00000
  largest force 252.7 meV/Å
point 2
DAV:  13    -0.212014123474E+03    0.80170E-06   -0.87000E-07  3848   0.250E-02
   1 F= -.21201412E+03 E0= -.21201412E+03  d E =-.851728E-72  mag=     5.0000
  in kB      -8.20380    -8.20380   -17.67990     0.00043     0.00000     0.00000
  largest force 178.2 meV/Å
point 3
DAV:  11    -0.212017356742E+03    0.51544E-06   -0.28369E-06  4640   0.242E-02
   1 F= -.21201736E+03 E0= -.21201736E+03  d E =-.121904E-10  mag=     5.0000
  in kB      -1.95384    -1.95384   -20.15134     0.00043    -0.00000    -0.00000
  largest force 76.7 meV/Å
point 4
DAV:  11    -0.212021429619E+03   -0.14171E-06   -0.12527E-06  3680   0.256E-02
   1 F= -.21202143E+03 E0= -.21202143E+03  d E =-.745533E-67  mag=     5.0000
  in kB      -4.59472    -4.59472   -21.58619     0.00045     0.00000    -0.00000
  largest force 65.3 meV/Å
point 5
DAV:  10    -0.212022348236E+03    0.52395E-06   -0.95924E-07  3792   0.187E-02
   1 F= -.21202235E+03 E0= -.21202235E+03  d E =-.465497E-58  mag=     5.0000
  in kB      -5.42452    -5.42452   -21.01974     0.00043     0.00000     0.00000
  largest force 26.2 meV/Å
point 6
DAV:   9    -0.212022733734E+03   -0.39197E-06   -0.89725E-07  3608   0.267E-02
   1 F= -.21202273E+03 E0= -.21202273E+03  d E =-.946131E-53  mag=     5.0000
  in kB      -4.80541    -4.80541   -20.29044     0.00044    -0.00000     0.00000
  largest force 16.0 meV/Å
point 7
DAV:   9    -0.212022585781E+03    0.63664E-06   -0.78629E-07  3320   0.171E-02
   1 F= -.21202259E+03 E0= -.21202259E+03  d E =-.149278E-49  mag=     5.0000
  in kB      -4.85040    -4.85040   -20.55654     0.00044     0.00000     0.00000
  largest force 5.4 meV/Å
```

The last point's cell, positions and forces are:

```
  volume of cell :      328.45
      direct lattice vectors                 reciprocal lattice vectors
     0.000000000  0.000000000  5.891817900    -0.000000000 -0.000000000  0.169726902
     8.023091781 -0.000000000  0.000000000     0.124640229  0.071961070 -0.000000000
    -4.011545890  6.948201299  0.000000000     0.000000000  0.143922140 -0.000000000

 POSITION                                       TOTAL-FORCE (eV/Angst)
 -----------------------------------------------------------------------------------
      2.67808      0.00411      5.07320        -0.002208      0.002884     -0.003640
      5.37938      4.57842      2.17826        -0.001819      0.001288      0.001853
      1.36838      2.36947      2.17826        -0.000206     -0.002219      0.001853
      2.67607      4.62686      5.07320         0.003602      0.000470     -0.003640
      5.28688      0.00031      2.17826         0.002025      0.000931      0.001853
      6.68049      2.31723      5.07320        -0.001394     -0.003355     -0.003640
      2.66721      1.20000      5.08321        -0.001951     -0.002759     -0.004018
     -2.31413      6.21734      5.34293         0.001902      0.001293      0.001867
     -0.21576      1.83544      5.34293        -0.002071      0.001000      0.001867
      4.20828      0.51954      2.21648        -0.000168     -0.000820      0.004561
      3.71717      4.03833      5.08321        -0.001414      0.003069     -0.004018
      2.35734      3.04395      2.21648        -0.000626      0.000555      0.004561
      6.34156      0.57336      1.86038        -0.001155      0.000903      0.005202
      2.52989      5.84363      5.34293         0.000169     -0.002294      0.001867
      4.35577      5.20527      1.86038        -0.000205     -0.001452      0.005202
      5.65025      1.70987      5.08321         0.003364     -0.000310     -0.004018
     -1.59818      5.35484      2.48754        -0.003305     -0.001252     -0.002074
      0.17321      2.88672      2.48754         0.002737     -0.002236     -0.002074
      1.57527      3.94435      4.80319         0.000309     -0.000526     -0.003939
     -0.19199      6.34025      4.80319         0.000301      0.000530     -0.003939
      1.42497      5.65485      2.48754         0.000568      0.003488     -0.002074
      1.33731      1.16957      1.86038         0.001360      0.000549      0.005202
      5.46902      3.38471      2.21648         0.000794      0.000265      0.004561
     -1.38327      3.61181      4.80319        -0.000610     -0.000005     -0.003939
      0.00000      0.00000      0.61394         0.000000     -0.000000      0.003490
      0.00000      4.63213      3.62844         0.000000     -0.000000     -0.002929
 -----------------------------------------------------------------------------------
    total drift:                                0.000200     -0.000114     -0.094237
```

The levels, in eV, are:

```
on the mesh  k = 0.2500 0.0000 0.0000  spin 1  highest filled 0.7535  lowest empty 3.4390
on the mesh  k = 0.0000 0.0000 0.0000  spin 2  highest filled 0.0167  lowest empty 3.3919
```

The gap is 3.3919 − 0.7535 = 2.6384 eV.

The table follows the longest of each kind of bond that the unstrained crystal has, which are the contacts within 1.2 times an atom's nearest distance and under 1 Å longer than the sum of the covalent radii, or else under 1.1 times that sum, counting only a cation's distances to anions. Together, the steps are:

| strain (%) | stress (GPa) | energy (meV/atom) | volume (Å³/atom) | space group | gap on the mesh (eV) | cell's moment (μB) | largest atom's moment (μB) | longest Mn–O (Å) | longest N–O (Å) | longest Sn–O (Å) |
| --- | --- | --- | --- | --- | --- | --- | --- | --- | --- | --- |
| 0.00 | -0.007 | 0.00 | 11.378 | P3 | 2.496 | 5.00 | 4.28 | 2.166 | 1.338 | 2.081 |
| 3.00 | 0.743 | 0.90 | 11.612 | P3 | 2.515 | 5.00 | 4.29 | 2.169 | 1.339 | 2.083 |
| 6.09 | 1.242 | 3.17 | 11.857 | P3 | 2.537 | 5.00 | 4.29 | 2.173 | 1.338 | 2.086 |
| 9.27 | 1.565 | 6.36 | 12.114 | P3 | 2.566 | 5.00 | 4.29 | 2.177 | 1.338 | 2.088 |
| 12.55 | 1.688 | 10.09 | 12.378 | P3 | 2.606 | 5.00 | 4.30 | 2.179 | 1.338 | 2.090 |
| 15.93 | 1.579 | 13.96 | 12.633 | P3 | 2.638 | 5.00 | 4.30 | 2.183 | 1.339 | 2.092 |

In the relaxed steps the other five stresses stay within 0.027 GPa of the unstrained cell's. The first step's rise in stress over its strain is 25.0 GPa, where the elastic tensor, calculated separately, gives 29.4 for a very small one. The work of a step is the mean of stress times volume at its two ends, times its logarithmic strain, summed over the components. Up to step 4 that comes to 9.7 meV per atom, against a rise in energy of 10.1.

The highest stress is 1.69 GPa, at step 4, so the peak lies at a strain between 9.3 and 15.9%. If the curve bends downwards, no step rises by more than the one before it, so the peak is at most 2 × 1.565 − 1.242 = 1.89 GPa. The strength is then 1.69 to 1.89 GPa. At step 5 the bond that has stretched most in proportion, which need not be the longest, is Mn–O, from 2.17 Å at rest to 2.18.

### The shear on (0 −1 0) along [0 0 1]

In Cartesian axes the plane's normal is (0.00, -1.00, 0.00), and the side that it faces slides along (0.00, 0.00, 1.00). Each step adds a strain of 4% to the last cell.

Step 1:

```
point 1
DAV:  22    -0.212328459649E+03    0.67221E-06   -0.66555E-07  5934   0.193E-02
   1 F= -.21232846E+03 E0= -.21232846E+03  d E =-.698507E-11  mag=     5.0000
  in kB      -7.88705    -4.69437    -4.72395    -1.56507    15.52471    -0.02941
  largest force 330.7 meV/Å
point 2
DAV:  12    -0.212354154722E+03    0.91297E-06   -0.31850E-06  7282   0.216E-02
   1 F= -.21235415E+03 E0= -.21235415E+03  d E =-.935922E-16  mag=     5.0000
  in kB      -7.65969    -6.84461    -4.65657    -0.11424     6.67765     0.82203
  largest force 153.3 meV/Å
point 3
DAV:  13    -0.212344693301E+03   -0.75910E-06   -0.11515E-06  5700   0.206E-02
   1 F= -.21234469E+03 E0= -.21234469E+03  d E =-.213394E-17  mag=     5.0000
  in kB      -4.47268    -4.28263    -4.81869     0.72003     4.92980    -1.89492
  largest force 140.3 meV/Å
point 4
DAV:  11    -0.212359190273E+03   -0.70946E-06   -0.24784E-06  7054   0.275E-02
   1 F= -.21235919E+03 E0= -.21235919E+03  d E =-.467476E-12  mag=     5.0000
  in kB      -3.76047    -4.30509    -5.33790     0.32342     6.92162     0.18049
  largest force 68.2 meV/Å
point 5
DAV:   9    -0.212357591188E+03    0.68815E-06   -0.11496E-05 12330   0.375E-02
   1 F= -.21235759E+03 E0= -.21235759E+03  d E =-.476535E-11  mag=     5.0000
  in kB      -4.81551    -4.96698    -5.04556     0.26033     7.08538    -0.10958
  largest force 76.0 meV/Å
point 6
DAV:  10    -0.212359729653E+03   -0.32631E-06   -0.94608E-07  6514   0.194E-02
   1 F= -.21235973E+03 E0= -.21235973E+03  d E =-.283805E-11  mag=     5.0000
  in kB      -5.04019    -4.96541    -5.23498     0.03348     6.99136    -0.02948
  largest force 13.1 meV/Å
point 7
DAV:   8    -0.212359701217E+03    0.21964E-06   -0.13682E-06  5934   0.212E-02
   1 F= -.21235970E+03 E0= -.21235970E+03  d E =-.715888E-11  mag=     5.0000
  in kB      -5.22478    -5.12339    -5.14710     0.08305     6.96347     0.05688
  largest force 11.2 meV/Å
point 8
DAV:   7    -0.212359685475E+03   -0.28245E-06   -0.17302E-06  6632   0.164E-02
   1 F= -.21235969E+03 E0= -.21235969E+03  d E =-.518714E-11  mag=     5.0000
  in kB      -5.17372    -5.18503    -5.16449     0.01650     6.98061     0.02872
  largest force 2.9 meV/Å
```

The last point's cell, positions and forces are:

```
  volume of cell :      296.00
      direct lattice vectors                 reciprocal lattice vectors
    -0.001026117 -0.000000000  5.086117101     0.000033395  0.007878220  0.196613647
     8.204996631  0.006529161 -0.001655253     0.121820942  0.070395138  0.000024577
    -4.096786556  7.089713506 -0.283385774    -0.000112189  0.140984594 -0.000000023

 POSITION                                       TOTAL-FORCE (eV/Angst)
 -----------------------------------------------------------------------------------
      2.75890      0.02006      4.41918         0.000137      0.000184      0.001775
      5.48595      4.70172      1.67484         0.000606     -0.000461      0.000288
      1.41352      2.39215      1.75316         0.001892      0.000639      0.001433
      2.71726      4.70104      4.18417         0.001145     -0.000678     -0.001830
      1.31295      7.08510      1.62272        -0.000201      0.001297     -0.000620
     -1.36184      2.38665      4.29603        -0.000341     -0.000940     -0.000182
      2.82208      1.21178      4.44673        -0.000220     -0.001379      0.001001
     -2.39363      6.43406      4.17794         0.001011      0.001865      0.000829
     -0.25864      1.79136      4.33945         0.000321      0.000353     -0.000388
      4.36495      0.57625      1.96350         0.000012     -0.000248     -0.000654
      3.71553      4.05044      4.26841        -0.000493      0.000506      0.000124
      2.42828      3.02438      1.75884        -0.001852     -0.000433      0.002167
      6.51717      0.54457      1.76309        -0.000660     -0.001476      0.000728
      2.66796      5.95596      4.18123         0.000926     -0.001571     -0.001412
      4.46842      5.39819      1.52530        -0.001089      0.000492     -0.000022
      5.77410      1.86986      4.40693         0.001118      0.001306     -0.000932
     -1.57217      5.38572      1.71617        -0.000232     -0.000743     -0.001709
      0.22375      3.00473      1.78459         0.000460     -0.001529      0.001237
      1.55589      4.07049      4.12543         0.000756     -0.000272     -0.000947
     -0.20293      6.42241      4.09527        -0.000604      0.001016      0.000376
      1.35780      5.75114      1.70537         0.000258     -0.000486      0.000167
      1.34772      1.15107      1.70719         0.000280      0.001462      0.000399
      5.49308      3.50855      1.77424        -0.001809      0.001645     -0.001069
     -1.32532      3.70641      4.16226         0.000398      0.000213      0.000223
      8.18625      0.01682      0.50347        -0.001608     -0.001027     -0.001257
     -0.00563      4.72920      2.91495        -0.000209      0.000265      0.000275
 -----------------------------------------------------------------------------------
    total drift:                                0.003274      0.004087      0.001892
```

The levels, in eV, are:

```
on the mesh  k = 0.5000 0.0000 0.0000  spin 1  highest filled 1.6318  lowest empty 4.1935
on the mesh  k = 0.0000 0.0000 0.0000  spin 2  highest filled 0.8432  lowest empty 4.1048
```

The gap is 4.1048 − 1.6318 = 2.4730 eV.

Step 2:

```
point 1
DAV:  22    -0.212249989322E+03    0.29855E-06   -0.63050E-07  6044   0.162E-02
   1 F= -.21224999E+03 E0= -.21224999E+03  d E =-.111621E-41  mag=     5.0000
  in kB      -9.31948    -9.67960    -4.22833    -1.92075    23.03298     0.07065
  largest force 370.1 meV/Å
point 2
DAV:  12    -0.212275877528E+03    0.94952E-06   -0.20147E-06  6852   0.204E-02
   1 F= -.21227588E+03 E0= -.21227588E+03  d E =-.476941E-14  mag=     5.0000
  in kB      -8.05999    -6.96394    -4.79720     0.36418    13.56941     0.82889
  largest force 205.4 meV/Å
point 3
DAV:  12    -0.212261787797E+03    0.11754E-05   -0.65734E-06  9132   0.283E-02
   1 F= -.21226179E+03 E0= -.21226179E+03  d E =-.263556E-13  mag=     5.0000
  in kB      -3.83384    -3.89029    -4.72346     0.19225    11.48508    -2.09574
  largest force 173.6 meV/Å
point 4
DAV:  11    -0.212281671492E+03    0.91518E-06   -0.34694E-06  8368   0.303E-02
   1 F= -.21228167E+03 E0= -.21228167E+03  d E =-.387790E-89  mag=     5.0000
  in kB      -3.18712    -3.48357    -5.56500     0.22073    13.77840    -0.10934
  largest force 109.3 meV/Å
point 5
DAV:  10    -0.212281410388E+03    0.44287E-06   -0.10535E-06  6792   0.228E-02
   1 F= -.21228141E+03 E0= -.21228141E+03  d E =-.356547E-88  mag=     5.0000
  in kB      -4.48164    -5.00568    -5.22023    -0.34457    14.16039    -0.06463
  largest force 75.2 meV/Å
point 6
DAV:   9    -0.212282218521E+03   -0.37846E-07   -0.15982E-06  7036   0.245E-02
   1 F= -.21228222E+03 E0= -.21228222E+03  d E =-.312140E-87  mag=     5.0000
  in kB      -5.31777    -4.98827    -5.11449     0.08473    14.00970    -0.09329
  largest force 17.5 meV/Å
point 7
DAV:   9    -0.212282012333E+03   -0.35986E-06   -0.24312E-06  7636   0.199E-02
   1 F= -.21228201E+03 E0= -.21228201E+03  d E =-.198210E-87  mag=     5.0000
  in kB      -5.27579    -5.28353    -5.26165     0.06675    13.86699     0.00995
  largest force 35.9 meV/Å
point 8
DAV:   9    -0.212282375181E+03    0.17762E-06   -0.14376E-06  6170   0.238E-02
   1 F= -.21228238E+03 E0= -.21228238E+03  d E =-.224163E-21  mag=     5.0000
  in kB      -5.06191    -5.01196    -5.18039     0.01726    13.96208    -0.02853
  largest force 12.6 meV/Å
point 9
DAV:   8    -0.212282286826E+03   -0.14793E-06   -0.15891E-06  6576   0.234E-02
   1 F= -.21228229E+03 E0= -.21228229E+03  d E =-.281052E-21  mag=     5.0000
  in kB      -4.81000    -5.26283    -5.32642    -0.07893    13.88218     0.04571
  largest force 25.7 meV/Å
point 10
DAV:   8    -0.212282427260E+03    0.15192E-06   -0.12650E-06  6302   0.195E-02
   1 F= -.21228243E+03 E0= -.21228243E+03  d E =-.158451E-20  mag=     5.0000
  in kB      -5.03938    -5.06549    -5.24127    -0.02024    13.90762     0.01986
  largest force 11.9 meV/Å
```

The last point's cell, positions and forces are:

```
  volume of cell :      296.67
      direct lattice vectors                 reciprocal lattice vectors
    -0.008025746 -0.000000681  5.098678282     0.000292740  0.015751531  0.196129723
     8.208082649  0.011969318 -0.013212540     0.121728846  0.070355372  0.000191621
    -4.092839888  7.082963166 -0.562736605    -0.000205706  0.141064958 -0.000000305

 POSITION                                       TOTAL-FORCE (eV/Angst)
 -----------------------------------------------------------------------------------
      2.75159      0.03316      4.45311         0.000857     -0.000238     -0.004177
      5.48365      4.72060      1.46859         0.003276      0.000936      0.000619
      1.42552      2.38496      1.64217        -0.000707     -0.000373     -0.001572
      2.71030      4.69180      3.98056        -0.001395      0.002553      0.002597
      1.30321      7.06280      1.37766         0.003925      0.002863      0.000761
     -1.34548      2.38579      4.20362        -0.003140     -0.002501      0.000541
      2.80897      1.22458      4.43766        -0.000319      0.003673     -0.009546
     -2.39142      6.43378      3.94649        -0.003865      0.000075     -0.001052
     -0.24880      1.78003      4.25654        -0.001902      0.003815      0.003332
      4.35625      0.56885      2.00799        -0.008753     -0.003357      0.007275
      3.70867      4.04335      4.07631        -0.001058     -0.001052      0.010097
      2.43081      3.02929      1.60634         0.003852     -0.000517     -0.003406
      6.50212      0.52362      1.76296         0.004245      0.002014     -0.002330
      2.66214      5.94720      3.94096         0.000182      0.000273      0.001393
      4.48050      5.42559      1.27984        -0.001420      0.002175      0.001720
      5.79088      1.88885      4.34780         0.008003     -0.001216     -0.006631
     -1.56554      5.38149      1.51327         0.001729      0.001866     -0.000659
      0.22600      2.98073      1.64679         0.001034      0.002601     -0.002459
      1.54791      4.06673      3.94419        -0.001795      0.000103      0.002940
     -0.20110      6.43354      3.88373         0.000205     -0.002874      0.000474
      1.34299      5.73175      1.48749         0.007137     -0.000576      0.002900
      1.37296      1.14258      1.66180        -0.002243     -0.000675     -0.000340
      5.47425      3.53144      1.61343        -0.004364     -0.006230     -0.003485
     -1.30700      3.69933      4.01319        -0.002613     -0.000189     -0.002630
      8.17031      0.03901      0.48854        -0.002223     -0.004576      0.003335
     -0.01572      4.72628      2.73168         0.001354      0.001428      0.000301
 -----------------------------------------------------------------------------------
    total drift:                                0.001353     -0.004340     -0.002505
```

The levels, in eV, are:

```
on the mesh  k = 0.5000 0.0000 0.0000  spin 1  highest filled 1.6216  lowest empty 4.1765
on the mesh  k = 0.0000 0.0000 0.0000  spin 2  highest filled 0.8469  lowest empty 4.0821
```

The gap is 4.0821 − 1.6216 = 2.4605 eV.

Step 3:

```
point 1
DAV:  22    -0.212118127542E+03    0.53356E-06   -0.82575E-07  6066   0.172E-02
   1 F= -.21211813E+03 E0= -.21211813E+03  d E =-.213690E-54  mag=     4.9999
  in kB     -10.59778   -14.31015    -3.99732    -2.38128    30.91549     0.19519
  largest force 474.4 meV/Å
point 2
DAV:  11    -0.212148582288E+03    0.64166E-06   -0.50225E-06  8976   0.344E-02
   1 F= -.21214858E+03 E0= -.21214858E+03  d E =-.256303E-18  mag=     5.0000
  in kB      -7.30085    -7.32543    -4.75802     0.23966    20.80231     0.68465
  largest force 173.7 meV/Å
point 3
DAV:  12    -0.212135988029E+03   -0.12511E-05   -0.68183E-06  9388   0.257E-02
   1 F= -.21213599E+03 E0= -.21213599E+03  d E =-.157850E-12  mag=     5.0000
  in kB      -3.95307    -1.65296    -4.82172     0.72021    18.73586    -1.77882
  largest force 178.0 meV/Å
point 4
DAV:  11    -0.212153056340E+03    0.64974E-06   -0.30028E-06  7498   0.272E-02
   1 F= -.21215306E+03 E0= -.21215306E+03  d E =-.707052E-89  mag=     5.0000
  in kB      -3.58748    -3.87409    -5.48794     0.05020    20.68701    -0.08636
  largest force 70.9 meV/Å
point 5
DAV:   9    -0.212152476211E+03   -0.43833E-06   -0.12718E-05 11928   0.414E-02
   1 F= -.21215248E+03 E0= -.21215248E+03  d E =-.296527E-86  mag=     5.0000
  in kB      -5.24941    -4.88695    -5.18201    -0.04618    20.89987     0.05495
  largest force 36.0 meV/Å
point 6
DAV:   9    -0.212153494823E+03    0.13264E-06   -0.37592E-06  7910   0.253E-02
   1 F= -.21215349E+03 E0= -.21215349E+03  d E =-.715341E-86  mag=     5.0000
  in kB      -4.96155    -4.94763    -5.14973     0.01776    20.85194    -0.08681
  largest force 9.9 meV/Å
point 7
DAV:   8    -0.212153406677E+03   -0.28219E-06   -0.11384E-05 12458   0.347E-02
   1 F= -.21215341E+03 E0= -.21215341E+03  d E =-.157357E-19  mag=     5.0000
  in kB      -5.51048    -5.16733    -5.15497     0.08503    20.76333     0.05350
  largest force 27.5 meV/Å
point 8
DAV:   7    -0.212153508757E+03    0.35688E-06   -0.87328E-06 10184   0.324E-02
   1 F= -.21215351E+03 E0= -.21215351E+03  d E =-.366865E-20  mag=     5.0000
  in kB      -5.09592    -5.06298    -5.11075     0.01483    20.78255    -0.01928
  largest force 3.6 meV/Å
```

The last point's cell, positions and forces are:

```
  volume of cell :      297.63
      direct lattice vectors                 reciprocal lattice vectors
    -0.012812930  0.000000058  5.115730587     0.000478365  0.023603742  0.195476699
     8.209548315  0.011190991 -0.021441481     0.121714217  0.070395337  0.000304846
    -4.093439343  7.081255604 -0.845041750    -0.000192353  0.141106643 -0.000000483

 POSITION                                       TOTAL-FORCE (eV/Angst)
 -----------------------------------------------------------------------------------
      2.74063      0.03886      4.47856         0.000090     -0.000051     -0.000529
     -2.73306      4.73115      1.28824        -0.000095     -0.000314      0.001478
      1.44288      2.38173      1.53219         0.001096     -0.000150     -0.000578
      2.69622      4.68155      3.79679        -0.000592      0.000878      0.001119
      1.29319      7.03840      1.13575        -0.000426      0.000547     -0.000912
     -1.32952      2.38434      4.11038        -0.000558     -0.000398      0.000719
      2.79270      1.22801      4.40974         0.000364      0.001647     -0.002000
     -2.39839      6.43302      3.70845         0.000394      0.000945      0.000465
     -0.23706      1.77278      4.17029         0.000040      0.000804     -0.000087
      4.34883      0.54956      2.05378         0.000073     -0.001119     -0.001614
      3.69015      4.03129      3.91890         0.001458     -0.000463      0.003284
      2.43871      3.03674      1.46775         0.000784     -0.001320     -0.000119
      6.48897      0.49890      1.76911         0.000174     -0.000416      0.000379
      2.65537      5.93560      3.70880        -0.000328     -0.001476     -0.001036
      4.49505      5.46453      1.04322        -0.000204     -0.000951      0.000570
      5.80957      1.89934      4.29754         0.001449      0.000292     -0.000213
     -1.55474      5.37415      1.30466        -0.000503     -0.000264     -0.001285
      0.23351      2.95939      1.50407         0.000186      0.000181     -0.000181
      1.52996      4.06674      3.77789         0.000137     -0.000678     -0.000119
     -0.20823      6.44341      3.66927        -0.000565     -0.000545      0.000523
      1.33467      5.71173      1.27818         0.000446     -0.000425      0.000722
      1.40371      1.14143      1.60898        -0.000719      0.002425     -0.000328
      5.43864      3.55977      1.45876        -0.000310      0.001131      0.001753
     -1.29671      3.68786      3.85715         0.000292      0.000557     -0.000236
      8.15375      0.06232      0.47560        -0.002733     -0.000163     -0.001834
     -0.02664      4.72130      2.54899         0.000050     -0.000673      0.000058
 -----------------------------------------------------------------------------------
    total drift:                               -0.000492      0.004520      0.000163
```

The levels, in eV, are:

```
on the mesh  k = 0.5000 0.0000 0.0000  spin 1  highest filled 1.5839  lowest empty 4.1518
on the mesh  k = 0.0000 0.0000 0.0000  spin 2  highest filled 0.8454  lowest empty 4.0480
```

The gap is 4.0480 − 1.5839 = 2.4641 eV.

Step 4:

```
point 1
DAV:  20    -0.211932595981E+03   -0.39510E-06   -0.18743E-06  6606   0.274E-02
   1 F= -.21193260E+03 E0= -.21193260E+03  d E =-.517351E-51  mag=     5.0000
  in kB     -12.12304   -19.27342    -3.76485    -2.62856    39.27582     0.26569
  largest force 618.3 meV/Å
point 2
DAV:  11    -0.211969032484E+03   -0.10903E-05   -0.65814E-06 10030   0.402E-02
   1 F= -.21196903E+03 E0= -.21196903E+03  d E =-.293724E-41  mag=     5.0000
  in kB      -7.94978    -7.86566    -4.79830     0.16734    27.48894     0.83614
  largest force 270.0 meV/Å
point 3
DAV:  13    -0.211956881515E+03   -0.56901E-06   -0.10191E-06  5998   0.181E-02
   1 F= -.21195688E+03 E0= -.21195688E+03  d E =-.655013E-20  mag=     5.0000
  in kB      -3.14729     1.37970    -4.98445     0.81653    24.74890    -1.67672
  largest force 234.4 meV/Å
point 4
DAV:  11    -0.211973915112E+03    0.38479E-06   -0.40482E-06  9090   0.289E-02
   1 F= -.21197392E+03 E0= -.21197392E+03  d E =-.154854E-19  mag=     5.0000
  in kB      -3.38675    -4.00227    -5.49032     0.21764    27.04269    -0.19425
  largest force 103.9 meV/Å
point 5
DAV:  10    -0.211973551214E+03    0.24671E-06   -0.95690E-07  6252   0.289E-02
   1 F= -.21197355E+03 E0= -.21197355E+03  d E =-.298750E-15  mag=     5.0000
  in kB      -5.54933    -4.83198    -5.21892    -0.12806    27.32520    -0.00894
  largest force 32.8 meV/Å
point 6
DAV:   9    -0.211974411981E+03    0.72886E-06   -0.38153E-06  7916   0.193E-02
   1 F= -.21197441E+03 E0= -.21197441E+03  d E =-.250157E-15  mag=     5.0000
  in kB      -4.91943    -4.94680    -5.12195     0.07866    27.26648    -0.09120
  largest force 10.9 meV/Å
point 7
DAV:   9    -0.211974586925E+03   -0.37695E-06   -0.74309E-06  9126   0.273E-02
   1 F= -.21197459E+03 E0= -.21197459E+03  d E =-.849975E-13  mag=     5.0000
  in kB      -5.86864    -5.33971    -5.21074    -0.01178    27.16576     0.06285
  largest force 48.0 meV/Å
point 8
DAV:   9    -0.211974526630E+03   -0.39574E-06   -0.13606E-06  6176   0.216E-02
   1 F= -.21197453E+03 E0= -.21197453E+03  d E =-.885746E-13  mag=     5.0000
  in kB      -5.13532    -5.07212    -5.13579     0.02159    27.18685    -0.03726
  largest force 9.5 meV/Å
point 9
DAV:   8    -0.211974682109E+03   -0.11842E-08   -0.33809E-06  7582   0.308E-02
   1 F= -.21197468E+03 E0= -.21197468E+03  d E =-.109343E-11  mag=     5.0000
  in kB      -5.65372    -5.31915    -5.46411    -0.06399    27.08309     0.03033
  largest force 26.1 meV/Å
point 10
DAV:   7    -0.211974627130E+03    0.10523E-05   -0.35980E-06  7560   0.229E-02
   1 F= -.21197463E+03 E0= -.21197463E+03  d E =-.955100E-12  mag=     5.0000
  in kB      -5.03531    -4.91867    -4.90997    -0.00956    27.16150    -0.00369
  largest force 9.1 meV/Å
```

The last point's cell, positions and forces are:

```
  volume of cell :      298.95
      direct lattice vectors                 reciprocal lattice vectors
    -0.020959888  0.000003997  5.136518303     0.000797935  0.031412331  0.194687635
     8.209776545  0.008697756 -0.035051471     0.121733509  0.070420527  0.000496686
    -4.093894520  7.084916995 -1.126353493    -0.000149446  0.141058445 -0.000000720

 POSITION                                       TOTAL-FORCE (eV/Angst)
 -----------------------------------------------------------------------------------
      2.72561      0.03989      4.50167        -0.000727      0.000236      0.000212
     -2.74583      4.76457      1.09566         0.000848      0.001213      0.000443
      1.45763      2.37946      1.42605         0.000371     -0.001452      0.001256
      2.67742      4.67285      3.62022        -0.001219      0.002876     -0.001693
      1.28311      7.01343      0.89297        -0.001443      0.002614     -0.000080
     -1.31148      2.38714      4.01900        -0.003865     -0.004500      0.002068
      2.77337      1.22471      4.38184        -0.000540     -0.002097     -0.000337
     -2.41046      6.43472      3.46757         0.002280      0.002239     -0.000264
     -0.22276      1.76988      4.07296        -0.002566      0.001909      0.000614
      4.34421      0.52928      2.09843         0.002519     -0.002358     -0.000117
      3.66248      4.01838      3.78009         0.002435     -0.002876      0.002681
      2.44489      3.04331      1.34112         0.001541      0.000405     -0.000847
      6.47746      0.46227      1.77430        -0.000661     -0.001046      0.000530
      2.65042      5.92229      3.47062        -0.000128     -0.001408     -0.000177
      4.51066      5.51572      0.79760         0.000636     -0.000377      0.000156
      5.83387      1.91513      4.26040         0.008067      0.003659     -0.002206
     -1.54334      5.36727      1.09119        -0.000507     -0.000363      0.000143
      0.23952      2.93915      1.35843        -0.000212      0.002213      0.000785
      1.50435      4.07365      3.61806        -0.000206     -0.000482      0.000840
     -0.22051      6.45523      3.45290        -0.002369     -0.000596     -0.000569
      1.32089      5.69132      1.06547        -0.000424     -0.000053      0.000417
      1.42946      1.14404      1.55724        -0.000635      0.001517     -0.000423
      5.38935      3.60269      1.30950        -0.000941     -0.001964      0.000714
     -1.29145      3.67556      3.69793        -0.000575     -0.000022     -0.000351
      8.13491      0.09053      0.44803        -0.001444      0.000444     -0.002544
     -0.04093      4.71716      2.36505        -0.000234      0.000270     -0.001252
 -----------------------------------------------------------------------------------
    total drift:                                0.001695      0.001822     -0.003483
```

The levels, in eV, are:

```
on the mesh  k = 0.5000 0.0000 0.0000  spin 1  highest filled 1.5076  lowest empty 4.1196
on the mesh  k = 0.0000 0.0000 0.0000  spin 2  highest filled 0.8321  lowest empty 4.0030
```

The gap is 4.0030 − 1.5076 = 2.4954 eV.

Step 5:

```
point 1
DAV:  22    -0.211697734393E+03   -0.81926E-06   -0.75541E-07  7545   0.127E-02
   1 F= -.21169773E+03 E0= -.21169773E+03  d E =-.147971E-71  mag=     5.0000
  in kB     -13.61597   -24.15040    -4.03539    -2.90756    47.64204     0.40659
  largest force 775.0 meV/Å
point 2
DAV:  13    -0.211743543214E+03   -0.10117E-06   -0.81937E-07  7050   0.197E-02
   1 F= -.21174354E+03 E0= -.21174354E+03  d E =-.440604E-66  mag=     5.0000
  in kB      -9.46559   -10.14574    -5.01356    -0.17619    33.59908     0.62600
  largest force 351.7 meV/Å
point 3
DAV:  13    -0.211736369020E+03   -0.86915E-06   -0.80241E-07  7140   0.132E-02
   1 F= -.21173637E+03 E0= -.21173637E+03  d E =-.134635E-52  mag=     5.0000
  in kB      -1.90203     4.19348    -4.60508     1.41137    29.08503    -1.79841
  largest force 396.1 meV/Å
point 4
DAV:  11    -0.211750074352E+03    0.57050E-06   -0.43270E-06 11400   0.238E-02
   1 F= -.21175007E+03 E0= -.21175007E+03  d E =-.259849E-54  mag=     5.0000
  in kB      -3.43174    -3.89431    -4.99554     0.20998    32.17171    -0.29865
  largest force 60.8 meV/Å
point 5
DAV:  10    -0.211750483905E+03    0.43110E-06   -0.20206E-06  8175   0.154E-02
   1 F= -.21175048E+03 E0= -.21175048E+03  d E =-.178638E-54  mag=     5.0000
  in kB      -6.59983    -4.74006    -5.12512    -0.26101    32.36220     0.33716
  largest force 210.0 meV/Å
point 6
DAV:  10    -0.211751137692E+03   -0.10527E-05   -0.19622E-06  8295   0.128E-02
   1 F= -.21175114E+03 E0= -.21175114E+03  d E =-.354742E-53  mag=     5.0000
  in kB      -4.78554    -5.06001    -5.03152     0.08903    32.43221    -0.27618
  largest force 19.7 meV/Å
point 7
DAV:   9    -0.211751864913E+03   -0.58260E-07   -0.23655E-06  9330   0.196E-02
   1 F= -.21175186E+03 E0= -.21175186E+03  d E =-.148882E-53  mag=     5.0000
  in kB      -6.19547    -5.87723    -5.14659    -0.07145    32.42855    -0.02061
  largest force 42.0 meV/Å
point 8
DAV:   8    -0.211751887536E+03   -0.55481E-06   -0.11021E-05 13545   0.255E-02
   1 F= -.21175189E+03 E0= -.21175189E+03  d E =-.960962E-56  mag=     5.0000
  in kB      -5.76790    -5.67795    -5.19738     0.00340    32.23015    -0.15459
  largest force 29.6 meV/Å
point 9
DAV:   8    -0.211752121647E+03    0.36020E-06   -0.59170E-06 11235   0.195E-02
   1 F= -.21175212E+03 E0= -.21175212E+03  d E =-.419663E-57  mag=     5.0000
  in kB      -5.23910    -5.07994    -5.19745     0.08508    31.99063    -0.09255
  largest force 28.8 meV/Å
point 10
DAV:   8    -0.211752226546E+03   -0.10906E-05   -0.36057E-06 10125   0.178E-02
   1 F= -.21175223E+03 E0= -.21175223E+03  d E =-.262420E-58  mag=     5.0000
  in kB      -4.75557    -4.70541    -5.17879    -0.05982    31.88476     0.02199
  largest force 24.3 meV/Å
point 11
DAV:   8    -0.211752273682E+03    0.43201E-06   -0.70527E-07  7425   0.104E-02
   1 F= -.21175227E+03 E0= -.21175227E+03  d E =-.569225E-59  mag=     5.0000
  in kB      -5.12315    -5.06514    -5.13142    -0.05801    31.98437     0.02525
  largest force 14.2 meV/Å
```

The last point's cell, positions and forces are:

```
  volume of cell :      300.66
      direct lattice vectors                 reciprocal lattice vectors
    -0.035760170  0.000014073  5.162039403     0.001375661  0.039156856  0.193731307
     8.207218795  0.004763617 -0.059241202     0.121809172  0.070420422  0.000843644
    -4.091909890  7.094780281 -1.404936627    -0.000081789  0.140901332 -0.000000951

 POSITION                                       TOTAL-FORCE (eV/Angst)
 -----------------------------------------------------------------------------------
      2.70276      0.03509      4.52102         0.000230      0.000811      0.000214
     -2.77049      4.81894      0.90533         0.002744     -0.000859      0.001033
      1.47007      2.37647      1.32240         0.001012     -0.000324     -0.000544
      2.64885      4.66041      3.45837        -0.004161      0.003159     -0.004858
      1.27087      6.98946      0.64843         0.000214      0.001404      0.001581
     -1.27896      2.39446      3.92984        -0.007572     -0.001514      0.005140
      2.75392      1.21458      4.36017         0.001886      0.000129      0.001892
     -2.43240      6.44302      3.21570         0.000590      0.000543     -0.000346
     -0.19209      1.77445      3.94808        -0.004541     -0.001102     -0.001518
      4.33863      0.50854      2.14881         0.002307     -0.004259     -0.003972
      3.61159      3.99530      3.68677         0.007676     -0.006001      0.002435
      2.45170      3.04685      1.23609         0.001322     -0.000245     -0.001059
      6.46119      0.41441      1.76977        -0.002225      0.000696      0.000574
      2.65550      5.89640      3.21643        -0.001488      0.004292      0.000566
      4.52888      5.59758      0.53316        -0.003018      0.002560     -0.000961
      5.88798      1.93542      4.26103         0.011583      0.006349     -0.005146
     -1.53164      5.35225      0.86324         0.004193      0.002213     -0.001996
      0.24676      2.92123      1.20049        -0.000942     -0.000542     -0.001443
      1.46136      4.09138      3.46763        -0.001296      0.000018     -0.001743
     -0.24244      6.46262      3.23632        -0.001666     -0.000749      0.000052
      1.30028      5.67119      0.84501        -0.000182      0.001666      0.001257
      1.44616      1.14776      1.49925        -0.000577      0.001277      0.001884
      5.30204      3.67878      1.17530        -0.004208     -0.004688      0.004720
     -1.29744      3.65463      3.52208        -0.000870     -0.005246      0.004050
      8.10381      0.13127      0.38929        -0.002073      0.000047     -0.000439
     -0.05999      4.71372      2.17306         0.001062      0.000365     -0.001373
 -----------------------------------------------------------------------------------
    total drift:                               -0.000142      0.002116     -0.001193
```

The levels, in eV, are:

```
on the mesh  k = 0.5000 0.0000 0.0000  spin 1  highest filled 1.3791  lowest empty 4.0921
on the mesh  k = 0.0000 0.0000 0.0000  spin 2  highest filled 0.7968  lowest empty 3.9580
```

The gap is 3.9580 − 1.3791 = 2.5789 eV.

Step 6:

```
point 1
DAV:  22    -0.211426940462E+03    0.49780E-06   -0.21815E-06  6588   0.210E-02
   1 F= -.21142694E+03 E0= -.21142694E+03  d E =-.746785E-26  mag=     4.9999
  in kB     -14.87011   -29.17539    -5.19028    -3.25222    55.43626     0.59204
  largest force 977.9 meV/Å
point 2
DAV:  13    -0.211490046178E+03   -0.62721E-06   -0.13700E-06  6188   0.192E-02
   1 F= -.21149005E+03 E0= -.21149005E+03  d E =-.161767E-24  mag=     5.0000
  in kB     -10.80465   -11.50745    -5.41547    -0.04986    38.24333     1.20978
  largest force 473.8 meV/Å
point 3
DAV:  13    -0.211475447763E+03    0.50364E-06   -0.13670E-06  5952   0.210E-02
   1 F= -.21147545E+03 E0= -.21147545E+03  d E =-.833599E-25  mag=     5.0000
  in kB      -1.10842     7.06188    -3.44515     1.36244    30.20149    -2.20260
  largest force 558.1 meV/Å
point 4
DAV:  13    -0.211499268507E+03   -0.26336E-06   -0.94914E-07  6110   0.218E-02
   1 F= -.21149927E+03 E0= -.21149927E+03  d E =-.364932E-15  mag=     5.0000
  in kB      -3.78723    -4.11100    -4.86325     0.17888    35.49117    -0.40223
  largest force 87.4 meV/Å
point 5
DAV:  11    -0.211502156594E+03   -0.68288E-06   -0.39541E-06  8042   0.251E-02
   1 F= -.21150216E+03 E0= -.21150216E+03  d E =-.128575E-16  mag=     5.0000
  in kB      -7.08690    -5.11118    -5.39350    -0.52908    35.25914     0.48734
  largest force 281.9 meV/Å
point 6
DAV:  11    -0.211504674383E+03    0.26943E-06   -0.14621E-06  6090   0.251E-02
   1 F= -.21150467E+03 E0= -.21150467E+03  d E =-.484020E-21  mag=     5.0000
  in kB      -7.96915    -7.73839    -5.26397     0.03850    34.85328    -0.22790
  largest force 90.8 meV/Å
point 7
DAV:  13    -0.211507390348E+03   -0.40856E-06   -0.67571E-07  5664   0.161E-02
   1 F= -.21150739E+03 E0= -.21150739E+03  d E =-.195609E-23  mag=     5.0000
  in kB      -7.14708    -6.09654    -5.46196     0.15917    33.47135     0.36263
  largest force 249.5 meV/Å
point 8
DAV:  12    -0.211507543568E+03    0.11029E-05   -0.27126E-06  7468   0.212E-02
   1 F= -.21150754E+03 E0= -.21150754E+03  d E =-.476457E-33  mag=     5.0000
  in kB      -6.95493    -5.62340    -6.00796    -0.45943    31.91244     2.76191
  largest force 608.1 meV/Å
point 9
DAV:  11    -0.211509897803E+03    0.48325E-06   -0.97909E-06 11654   0.461E-02
   1 F= -.21150990E+03 E0= -.21150990E+03  d E =-.122360E-25  mag=     5.0000
  in kB      -2.71440    -2.99956    -4.45981    -0.55947    32.02085    -0.17081
  largest force 148.3 meV/Å
point 10
DAV:  10    -0.211514111663E+03    0.37983E-06   -0.43466E-06  9454   0.335E-02
   1 F= -.21151411E+03 E0= -.21151411E+03  d E =-.213203E-28  mag=     5.0000
  in kB      -5.32757    -4.79393    -5.04039    -0.52646    32.32515     0.75294
  largest force 223.0 meV/Å
point 11
DAV:  11    -0.211516517521E+03    0.19659E-06   -0.17103E-06  6918   0.243E-02
   1 F= -.21151652E+03 E0= -.21151652E+03  d E =-.918430E-34  mag=     5.0000
  in kB      -8.91217    -7.46783    -5.47395    -0.17290    32.00592     1.53783
  largest force 441.4 meV/Å
point 12
DAV:   9    -0.211519033227E+03    0.38834E-06   -0.95431E-06 10752   0.329E-02
   1 F= -.21151903E+03 E0= -.21151903E+03  d E =-.504814E-34  mag=     5.0000
  in kB      -5.96026    -5.00993    -4.88051     0.45885    30.53013     0.60473
  largest force 154.0 meV/Å
point 13
DAV:  11    -0.211521140498E+03   -0.79837E-06   -0.25195E-06  7394   0.304E-02
   1 F= -.21152114E+03 E0= -.21152114E+03  d E =-.114739E-35  mag=     5.0000
  in kB      -4.07984    -4.13915    -4.83718    -0.49045    29.48878    -0.24603
  largest force 99.7 meV/Å
point 14
DAV:  11    -0.211520594547E+03   -0.26036E-06   -0.44244E-06  9134   0.328E-02
   1 F= -.21152059E+03 E0= -.21152059E+03  d E =-.768278E-38  mag=     5.0000
  in kB      -4.96800    -3.62420    -4.36571     0.27283    27.54279     1.20082
  largest force 187.7 meV/Å
point 15
DAV:  11    -0.211522425764E+03    0.59822E-06   -0.39394E-06  8942   0.341E-02
   1 F= -.21152243E+03 E0= -.21152243E+03  d E =-.407225E-30  mag=     5.0000
  in kB      -5.82126    -5.43605    -5.13336    -0.14957    29.45904    -0.04914
  largest force 76.3 meV/Å
point 16
DAV:  10    -0.211521969927E+03   -0.36071E-08   -0.11819E-06  6638   0.266E-02
   1 F= -.21152197E+03 E0= -.21152197E+03  d E =-.835533E-32  mag=     5.0000
  in kB      -5.03481    -4.58489    -5.51991     0.10148    29.10632     0.73141
  largest force 167.5 meV/Å
point 17
DAV:  10    -0.211522863752E+03   -0.61654E-06   -0.16082E-06  6288   0.237E-02
   1 F= -.21152286E+03 E0= -.21152286E+03  d E =-.587394E-30  mag=     5.0000
  in kB      -5.13350    -4.57693    -4.96552    -0.00294    29.12943     0.11220
  largest force 64.5 meV/Å
point 18
DAV:   9    -0.211522957996E+03   -0.23457E-06   -0.24685E-06  6968   0.271E-02
   1 F= -.21152296E+03 E0= -.21152296E+03  d E =-.234317E-31  mag=     5.0000
  in kB      -4.48106    -4.77844    -5.13245    -0.10076    29.21413     0.22742
  largest force 65.0 meV/Å
```

The last point's cell, positions and forces are:

```
  volume of cell :      305.49
      direct lattice vectors                 reciprocal lattice vectors
    -0.066902606 -0.000121039  5.262074845     0.002346663  0.047021896  0.190070023
     8.203197773  0.035757706 -0.110125377     0.121618543  0.070180744  0.001547886
    -4.052718988  7.060512918 -1.696681741    -0.000615892  0.141278148 -0.000004581

 POSITION                                       TOTAL-FORCE (eV/Angst)
 -----------------------------------------------------------------------------------
      2.60661      0.03460      4.57383        -0.000595     -0.002946     -0.000228
      5.37425      4.90873      0.62289         0.007456      0.007214      0.000336
      1.51971      2.32774      1.24636        -0.020217     -0.028384     -0.003799
      2.58834      4.67560      3.34850        -0.013321      0.008880     -0.004311
      1.26156      6.93036      0.44194        -0.000465      0.001605     -0.003520
     -1.05784      2.38598      3.88714        -0.021498      0.004802      0.007664
      2.71433      1.21067      4.40437        -0.000573      0.001930     -0.000322
     -2.51197      6.44910      2.94381        -0.002866      0.000101     -0.000036
      0.00635      1.79530      3.67529         0.003177     -0.001576     -0.004824
      4.30330      0.49966      2.27995        -0.001085     -0.001244      0.001551
      3.50123      3.99770      3.69975         0.015998     -0.017149      0.007108
      2.51082      2.98347      1.25937         0.044541      0.019956      0.006561
      6.40758      0.37121      1.81383         0.004229      0.001905      0.000490
      2.66320      5.87600      2.97678         0.001702      0.021444     -0.003211
      4.56733      5.71655      0.18866        -0.009390      0.013094     -0.008100
      6.30932      1.95978      4.55634         0.030165      0.040956     -0.040449
     -1.52166      5.24298      0.59591         0.004928      0.004171     -0.002054
      0.31709      2.89181      0.99322        -0.017703     -0.000672     -0.010084
      1.37770      4.15280      3.34711        -0.006700     -0.005875     -0.000121
     -0.32317      6.39084      3.05825        -0.003657     -0.002178     -0.005488
      1.27503      5.61212      0.63522         0.000652      0.000669     -0.000688
      1.44896      1.10200      1.41166        -0.003809      0.003984     -0.001349
      5.12692      3.85889      1.14521        -0.003670     -0.028626      0.009330
     -1.32161      3.53284      3.33410        -0.011348     -0.042634      0.037794
      7.95780      0.32746      0.24899         0.004113     -0.009003      0.009738
     -0.09728      4.67387      1.96292        -0.000063      0.009576      0.008010
 -----------------------------------------------------------------------------------
    total drift:                               -0.000898     -0.002935      0.006086
```

The levels, in eV, are:

```
on the mesh  k = 0.5000 0.0000 0.0000  spin 1  highest filled 0.9891  lowest empty 4.0399
on the mesh  k = 0.0000 0.0000 0.0000  spin 2  highest filled 0.6572  lowest empty 3.9012
```

The gap is 3.9012 − 0.9891 = 2.9121 eV.

The table follows the longest of each kind of bond that the unstrained crystal has, which are the contacts within 1.2 times an atom's nearest distance and under 1 Å longer than the sum of the covalent radii, or else under 1.1 times that sum, counting only a cation's distances to anions. Together, the steps are:

| strain (%) | stress (GPa) | energy (meV/atom) | volume (Å³/atom) | space group | gap on the mesh (eV) | cell's moment (μB) | largest atom's moment (μB) | longest Mn–O (Å) | longest N–O (Å) | longest Sn–O (Å) |
| --- | --- | --- | --- | --- | --- | --- | --- | --- | --- | --- |
| 0.00 | 0.000 | 0.00 | 11.378 | P3 | 2.496 | 5.00 | 4.28 | 2.166 | 1.338 | 2.081 |
| 4.00 | 0.698 | 0.99 | 11.385 | P1 | 2.473 | 5.00 | 4.27 | 2.190 | 1.339 | 2.090 |
| 8.02 | 1.391 | 3.96 | 11.411 | P1 | 2.461 | 5.00 | 4.25 | 2.218 | 1.340 | 2.099 |
| 12.05 | 2.078 | 8.92 | 11.447 | P1 | 2.464 | 5.00 | 4.24 | 2.252 | 1.342 | 2.109 |
| 16.11 | 2.716 | 15.80 | 11.498 | P1 | 2.495 | 5.00 | 4.24 | 2.293 | 1.345 | 2.120 |
| 20.20 | 3.198 | 24.36 | 11.564 | P1 | 2.579 | 5.00 | 4.23 | 2.341 | 1.349 | 2.129 |
| 24.67 | 2.921 | 33.17 | 11.749 | P1 | 2.912 | 5.00 | 4.24 | 2.480 | 1.366 | 2.164 |

At step 6 the atoms were still moving when the relaxation stopped, with a force of 65 meV/Å, so that row is no relaxed state. In the relaxed steps the other five stresses stay within 0.026 GPa of the unstrained cell's. The first step's rise in stress over its strain is 17.4 GPa, where the elastic tensor, calculated separately, gives 17.4 for a very small one. The work of a step is the mean of stress times volume at its two ends, times its logarithmic strain, summed over the components. Up to step 5 that comes to 24.3 meV per atom, against a rise in energy of 24.4.

The stress was at its highest in the last relaxed step, and the next step did not settle, so that stress, 3.20 GPa at a strain of 20.2%, is only a lower bound on this path's strength.

### All the loads

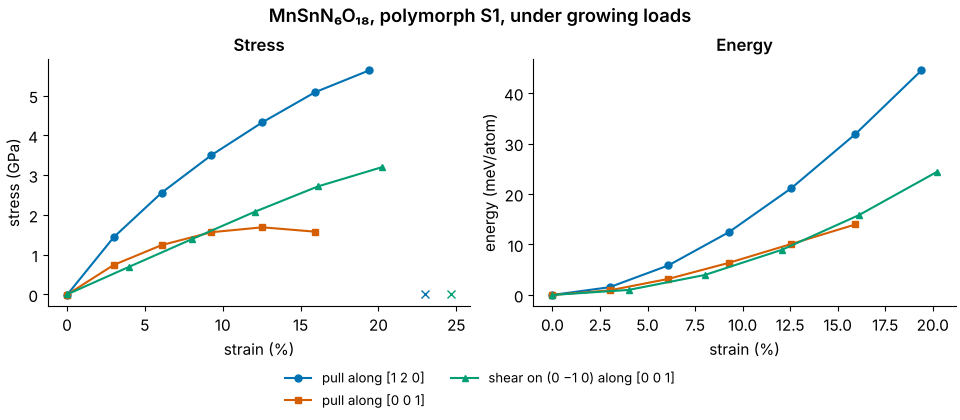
The stress (left) and the energy (right) of polymorph S1 along each load, with the other strains and the atoms relaxed at every step. A curve's peak, which lies near its highest point, is its ideal strength. A curve that ends without a peak gives only a lower bound on its strength. A cross at zero stress marks the strain of a further step, which isn't drawn since its atoms didn't settle.

In the pull along [1 2 0], the atoms were still moving when the last step stopped, with a force of 1075 meV/Å. By then the volume had changed by +7.7% in that step, so the structure may have been changing into another. In the shear on (0 −1 0) along [0 0 1], the atoms were still moving when the last step stopped, with a force of 65 meV/Å. By then one Mn–O contact had come from 3.27 Å at rest to a bond's 2.47, so the structure may have been changing into another. These strengths are for a perfect crystal at 0 K, with its symmetry kept, and along these loads alone. The weakest direction may be another, and vibrations and flaws would lower them all. Their ranges come from the steps' size alone, and leave out the k-mesh and the functional's error.

## Vibrations at the zone centre, in DFT: polymorph S1 of MnSnN6O18

### The relaxed cell

A calculation with spin can converge on a state that isn't the lowest. With a U, here 3.92 eV on Mn, several fillings of a partly filled shell can each be self-consistent too. So a single point in r²SCAN+rVV10+U came before the relaxation, on a coarse k-mesh and with scf.lower_state_search set to standard. At that setting our DFT code can try other magnetic orders of the same cell and keep a lower one. It doesn't always try any, and no setting proves that a state is the lowest.

That run ended at an energy of -22442.8166 eV, with a net moment of 5.00 μB in its cell. The relaxed cell has a net moment of 5.00 μB, with only one atom with 0.3 μB or more (4.32 μB on Mn). The table has each atom that was given a starting moment or ended either run with at least 0.3 μB. These moments needn't add up to the cell's.

| Atom | Start (μB) | After the single point (μB) | Relaxed (μB) |
|---|---:|---:|---:|
| Mn1 | 4.40 | 4.27 | 4.32 |

Frequencies are curvatures of the energy at its minimum, and a low one moves a lot with a small error in the structure. So the cell and the atoms were relaxed again with the settings that give the forces: r²SCAN+rVV10 with a Hubbard U of 3.92 eV on Mn in our DFT code, with projector-augmented waves up to 500 eV and a mesh of 5×4×4 k-points through Γ. All the runs here are without spin–orbit coupling. Our DFT code's steps follow, between which the energy can also shift slightly as the basis follows the cell. The aim was forces under 0.004 eV/Å and stresses under 0.01 GPa.

| Step | Energy above the lowest (meV/atom) | Largest force component (eV/Å) | Pressure (GPa) |
| --- | --- | --- | --- |
| 1 | 1.014 | 0.3000 | 0.235 |
| 2 | 0.464 | 0.2641 | 0.545 |
| 3 | 0.361 | 0.4777 | -0.059 |
| 4 | 0.101 | 0.1383 | 0.018 |
| 5 | 0.035 | 0.0443 | -0.074 |
| 6 | 0.005 | 0.0068 | 0.020 |
| 7 | 0.002 | 0.0107 | 0.001 |
| 8 | 0.000 | 0.0025 | 0.001 |

The volume went from 11.335 to 11.446 Å³ per atom. The total energy at rest is -863.1865 eV per atom, which compares only with runs of the same build and settings and the same U. The space group is P3 and the point group 3. The gap on this mesh is 2.94 eV. The primitive cell that it returned, averaged over that symmetry, has these vectors, as rows in Å. They fix the Cartesian axes x, y and z of every tensor below:

```
 0.0000   0.0000   5.0870
 8.2191   0.0000   0.0000
-4.1096   7.1180   0.0000
```

The conventional cell, to whose axes a, b and c the modes' labels refer, is:

```
 8.2191   0.0000   0.0000
-4.1096   7.1180   0.0000
 0.0000   0.0000   5.0870
```

| Atom | Fractional coordinates in the primitive cell | Moment (μB) |
| --- | --- | --- |
| N1 | 0.86415 0.33654 -0.00145 | 0.00 |
| N2 | 0.36862 0.99920 0.65975 | 0.00 |
| N3 | 0.36862 0.34025 0.33945 | 0.00 |
| N4 | 0.86415 0.66201 0.66346 | 0.00 |
| N5 | 0.36862 0.66055 0.00080 | 0.00 |
| N6 | 0.86415 1.00145 0.33799 | 0.00 |
| O1 | 0.88081 0.42803 0.16571 | 0.00 |
| O2 | 0.86864 0.16050 0.90422 | 0.01 |
| O3 | 0.86864 0.09578 0.25628 | 0.01 |
| O4 | 0.37935 0.57362 0.08177 | 0.01 |
| O5 | 0.88081 0.73768 0.57197 | 0.00 |
| O6 | 0.37935 0.50815 0.42638 | 0.01 |
| O7 | 0.34767 0.83413 0.07834 | 0.01 |
| O8 | 0.86864 0.74372 0.83950 | 0.01 |
| O9 | 0.34767 0.92166 0.75579 | 0.01 |
| O10 | 0.88081 0.83429 0.26232 | 0.00 |
| O11 | 0.37755 0.18689 0.75897 | 0.00 |
| O12 | 0.37755 0.24103 0.42791 | 0.00 |
| O13 | 0.84720 0.47644 0.57410 | 0.00 |
| O14 | 0.84720 0.42590 0.90234 | 0.00 |
| O15 | 0.37755 0.57209 0.81311 | 0.00 |
| O16 | 0.34767 0.24421 0.16587 | 0.01 |
| O17 | 0.37935 0.91823 0.49185 | 0.01 |
| O18 | 0.84720 0.09766 0.52356 | 0.00 |
| Mn1 | 0.09818 0.00000 0.00000 | 4.32 |
| Sn1 | 0.60914 0.33333 0.66667 | 0.00 |

The spins are collinear and parallel, with 5.0 μB in the cell: only one atom with 0.3 μB or more (4.32 μB on Mn); started from the lowest order of the magnetic calculations.

The U is the same as in the magnetic calculations, where it is calculated by linear response. A U belongs to its program's projectors, so this one is our DFT code's alone.

### Displaced cells and force constants

Each atom that symmetry doesn't relate to an earlier one was moved by 0.015 Å, in as many directions as its site's symmetry needs, and in both senses unless symmetry turns one into the other. That takes 52 cells, where there would be 156 without symmetry. Our DFT code returned these energies in eV (at zero smearing) and forces along x, y and z in eV/Å, with the shifts in Å:

```
at rest; energy -22442.848218
N1 0.00170 -0.00117 -0.00035
N2 -0.00249 -0.00076 0.00049
N3 0.00190 -0.00178 0.00049
N4 -0.00186 -0.00088 -0.00035
N5 0.00059 0.00253 0.00049
N6 0.00017 0.00206 -0.00035
O1 -0.00047 0.00142 0.00022
O2 0.00069 -0.00005 -0.00033
O3 -0.00030 0.00062 -0.00033
O4 -0.00022 -0.00017 -0.00017
O5 0.00146 -0.00030 0.00022
O6 -0.00003 0.00027 -0.00017
O7 -0.00045 -0.00098 -0.00013
O8 -0.00039 -0.00058 -0.00033
O9 0.00107 0.00010 -0.00013
O10 -0.00099 -0.00112 0.00022
O11 0.00111 0.00144 -0.00015
O12 -0.00180 0.00024 -0.00015
O13 0.00070 0.00165 0.00048
O14 -0.00178 -0.00022 0.00048
O15 0.00069 -0.00168 -0.00015
O16 -0.00063 0.00088 -0.00013
O17 0.00025 -0.00011 -0.00017
O18 0.00108 -0.00143 0.00048
Mn1 0.00000 0.00000 0.00022
Sn1 0.00000 0.00000 -0.00041

N1 moved by 0.00000 0.00000 0.01500; energy -22442.845302
N1 0.04803 -0.08106 -0.38820
N2 -0.00299 -0.00024 0.00091
N3 0.00044 -0.00120 0.00133
N4 -0.00313 0.00147 -0.00032
N5 -0.00038 0.00524 0.00173
N6 -0.00061 0.00305 -0.00032
O1 -0.00036 0.05058 0.13421
O2 -0.01658 0.00388 0.12283
O3 -0.00008 0.00039 -0.00041
O4 -0.00013 -0.00071 0.00097
O5 0.00217 -0.00127 -0.00001
O6 0.00041 0.00036 0.00007
O7 -0.00075 -0.00171 -0.00002
O8 0.00047 -0.00175 -0.00127
O9 0.00098 -0.00067 0.00223
O10 -0.00083 -0.00150 0.00025
O11 0.00050 0.00161 0.00157
O12 -0.00115 -0.00027 -0.00043
O13 0.00138 0.00088 -0.00079
O14 -0.00960 0.02157 0.11180
O15 -0.00095 -0.00282 0.00419
O16 -0.00110 0.00089 0.00153
O17 0.00038 -0.00091 -0.00050
O18 0.00111 -0.00249 0.00017
Mn1 -0.00678 -0.00272 0.00129
Sn1 -0.01042 0.00939 0.00720

N1 moved by 0.00000 0.00000 -0.01500; energy -22442.845306
N1 -0.04680 0.08315 0.38880
N2 -0.00208 -0.00133 0.00004
N3 0.00323 -0.00211 -0.00032
N4 -0.00066 -0.00325 -0.00038
N5 0.00183 -0.00040 -0.00075
N6 0.00093 0.00117 -0.00038
O1 -0.00063 -0.05266 -0.13537
O2 0.01922 -0.00300 -0.12360
O3 -0.00052 0.00083 -0.00024
O4 -0.00035 0.00050 -0.00134
O5 0.00079 0.00065 0.00046
O6 -0.00044 0.00015 -0.00040
O7 -0.00025 -0.00025 -0.00025
O8 -0.00123 0.00061 0.00063
O9 0.00120 0.00090 -0.00247
O10 -0.00118 -0.00078 0.00021
O11 0.00167 0.00123 -0.00195
O12 -0.00236 0.00065 0.00011
O13 0.00016 0.00231 0.00174
O14 0.00677 -0.02238 -0.11059
O15 0.00234 -0.00038 -0.00458
O16 -0.00013 0.00079 -0.00179
O17 0.00016 0.00073 0.00017
O18 0.00103 -0.00050 0.00078
Mn1 0.00683 0.00261 -0.00112
Sn1 0.01051 -0.00931 -0.00739

N1 moved by 0.01500 0.00000 0.00000; energy -22442.841607
N1 -0.88130 -0.10516 0.04792
N2 -0.02309 0.01246 0.00346
N3 0.00377 -0.03002 -0.00020
N4 0.02382 0.00480 0.00085
N5 0.03356 0.01553 0.00000
N6 0.02486 -0.00440 -0.00176
O1 0.18237 0.05042 -0.00309
O2 0.39693 0.13722 -0.01072
O3 -0.01171 0.00725 -0.00153
O4 -0.01469 0.00179 0.00343
O5 -0.01067 0.00175 -0.00058
O6 0.00468 0.00846 0.00043
O7 -0.01813 -0.00769 0.00251
O8 -0.00862 -0.00396 -0.00171
O9 0.01398 -0.01086 0.00357
O10 -0.00718 0.00128 0.00013
O11 0.02574 0.00341 0.00717
O12 -0.00803 0.00906 0.00107
O13 -0.02027 0.00335 -0.00276
O14 0.25015 -0.03349 0.01146
O15 -0.00812 -0.00710 0.00704
O16 0.00104 0.02027 0.00311
O17 0.00397 -0.00333 -0.00051
O18 -0.00166 0.01115 -0.00020
Mn1 0.05923 -0.01007 -0.02721
Sn1 -0.01060 -0.07214 -0.04189

N1 moved by -0.01500 0.00000 0.00000; energy -22442.841488
N1 0.89827 0.15523 -0.04708
N2 0.01813 -0.01409 -0.00249
N3 0.00022 0.02651 0.00119
N4 -0.02775 -0.00693 -0.00155
N5 -0.03230 -0.01079 0.00096
N6 -0.02462 0.00853 0.00109
O1 -0.18398 -0.05295 0.00299
O2 -0.43835 -0.16633 0.01154
O3 0.01122 -0.00612 0.00089
O4 0.01420 -0.00209 -0.00370
O5 0.01365 -0.00229 0.00102
O6 -0.00481 -0.00794 -0.00077
O7 0.01747 0.00582 -0.00281
O8 0.00796 0.00305 0.00109
O9 -0.01189 0.01118 -0.00381
O10 0.00514 -0.00357 0.00031
O11 -0.02367 -0.00037 -0.00758
O12 0.00435 -0.00852 -0.00134
O13 0.02205 -0.00015 0.00383
O14 -0.22392 0.01570 -0.01336
O15 0.00970 0.00394 -0.00761
O16 -0.00239 -0.01866 -0.00340
O17 -0.00347 0.00306 0.00018
O18 0.00368 -0.01411 0.00128
Mn1 -0.06005 0.01005 0.02830
Sn1 0.01125 0.07179 0.04084

N1 moved by -0.00750 0.01299 0.00000; energy -22442.839928
N1 0.31209 -1.09893 -0.09652
N2 0.02053 0.01227 -0.00172
N3 -0.02260 0.03057 0.00155
N4 -0.01560 0.01493 -0.00077
N5 -0.00575 -0.02133 0.00028
N6 -0.01200 0.02496 -0.00157
O1 -0.05084 0.72732 0.05056
O2 -0.07668 0.17100 0.01632
O3 0.00643 -0.00716 0.00051
O4 0.00243 0.00480 -0.00432
O5 0.01077 -0.00597 0.00079
O6 0.00593 -0.00236 -0.00016
O7 0.00279 0.00328 -0.00002
O8 0.00351 -0.00986 -0.00027
O9 -0.00727 0.00232 -0.00093
O10 0.00190 -0.00779 0.00098
O11 -0.01928 -0.00969 -0.00588
O12 0.01309 -0.01381 -0.00275
O13 0.00992 -0.00460 0.00188
O14 -0.14047 0.14684 0.00140
O15 0.00741 0.01133 -0.00694
O16 0.00668 -0.01475 -0.00362
O17 -0.00298 -0.00710 0.00027
O18 0.00149 -0.02168 0.00202
Mn1 -0.02440 -0.01417 0.00509
Sn1 -0.02704 0.08959 0.04382

N1 moved by 0.00750 -0.01299 0.00000; energy -22442.840094
N1 -0.35204 1.04601 0.09357
N2 -0.02547 -0.01344 0.00266
N3 0.02602 -0.03386 -0.00051
N4 0.01176 -0.01649 0.00009
N5 0.00712 0.02598 0.00068
N6 0.01222 -0.02060 0.00090
O1 0.05915 -0.65208 -0.04378
O2 0.07920 -0.17010 -0.01700
O3 -0.00690 0.00829 -0.00118
O4 -0.00310 -0.00502 0.00405
O5 -0.00777 0.00525 -0.00034
O6 -0.00581 0.00296 -0.00016
O7 -0.00358 -0.00514 -0.00024
O8 -0.00427 0.00860 -0.00038
O9 0.00939 -0.00216 0.00072
O10 -0.00387 0.00548 -0.00053
O11 0.02138 0.01246 0.00546
O12 -0.01657 0.01421 0.00243
O13 -0.00823 0.00758 -0.00082
O14 0.16882 -0.16923 -0.00415
O15 -0.00582 -0.01449 0.00632
O16 -0.00777 0.01645 0.00329
O17 0.00348 0.00668 -0.00058
O18 0.00058 0.01862 -0.00094
Mn1 0.02434 0.01376 -0.00454
Sn1 0.02777 -0.08971 -0.04499

N2 moved by 0.00000 0.00000 0.01500; energy -22442.845314
N1 0.00481 -0.00195 0.00008
N2 -0.08551 0.07184 -0.38769
N3 0.00316 -0.00209 0.00049
N4 -0.00094 -0.00065 0.00048
N5 0.00264 0.00105 0.00050
N6 0.00089 0.00185 0.00091
O1 -0.00109 0.00220 0.00013
O2 0.00016 -0.00025 0.00020
O3 -0.00069 0.00090 -0.00056
O4 -0.00119 0.00020 -0.00075
O5 0.00158 -0.00005 0.00135
O6 -0.00053 0.00030 -0.00011
O7 -0.00129 -0.00043 -0.00070
O8 0.00002 -0.00041 0.00128
O9 0.04243 -0.03351 0.12862
O10 -0.00120 -0.00096 0.00071
O11 0.01761 -0.00983 0.11109
O12 -0.00266 0.00071 -0.00045
O13 0.00034 0.00162 0.00022
O14 -0.00196 0.00189 0.00503
O15 0.00029 -0.00107 -0.00154
O16 -0.00090 0.00108 -0.00031
O17 0.00453 -0.03209 0.12925
O18 0.00242 -0.00181 0.00357
Mn1 0.00418 -0.00529 0.00338
Sn1 0.01295 0.00673 0.00484

N2 moved by 0.00000 0.00000 -0.01500; energy -22442.845300
N1 -0.00114 -0.00033 -0.00079
N2 0.07798 -0.07817 0.38863
N3 0.00058 -0.00142 0.00049
N4 -0.00300 -0.00106 -0.00118
N5 -0.00149 0.00388 0.00050
N6 -0.00046 0.00218 -0.00157
O1 0.00008 0.00058 0.00031
O2 0.00109 0.00013 -0.00083
O3 0.00002 0.00039 -0.00009
O4 0.00081 -0.00049 0.00043
O5 0.00140 -0.00062 -0.00090
O6 0.00050 0.00026 -0.00022
O7 0.00043 -0.00148 0.00039
O8 -0.00076 -0.00078 -0.00194
O9 -0.03876 0.03300 -0.12764
O10 -0.00084 -0.00125 -0.00026
O11 -0.01443 0.01316 -0.11128
O12 -0.00085 -0.00031 0.00015
O13 0.00116 0.00169 0.00075
O14 -0.00173 -0.00223 -0.00399
O15 0.00123 -0.00220 0.00124
O16 -0.00030 0.00062 0.00002
O17 -0.00406 0.03692 -0.13075
O18 -0.00024 -0.00115 -0.00251
Mn1 -0.00423 0.00520 -0.00265
Sn1 -0.01294 -0.00656 -0.00630

N2 moved by 0.01500 0.00000 0.00000; energy -22442.841558
N1 -0.01871 0.01345 -0.00081
N2 -0.88399 0.15807 -0.07991
N3 0.02926 -0.00487 0.00066
N4 0.03795 0.00528 0.00072
N5 0.02356 0.00818 -0.00044
N6 0.00419 -0.02759 -0.00222
O1 0.00340 -0.00035 0.00069
O2 0.01617 -0.00262 -0.00783
O3 -0.00806 0.01161 -0.00233
O4 -0.01200 0.00108 0.00023
O5 -0.01603 0.00362 -0.00359
O6 -0.00739 0.00066 -0.00013
O7 -0.01641 -0.00482 0.00270
O8 -0.00769 -0.00359 -0.00222
O9 0.41435 -0.15029 0.02078
O10 0.00222 0.00607 -0.00015
O11 0.19877 0.04503 0.00073
O12 -0.02165 0.01068 0.00068
O13 -0.02036 -0.00451 -0.00229
O14 0.00657 -0.01297 -0.00652
O15 -0.00958 -0.00651 0.00093
O16 -0.00520 0.00727 0.00201
O17 0.18691 -0.01166 0.01207
O18 0.00147 0.02386 -0.00497
Mn1 0.00410 -0.04401 0.02443
Sn1 0.09821 -0.02108 0.04677

N2 moved by -0.01500 0.00000 0.00000; energy -22442.841574
N1 0.02251 -0.01587 0.00010
N2 0.89067 -0.21320 0.08392
N3 -0.02572 0.00129 0.00028
N4 -0.04216 -0.00706 -0.00146
N5 -0.02257 -0.00310 0.00143
N6 -0.00413 0.03194 0.00156
O1 -0.00441 0.00331 -0.00025
O2 -0.01502 0.00238 0.00720
O3 0.00762 -0.01052 0.00169
O4 0.01171 -0.00141 -0.00058
O5 0.01921 -0.00427 0.00413
O6 0.00753 -0.00003 -0.00020
O7 0.01565 0.00287 -0.00299
O8 0.00695 0.00249 0.00152
O9 -0.45406 0.18158 -0.02630
O10 -0.00418 -0.00835 0.00057
O11 -0.16722 -0.02665 0.00133
O12 0.01819 -0.01040 -0.00111
O13 0.02188 0.00783 0.00326
O14 -0.01023 0.01278 0.00778
O15 0.01137 0.00321 -0.00132
O16 0.00406 -0.00553 -0.00226
O17 -0.18647 0.01723 -0.01275
O18 0.00075 -0.02686 0.00607
Mn1 -0.00427 0.04460 -0.02439
Sn1 -0.09760 0.02168 -0.04723

N2 moved by -0.00750 0.01299 0.00000; energy -22442.838018
N1 0.02363 0.01084 0.00035
N2 0.62975 -1.20646 0.10764
N3 -0.00954 0.01823 0.00254
N4 -0.01768 -0.01907 -0.00007
N5 -0.01119 0.02185 0.00016
N6 -0.02625 0.02486 -0.00142
O1 -0.00369 -0.00672 -0.00017
O2 -0.01643 -0.00665 0.00367
O3 0.01287 -0.01127 0.00232
O4 0.00862 -0.00557 -0.00033
O5 0.00858 0.00204 0.00402
O6 0.00421 -0.00483 -0.00078
O7 0.00481 -0.00610 -0.00135
O8 0.00341 0.01129 0.00152
O9 -0.41491 0.35705 -0.04008
O10 0.00905 0.00007 -0.00016
O11 -0.06943 0.14926 -0.02070
O12 0.00668 -0.00682 -0.00115
O13 0.01101 0.00692 0.00180
O14 -0.00894 0.00297 0.00066
O15 -0.00103 -0.01259 0.00130
O16 -0.00009 -0.01074 -0.00230
O17 -0.09212 0.67671 -0.03040
O18 0.01167 -0.00666 0.00309
Mn1 -0.01834 0.04843 -0.02350
Sn1 -0.04459 -0.02708 -0.00662

N2 moved by 0.00750 -0.01299 0.00000; energy -22442.837951
N1 -0.01997 -0.01349 -0.00106
N2 -0.57918 1.24855 -0.10459
N3 0.01331 -0.02184 -0.00159
N4 0.01381 0.01725 -0.00068
N5 0.01209 -0.01717 0.00086
N6 0.02675 -0.02059 0.00078
O1 0.00271 0.00974 0.00062
O2 0.01763 0.00660 -0.00425
O3 -0.01341 0.01240 -0.00298
O4 -0.00892 0.00534 -0.00001
O5 -0.00551 -0.00265 -0.00352
O6 -0.00427 0.00539 0.00044
O7 -0.00549 0.00433 0.00108
O8 -0.00416 -0.01236 -0.00220
O9 0.36196 -0.32095 0.03311
O10 -0.01119 -0.00240 0.00063
O11 0.07398 -0.14528 0.02066
O12 -0.01033 0.00722 0.00077
O13 -0.00964 -0.00365 -0.00083
O14 0.00529 -0.00321 0.00049
O15 0.00269 0.00947 -0.00169
O16 -0.00112 0.01236 0.00203
O17 0.09034 -0.75841 0.03479
O18 -0.00961 0.00349 -0.00207
Mn1 0.01801 -0.04805 0.02348
Sn1 0.04428 0.02790 0.00572

O1 moved by 0.00000 0.00000 0.01500; energy -22442.847713
N1 -0.00097 0.05553 0.13530
N2 -0.00204 -0.00099 0.00041
N3 0.00201 -0.00630 0.00164
N4 -0.00111 -0.00124 -0.00032
N5 0.00011 0.00324 0.00099
N6 0.00040 0.00121 -0.00058
O1 0.00734 -0.07582 -0.06808
O2 0.00456 0.00270 -0.04373
O3 -0.00040 0.00087 -0.00038
O4 0.00059 -0.00039 0.00217
O5 0.00114 -0.00010 0.00005
O6 0.00069 0.00069 0.00031
O7 -0.00002 -0.00085 -0.00029
O8 -0.00068 -0.00041 -0.00024
O9 0.00094 0.00030 -0.00061
O10 -0.00084 -0.00082 0.00005
O11 0.00080 0.00120 -0.00232
O12 -0.00314 0.00163 -0.00108
O13 0.00007 0.00188 0.00074
O14 -0.00900 0.01692 -0.02962
O15 0.00088 -0.00214 -0.00109
O16 -0.00396 0.00346 0.00955
O17 0.00015 -0.00002 0.00020
O18 0.00116 -0.00038 0.00058
Mn1 0.00099 0.00161 0.00090
Sn1 0.00037 -0.00182 -0.00453

O1 moved by 0.00000 0.00000 -0.01500; energy -22442.847719
N1 0.00510 -0.04956 -0.13433
N2 -0.00298 -0.00061 0.00059
N3 0.00183 0.00252 -0.00061
N4 -0.00262 -0.00057 -0.00037
N5 0.00090 0.00196 0.00002
N6 -0.00007 0.00278 -0.00011
O1 -0.00870 0.06856 0.06598
O2 -0.00291 -0.00194 0.04315
O3 -0.00023 0.00040 -0.00028
O4 -0.00082 -0.00005 -0.00247
O5 0.00178 -0.00051 0.00040
O6 -0.00077 -0.00011 -0.00065
O7 -0.00076 -0.00112 0.00000
O8 -0.00009 -0.00072 -0.00043
O9 0.00121 -0.00007 0.00034
O10 -0.00113 -0.00138 0.00040
O11 0.00143 0.00173 0.00204
O12 -0.00055 -0.00107 0.00078
O13 0.00132 0.00144 0.00023
O14 0.00504 -0.01638 0.03116
O15 0.00050 -0.00134 0.00081
O16 0.00249 -0.00154 -0.00959
O17 0.00036 -0.00019 -0.00053
O18 0.00101 -0.00237 0.00036
Mn1 -0.00103 -0.00152 -0.00037
Sn1 -0.00023 0.00160 0.00348

O1 moved by 0.01500 0.00000 0.00000; energy -22442.846689
N1 0.18532 0.04396 0.00003
N2 0.00142 -0.00222 -0.00009
N3 0.00215 0.00455 0.00021
N4 -0.00902 -0.00281 -0.00074
N5 -0.00341 -0.00051 0.00072
N6 -0.00437 0.00443 0.00014
O1 -0.20366 -0.05235 0.00809
O2 0.00857 0.11291 0.00256
O3 0.00359 -0.00174 -0.00012
O4 0.00216 -0.00067 0.00018
O5 0.00506 -0.00041 0.00039
O6 -0.00083 -0.00107 -0.00001
O7 0.00209 0.00029 -0.00065
O8 0.00155 0.00005 -0.00007
O9 -0.00137 0.00175 -0.00073
O10 0.00239 -0.00110 0.00021
O11 -0.00325 0.00078 -0.00183
O12 -0.00054 -0.00134 -0.00030
O13 0.00654 0.00107 0.00132
O14 0.00731 -0.10973 -0.01875
O15 0.00255 -0.00060 -0.00172
O16 0.00105 -0.00286 -0.00383
O17 -0.00043 0.00000 -0.00008
O18 0.00152 -0.00474 0.00089
Mn1 -0.00950 0.00147 0.00569
Sn1 0.00314 0.01084 0.00849

O1 moved by -0.01500 0.00000 0.00000; energy -22442.846708
N1 -0.18106 -0.03962 -0.00024
N2 -0.00639 0.00065 0.00108
N3 0.00183 -0.00808 0.00079
N4 0.00535 0.00086 0.00006
N5 0.00457 0.00561 0.00028
N6 0.00474 -0.00031 -0.00084
O1 0.20166 0.05210 -0.00794
O2 -0.00671 -0.11532 -0.00331
O3 -0.00428 0.00302 -0.00054
O4 -0.00255 0.00032 -0.00049
O5 -0.00214 -0.00010 0.00005
O6 0.00069 0.00160 -0.00031
O7 -0.00295 -0.00226 0.00037
O8 -0.00234 -0.00112 -0.00059
O9 0.00351 -0.00150 0.00046
O10 -0.00429 -0.00111 0.00025
O11 0.00544 0.00211 0.00150
O12 -0.00311 0.00185 0.00001
O13 -0.00513 0.00225 -0.00034
O14 -0.01123 0.10814 0.01963
O15 -0.00116 -0.00278 0.00141
O16 -0.00233 0.00460 0.00361
O17 0.00094 -0.00021 -0.00025
O18 0.00062 0.00186 0.00008
Mn1 0.00945 -0.00139 -0.00519
Sn1 -0.00308 -0.01117 -0.00951

O1 moved by -0.00750 0.01299 0.00000; energy -22442.842403
N1 -0.04983 0.65654 0.04145
N2 -0.00598 -0.00914 0.00147
N3 0.01240 -0.01594 0.00061
N4 0.00237 -0.00450 -0.00012
N5 -0.00542 0.01493 0.00046
N6 0.00304 -0.01021 0.00034
O1 0.05924 -0.85046 -0.06287
O2 0.07210 0.03476 -0.00117
O3 -0.00343 0.00486 -0.00070
O4 0.00314 -0.00355 0.00022
O5 -0.00096 0.00307 -0.00009
O6 -0.00351 0.00093 -0.00059
O7 0.00214 -0.00240 -0.00070
O8 -0.00108 0.00251 -0.00027
O9 0.00170 0.00147 -0.00077
O10 -0.00216 0.00235 -0.00009
O11 0.00530 0.00539 0.00215
O12 -0.00832 0.00632 0.00109
O13 -0.00439 0.00655 0.00023
O14 -0.07818 0.16318 0.03150
O15 -0.00148 -0.00847 0.00276
O16 -0.00558 0.00750 0.00298
O17 0.00043 0.00300 -0.00037
O18 0.00140 0.00909 -0.00032
Mn1 0.00078 0.00959 0.00322
Sn1 0.00633 -0.02740 -0.02043

O1 moved by 0.00750 -0.01299 0.00000; energy -22442.842028
N1 0.04310 -0.73267 -0.04811
N2 0.00110 0.00771 -0.00052
N3 -0.00875 0.01253 0.00043
N4 -0.00625 0.00273 -0.00058
N5 0.00684 -0.01026 0.00053
N6 -0.00273 0.01453 -0.00104
O1 -0.05227 0.93420 0.07050
O2 -0.07177 -0.03410 0.00044
O3 0.00274 -0.00362 0.00005
O4 -0.00371 0.00337 -0.00057
O5 0.00398 -0.00365 0.00054
O6 0.00346 -0.00038 0.00025
O7 -0.00310 0.00047 0.00043
O8 0.00033 -0.00365 -0.00039
O9 0.00040 -0.00124 0.00051
O10 0.00011 -0.00467 0.00055
O11 -0.00323 -0.00258 -0.00253
O12 0.00479 -0.00590 -0.00140
O13 0.00604 -0.00334 0.00078
O14 0.07797 -0.17183 -0.03203
O15 0.00294 0.00535 -0.00319
O16 0.00441 -0.00580 -0.00324
O17 0.00007 -0.00326 0.00004
O18 0.00072 -0.01219 0.00130
Mn1 -0.00084 -0.00963 -0.00277
Sn1 -0.00630 0.02784 0.02004

O2 moved by 0.00000 0.00000 0.01500; energy -22442.847577
N1 -0.01164 0.01015 0.12286
N2 -0.00994 -0.00045 0.00100
N3 0.00187 -0.00401 0.00210
N4 -0.00097 0.00004 -0.00043
N5 0.00331 0.00332 0.00026
N6 0.00155 0.00125 -0.00130
O1 0.00215 0.00190 -0.04327
O2 0.04718 -0.01771 -0.08524
O3 -0.00166 0.00219 -0.00116
O4 -0.00167 0.00016 -0.00150
O5 0.00106 -0.00034 0.00017
O6 0.00081 0.00136 -0.00079
O7 -0.00180 -0.00150 0.00088
O8 -0.00196 -0.00164 -0.00117
O9 0.00251 -0.00443 0.00622
O10 -0.00133 -0.00101 0.00032
O11 0.00337 0.00471 0.01683
O12 -0.00240 0.00105 -0.00015
O13 -0.00037 0.00144 0.00063
O14 -0.01811 -0.00407 -0.02911
O15 0.00022 -0.00209 -0.00018
O16 0.00046 0.00500 0.00352
O17 0.00156 -0.00091 -0.00202
O18 0.00102 -0.00022 0.00054
Mn1 -0.01857 0.01028 0.01447
Sn1 0.00341 -0.00447 -0.00351

O2 moved by 0.00000 0.00000 -0.01500; energy -22442.847589
N1 0.01058 -0.01549 -0.12362
N2 0.00509 -0.00091 -0.00003
N3 0.00185 0.00030 -0.00111
N4 -0.00266 -0.00178 -0.00026
N5 -0.00199 0.00174 0.00073
N6 -0.00114 0.00293 0.00059
O1 -0.00372 0.00037 0.04361
O2 -0.03913 0.02123 0.08422
O3 0.00102 -0.00093 0.00051
O4 0.00118 -0.00046 0.00118
O5 0.00181 -0.00028 0.00027
O6 -0.00079 -0.00073 0.00047
O7 0.00086 -0.00050 -0.00116
O8 0.00111 0.00048 0.00050
O9 -0.00039 0.00454 -0.00640
O10 -0.00068 -0.00124 0.00013
O11 -0.00098 -0.00222 -0.01726
O12 -0.00120 -0.00053 -0.00015
O13 0.00172 0.00185 0.00032
O14 0.01378 0.00364 0.03056
O15 0.00115 -0.00125 -0.00010
O16 -0.00165 -0.00300 -0.00374
O17 -0.00106 0.00058 0.00169
O18 0.00114 -0.00264 0.00042
Mn1 0.01770 -0.00998 -0.01387
Sn1 -0.00357 0.00428 0.00251

O2 moved by 0.01500 0.00000 0.00000; energy -22442.843492
N1 0.44097 0.16537 -0.01900
N2 0.01290 -0.01147 0.00001
N3 0.00776 0.00890 0.00014
N4 -0.01192 -0.00839 -0.00065
N5 -0.01624 -0.00343 0.00090
N6 -0.01309 0.00265 0.00026
O1 0.00667 0.08909 0.00394
O2 -0.63917 -0.25475 0.04290
O3 0.00908 -0.00568 0.00134
O4 0.00736 -0.00178 -0.00136
O5 0.00668 0.00131 0.00047
O6 -0.00530 -0.00469 -0.00035
O7 0.00908 0.00234 -0.00184
O8 0.00904 0.00579 0.00169
O9 -0.00667 0.01047 -0.00617
O10 0.00281 -0.00062 0.00024
O11 -0.00824 0.00015 -0.00421
O12 -0.00159 -0.00206 -0.00039
O13 0.00927 0.00352 0.00142
O14 0.16375 -0.00793 -0.02116
O15 0.00397 0.00016 -0.00283
O16 -0.00330 -0.00968 -0.00265
O17 -0.00239 0.00415 0.00016
O18 0.00226 -0.00720 0.00080
Mn1 0.00924 -0.00611 -0.01160
Sn1 0.00713 0.02987 0.01795

O2 moved by -0.01500 0.00000 0.00000; energy -22442.843713
N1 -0.39436 -0.13740 0.01685
N2 -0.01829 0.00985 0.00094
N3 -0.00392 -0.01237 0.00085
N4 0.00813 0.00662 -0.00004
N5 0.01738 0.00834 0.00009
N6 0.01336 0.00135 -0.00094
O1 -0.00859 -0.08584 -0.00354
O2 0.59221 0.22221 -0.04350
O3 -0.00977 0.00706 -0.00202
O4 -0.00777 0.00147 0.00101
O5 -0.00376 -0.00198 -0.00002
O6 0.00524 0.00522 0.00001
O7 -0.00987 -0.00428 0.00154
O8 -0.00981 -0.00695 -0.00235
O9 0.00887 -0.01032 0.00600
O10 -0.00479 -0.00159 0.00021
O11 0.01040 0.00293 0.00393
O12 -0.00202 0.00252 0.00008
O13 -0.00782 -0.00026 -0.00045
O14 -0.15906 0.00792 0.02149
O15 -0.00254 -0.00346 0.00246
O16 0.00204 0.01134 0.00240
O17 0.00296 -0.00437 -0.00050
O18 -0.00010 0.00448 0.00016
Mn1 -0.01147 0.00707 0.01397
Sn1 -0.00662 -0.02958 -0.01861

O2 moved by -0.00750 0.01299 0.00000; energy -22442.846539
N1 -0.07727 0.16828 0.01162
N2 -0.01256 -0.00322 0.00057
N3 0.00539 -0.00822 0.00088
N4 0.00159 -0.00270 -0.00026
N5 0.00433 0.00695 0.00045
N6 0.00463 -0.00497 0.00048
O1 0.09542 0.04941 0.00038
O2 0.10241 -0.19871 -0.03933
O3 -0.00752 0.00740 -0.00186
O4 -0.00196 -0.00035 0.00035
O5 -0.00070 0.00079 0.00006
O6 -0.00012 0.00207 -0.00029
O7 -0.00265 -0.00201 0.00034
O8 -0.00271 -0.00021 -0.00101
O9 0.00404 -0.00219 0.00097
O10 -0.00225 0.00041 -0.00006
O11 0.00392 0.00624 0.00301
O12 -0.00451 0.00286 0.00036
O13 -0.00182 0.00212 0.00033
O14 -0.09400 -0.03571 0.01142
O15 -0.00068 -0.00399 0.00105
O16 -0.00033 0.00700 0.00200
O17 0.00164 0.00056 -0.00031
O18 0.00090 0.01078 -0.00030
Mn1 -0.02187 0.01395 0.01933
Sn1 0.00671 -0.01657 -0.01016

O2 moved by 0.00750 -0.01299 0.00000; energy -22442.846547
N1 0.07798 -0.17318 -0.01224
N2 0.00737 0.00187 0.00043
N3 -0.00168 0.00461 0.00010
N4 -0.00513 0.00105 -0.00042
N5 -0.00302 -0.00188 0.00053
N6 -0.00416 0.00908 -0.00121
O1 -0.09459 -0.04610 0.00011
O2 -0.10058 0.19990 0.03757
O3 0.00680 -0.00611 0.00120
O4 0.00150 0.00003 -0.00067
O5 0.00355 -0.00145 0.00038
O6 0.00012 -0.00147 -0.00004
O7 0.00171 0.00002 -0.00061
O8 0.00183 -0.00097 0.00035
O9 -0.00179 0.00231 -0.00118
O10 0.00023 -0.00265 0.00052
O11 -0.00160 -0.00337 -0.00331
O12 0.00094 -0.00238 -0.00067
O13 0.00314 0.00115 0.00061
O14 0.09205 0.03650 -0.01046
O15 0.00204 0.00064 -0.00134
O16 -0.00085 -0.00515 -0.00224
O17 -0.00110 -0.00087 -0.00002
O18 0.00125 -0.01384 0.00125
Mn1 0.02080 -0.01416 -0.01787
Sn1 -0.00677 0.01639 0.00922

O4 moved by 0.00000 0.00000 0.01500; energy -22442.847706
N1 0.00536 -0.00398 0.00083
N2 -0.00203 -0.00073 -0.00009
N3 0.00248 -0.00142 0.00054
N4 -0.00141 -0.00079 -0.00067
N5 -0.03568 0.00910 0.13104
N6 -0.00051 0.00240 -0.00012
O1 -0.00017 0.00205 0.00253
O2 -0.00055 -0.00016 -0.00166
O3 0.00004 0.00057 -0.00095
O4 0.05270 -0.01272 -0.06851
O5 0.00124 -0.00027 0.00059
O6 -0.00025 0.00018 -0.00021
O7 -0.01739 0.00333 -0.03816
O8 -0.00055 -0.00083 -0.00218
O9 0.00092 0.00013 0.00011
O10 -0.00066 -0.00076 0.00072
O11 0.00110 0.00143 -0.00015
O12 -0.00193 0.00020 0.00001
O13 0.00053 0.00165 -0.00012
O14 -0.00574 -0.00408 0.01485
O15 0.00367 0.00277 -0.03811
O16 -0.00071 0.00070 -0.00002
O17 0.00020 -0.00001 -0.00021
O18 0.00115 -0.00142 0.00049
Mn1 0.00052 -0.00046 -0.00116
Sn1 -0.00228 0.00309 0.00062

O4 moved by 0.00000 0.00000 -0.01500; energy -22442.847720
N1 -0.00176 0.00158 -0.00148
N2 -0.00284 -0.00082 0.00109
N3 0.00133 -0.00217 0.00044
N4 -0.00226 -0.00110 -0.00001
N5 0.02928 0.00024 -0.12901
N6 0.00068 0.00171 -0.00058
O1 -0.00085 0.00074 -0.00211
O2 0.00181 0.00003 0.00102
O3 -0.00056 0.00062 0.00031
O4 -0.04386 0.00752 0.06632
O5 0.00165 -0.00031 -0.00014
O6 0.00019 0.00040 -0.00012
O7 0.01560 -0.00512 0.03839
O8 -0.00025 -0.00023 0.00153
O9 0.00117 0.00014 -0.00038
O10 -0.00121 -0.00142 -0.00025
O11 0.00110 0.00144 -0.00016
O12 -0.00166 0.00029 -0.00031
O13 0.00089 0.00165 0.00107
O14 0.00192 0.00335 -0.01354
O15 -0.00283 -0.00543 0.03770
O16 -0.00054 0.00106 -0.00025
O17 0.00029 -0.00021 -0.00012
O18 0.00105 -0.00142 0.00044
Mn1 -0.00037 0.00045 0.00149
Sn1 0.00207 -0.00303 -0.00130

O4 moved by 0.01500 0.00000 0.00000; energy -22442.841617
N1 -0.01284 -0.00636 -0.00021
N2 -0.01442 0.00256 -0.00052
N3 -0.00389 -0.00109 0.00074
N4 -0.00622 0.00702 -0.00112
N5 0.70233 -0.28199 -0.03380
N6 0.01041 -0.00307 -0.00066
O1 0.00188 0.00675 0.00092
O2 0.00830 0.00234 -0.00176
O3 -0.00583 0.00552 -0.00165
O4 -0.89315 0.38369 0.05086
O5 0.00410 -0.00233 0.00035
O6 0.00356 -0.00026 -0.00006
O7 0.19146 -0.02133 -0.02338
O8 -0.00046 -0.00639 -0.00165
O9 0.00706 -0.00369 0.00111
O10 -0.00376 -0.00092 -0.00050
O11 0.00861 0.00415 0.00068
O12 0.00062 -0.00174 -0.00037
O13 -0.00009 0.00019 0.00134
O14 0.00245 0.00494 -0.00294
O15 -0.00494 -0.08211 0.00513
O16 0.00403 0.00123 0.00051
O17 0.00377 0.00035 0.00004
O18 -0.00019 0.00073 0.00047
Mn1 -0.01785 0.00409 0.01213
Sn1 0.01507 -0.01229 -0.00568

O4 moved by -0.01500 0.00000 0.00000; energy -22442.842008
N1 0.01604 0.00393 -0.00044
N2 0.00928 -0.00401 0.00149
N3 0.00759 -0.00239 0.00025
N4 0.00249 -0.00869 0.00041
N5 -0.63170 0.24435 0.03048
N6 -0.00979 0.00714 -0.00005
O1 -0.00283 -0.00388 -0.00048
O2 -0.00683 -0.00240 0.00109
O3 0.00508 -0.00417 0.00096
O4 0.81587 -0.33852 -0.04593
O5 -0.00115 0.00170 0.00010
O6 -0.00361 0.00087 -0.00027
O7 -0.18352 0.01769 0.02191
O8 -0.00034 0.00515 0.00095
O9 -0.00482 0.00384 -0.00135
O10 0.00166 -0.00133 0.00093
O11 -0.00646 -0.00137 -0.00099
O12 -0.00418 0.00217 0.00006
O13 0.00145 0.00307 -0.00037
O14 -0.00593 -0.00529 0.00391
O15 0.00539 0.07776 -0.00542
O16 -0.00522 0.00057 -0.00076
O17 -0.00323 -0.00068 -0.00037
O18 0.00233 -0.00359 0.00048
Mn1 0.01747 -0.00399 -0.01140
Sn1 -0.01505 0.01212 0.00481

O4 moved by -0.00750 0.01299 0.00000; energy -22442.842210
N1 0.01049 0.00733 -0.00092
N2 0.00445 -0.00719 0.00129
N3 0.00504 -0.00847 -0.00002
N4 0.00563 -0.00631 0.00031
N5 -0.53986 0.41159 0.02647
N6 -0.01041 0.00143 0.00007
O1 -0.00208 -0.00494 -0.00028
O2 -0.00447 -0.00223 0.00065
O3 0.00507 -0.00235 0.00047
O4 0.70186 -0.50660 -0.03117
O5 -0.00131 0.00102 0.00020
O6 -0.00159 0.00370 -0.00022
O7 -0.07812 -0.03527 0.00741
O8 -0.00167 0.00289 -0.00033
O9 -0.00289 0.00361 -0.00072
O10 0.00322 0.00045 0.00095
O11 0.00188 0.00318 -0.00044
O12 -0.00384 0.00413 0.00015
O13 -0.00092 0.00261 -0.00136
O14 -0.00173 -0.00467 -0.00184
O15 -0.07246 0.12932 -0.00793
O16 -0.00374 0.00472 -0.00009
O17 -0.00173 0.00290 -0.00038
O18 0.00286 -0.00031 -0.00002
Mn1 0.01024 -0.00039 -0.00572
Sn1 -0.02395 -0.00016 0.01351

O4 moved by 0.00750 -0.01299 0.00000; energy -22442.841857
N1 -0.00732 -0.00958 0.00025
N2 -0.00955 0.00576 -0.00032
N3 -0.00141 0.00505 0.00101
N4 -0.00953 0.00454 -0.00101
N5 0.61157 -0.43915 -0.02920
N6 0.01082 0.00273 -0.00078
O1 0.00113 0.00779 0.00072
O2 0.00591 0.00215 -0.00131
O3 -0.00571 0.00359 -0.00113
O4 -0.77793 0.54442 0.03481
O5 0.00428 -0.00163 0.00024
O6 0.00157 -0.00320 -0.00010
O7 0.07753 0.03444 -0.00776
O8 0.00093 -0.00403 -0.00031
O9 0.00508 -0.00341 0.00047
O10 -0.00526 -0.00269 -0.00051
O11 0.00040 -0.00029 0.00014
O12 0.00031 -0.00376 -0.00046
O13 0.00241 0.00067 0.00239
O14 -0.00178 0.00441 0.00271
O15 0.07829 -0.13946 0.00771
O16 0.00246 -0.00301 -0.00020
O17 0.00228 -0.00307 0.00005
O18 -0.00072 -0.00256 0.00097
Mn1 -0.01032 0.00037 0.00619
Sn1 0.02458 -0.00008 -0.01457

O7 moved by 0.00000 0.00000 0.01500; energy -22442.847550
N1 0.00427 0.00047 -0.00024
N2 0.00029 -0.00054 -0.00006
N3 0.00191 0.00069 0.00033
N4 -0.00264 -0.00454 0.00199
N5 -0.03354 -0.00234 0.12825
N6 0.00028 0.00584 0.00129
O1 -0.00097 0.00049 0.00008
O2 -0.00097 -0.00046 0.00069
O3 0.00011 -0.00203 0.00328
O4 -0.02240 -0.00439 -0.03871
O5 0.00084 0.00071 -0.00025
O6 -0.00061 -0.00078 0.00008
O7 0.08429 0.01623 -0.08861
O8 0.00066 0.00566 0.00592
O9 -0.00117 0.00189 -0.00145
O10 -0.00036 -0.00489 0.00969
O11 -0.00102 0.00064 -0.00014
O12 -0.00160 -0.00111 0.00005
O13 0.00241 0.00279 -0.00023
O14 -0.00259 0.00011 -0.00154
O15 -0.01069 -0.02124 -0.02730
O16 -0.00191 -0.00136 -0.00145
O17 -0.00042 0.00023 -0.00006
O18 0.00075 -0.00487 -0.00100
Mn1 -0.01780 0.00867 0.01616
Sn1 0.00292 0.00412 -0.00679

O7 moved by 0.00000 0.00000 -0.01500; energy -22442.847541
N1 -0.00105 -0.00286 -0.00047
N2 -0.00540 -0.00103 0.00104
N3 0.00184 -0.00428 0.00065
N4 -0.00100 0.00303 -0.00271
N5 0.03934 0.00967 -0.12806
N6 -0.00012 -0.00191 -0.00203
O1 0.00005 0.00238 0.00037
O2 0.00242 0.00040 -0.00135
O3 -0.00071 0.00334 -0.00397
O4 0.02287 0.00423 0.03784
O5 0.00213 -0.00140 0.00071
O6 0.00058 0.00137 -0.00041
O7 -0.09223 -0.02101 0.09079
O8 -0.00148 -0.00716 -0.00671
O9 0.00338 -0.00169 0.00121
O10 -0.00158 0.00299 -0.00945
O11 0.00334 0.00229 -0.00016
O12 -0.00196 0.00163 -0.00036
O13 -0.00113 0.00045 0.00115
O14 -0.00088 -0.00054 0.00244
O15 0.01268 0.01865 0.02646
O16 0.00076 0.00315 0.00120
O17 0.00096 -0.00044 -0.00028
O18 0.00145 0.00217 0.00194
Mn1 0.01885 -0.00902 -0.01602
Sn1 -0.00308 -0.00442 0.00622

O7 moved by 0.01500 0.00000 0.00000; energy -22442.843082
N1 -0.01602 -0.00769 -0.00060
N2 -0.01846 -0.00403 -0.00036
N3 -0.00456 -0.00925 0.00044
N4 0.00424 0.01398 -0.00097
N5 0.45975 0.12337 -0.04566
N6 0.00819 -0.01376 -0.00015
O1 0.00204 0.00585 0.00059
O2 0.01008 0.00288 -0.00164
O3 -0.00539 0.00980 -0.00436
O4 0.18308 0.01726 -0.01619
O5 0.00230 -0.00380 0.00045
O6 0.00499 0.00456 -0.00011
O7 -0.67428 -0.20752 0.08554
O8 -0.00378 -0.01339 -0.00492
O9 0.01211 -0.00591 0.00250
O10 -0.00021 0.00204 -0.00028
O11 0.01143 0.00579 0.00064
O12 0.00194 0.00535 -0.00013
O13 -0.00646 -0.00085 -0.00175
O14 0.00571 -0.00006 -0.00277
O15 0.01723 0.09167 -0.01109
O16 0.00710 0.00875 0.00255
O17 0.00464 -0.00064 0.00003
O18 0.00165 0.00727 -0.00043
Mn1 0.00810 -0.00572 -0.01606
Sn1 -0.01539 -0.02595 0.01474

O7 moved by -0.01500 0.00000 0.00000; energy -22442.842783
N1 0.01958 0.00552 -0.00009
N2 0.01358 0.00259 0.00136
N3 0.00847 0.00572 0.00054
N4 -0.00797 -0.01594 0.00028
N5 -0.51577 -0.14706 0.05282
N6 -0.00744 0.01811 -0.00055
O1 -0.00300 -0.00312 -0.00015
O2 -0.00886 -0.00302 0.00102
O3 0.00471 -0.00848 0.00363
O4 -0.19189 -0.01941 0.01683
O5 0.00060 0.00325 -0.00001
O6 -0.00508 -0.00402 -0.00023
O7 0.73597 0.23780 -0.09131
O8 0.00302 0.01244 0.00430
O9 -0.00990 0.00604 -0.00274
O10 -0.00196 -0.00448 0.00082
O11 -0.00927 -0.00294 -0.00095
O12 -0.00557 -0.00480 -0.00016
O13 0.00790 0.00418 0.00273
O14 -0.00931 -0.00045 0.00377
O15 -0.01510 -0.09610 0.01095
O16 -0.00831 -0.00701 -0.00283
O17 -0.00416 0.00028 -0.00037
O18 0.00046 -0.01026 0.00140
Mn1 -0.00606 0.00500 0.01456
Sn1 0.01537 0.02615 -0.01562

O7 moved by -0.00750 0.01299 0.00000; energy -22442.846560
N1 0.00469 0.00293 -0.00085
N2 0.00215 -0.00622 0.00137
N3 0.00596 -0.00482 0.00019
N4 0.00039 -0.00568 0.00039
N5 -0.09714 0.14581 0.00881
N6 -0.00870 -0.00119 -0.00085
O1 -0.00062 -0.00160 0.00015
O2 -0.00116 -0.00087 -0.00009
O3 0.00207 -0.00103 0.00070
O4 -0.11173 -0.05459 0.01182
O5 -0.00003 0.00076 0.00013
O6 -0.00105 0.00058 -0.00009
O7 0.15879 -0.16275 -0.02765
O8 0.00008 0.00500 0.00279
O9 -0.00486 0.00550 -0.00146
O10 0.00231 0.00276 -0.00302
O11 0.00153 0.00288 -0.00029
O12 -0.00329 0.00397 0.00034
O13 0.00087 0.00313 -0.00057
O14 -0.00108 -0.00276 0.00002
O15 0.08016 0.04953 -0.01751
O16 -0.00225 0.00228 -0.00054
O17 -0.00127 0.00436 -0.00025
O18 0.00233 0.00059 0.00028
Mn1 -0.01994 0.01026 0.02018
Sn1 -0.00818 0.00115 0.00601

O7 moved by 0.00750 -0.01299 0.00000; energy -22442.846578
N1 -0.00141 -0.00534 0.00016
N2 -0.00721 0.00473 -0.00040
N3 -0.00228 0.00111 0.00078
N4 -0.00405 0.00399 -0.00108
N5 0.10176 -0.13917 -0.00819
N6 0.00918 0.00517 0.00012
O1 -0.00031 0.00448 0.00029
O2 0.00258 0.00080 -0.00056
O3 -0.00275 0.00236 -0.00141
O4 0.10947 0.05294 -0.01200
O5 0.00296 -0.00139 0.00032
O6 0.00104 0.00004 -0.00023
O7 -0.16079 0.16051 0.02836
O8 -0.00090 -0.00625 -0.00353
O9 0.00713 -0.00537 0.00121
O10 -0.00431 -0.00495 0.00343
O11 0.00072 0.00001 -0.00002
O12 -0.00028 -0.00346 -0.00066
O13 0.00049 0.00013 0.00152
O14 -0.00245 0.00235 0.00094
O15 -0.07989 -0.05306 0.01729
O16 0.00117 -0.00045 0.00029
O17 0.00178 -0.00454 -0.00007
O18 -0.00016 -0.00336 0.00066
Mn1 0.02064 -0.00990 -0.02056
Sn1 0.00790 -0.00140 -0.00664

O11 moved by 0.00000 0.00000 0.01500; energy -22442.847297
N1 0.00901 -0.00355 0.00141
N2 -0.00209 -0.02417 0.11125
N3 -0.00075 -0.00200 -0.00090
N4 -0.00454 -0.00078 -0.00062
N5 -0.00044 0.00200 0.00020
N6 -0.00050 0.01026 0.00406
O1 -0.00213 0.00322 -0.00195
O2 -0.00344 0.00146 0.01679
O3 0.00117 -0.00164 -0.00037
O4 0.00067 0.00000 -0.00016
O5 0.00275 -0.00085 -0.00070
O6 0.00029 0.00035 -0.00001
O7 0.00039 -0.00067 -0.00013
O8 0.00013 -0.00060 -0.00033
O9 0.02989 0.00378 -0.02668
O10 -0.00245 -0.00379 -0.00073
O11 -0.08489 0.04193 -0.12288
O12 -0.00016 0.00038 -0.00066
O13 0.00220 0.00147 0.00159
O14 -0.00167 0.00427 0.00739
O15 0.00026 -0.00172 -0.00067
O16 -0.00011 0.00058 0.00007
O17 0.00309 0.00778 -0.03803
O18 0.00180 -0.01386 0.00748
Mn1 -0.00137 0.00406 -0.00320
Sn1 0.05291 -0.02792 0.04776

O11 moved by 0.00000 0.00000 -0.01500; energy -22442.847306
N1 -0.00575 0.00102 -0.00211
N2 -0.00144 0.02394 -0.11116
N3 0.00449 -0.00157 0.00188
N4 0.00064 -0.00099 -0.00008
N5 0.00148 0.00296 0.00081
N6 0.00090 -0.00586 -0.00470
O1 0.00120 -0.00026 0.00241
O2 0.00470 -0.00114 -0.01729
O3 -0.00173 0.00280 -0.00029
O4 -0.00100 -0.00029 -0.00018
O5 0.00026 0.00022 0.00117
O6 -0.00032 0.00022 -0.00033
O7 -0.00120 -0.00127 -0.00016
O8 -0.00089 -0.00055 -0.00033
O9 -0.02694 -0.00358 0.02707
O10 0.00037 0.00146 0.00118
O11 0.08145 -0.04027 0.12170
O12 -0.00340 0.00001 0.00033
O13 -0.00074 0.00186 -0.00064
O14 -0.00185 -0.00452 -0.00630
O15 0.00134 -0.00155 0.00032
O16 -0.00110 0.00119 -0.00034
O17 -0.00201 -0.00734 0.03778
O18 0.00034 0.01046 -0.00637
Mn1 0.00141 -0.00394 0.00353
Sn1 -0.05014 0.02699 -0.04791

O11 moved by 0.01500 0.00000 0.00000; energy -22442.844964
N1 0.02677 -0.01032 -0.00093
N2 0.16700 0.01418 0.01573
N3 -0.01810 -0.00230 0.00023
N4 -0.02142 -0.00193 -0.00106
N5 -0.00975 -0.01365 0.00139
N6 0.00541 0.01573 0.00153
O1 -0.00487 0.00384 -0.00010
O2 -0.00873 -0.00237 0.00181
O3 0.00019 -0.00276 0.00027
O4 0.00736 0.00513 -0.00017
O5 0.01004 -0.00292 0.00204
O6 0.00445 0.00104 -0.00013
O7 0.00994 0.00549 -0.00232
O8 0.00324 -0.00027 0.00065
O9 0.17115 -0.00305 0.02260
O10 -0.00621 -0.00628 0.00048
O11 -0.43058 -0.08271 -0.08452
O12 0.01692 -0.00794 0.00014
O13 0.01115 0.00364 0.00207
O14 -0.00839 0.01253 0.01071
O15 0.01410 0.00956 -0.00088
O16 0.00338 -0.00443 -0.00141
O17 0.00761 0.08656 -0.00538
O18 -0.00061 -0.01723 0.00350
Mn1 -0.00138 0.01868 -0.01023
Sn1 0.05137 -0.01823 0.04399

O11 moved by -0.01500 0.00000 0.00000; energy -22442.844791
N1 -0.02263 0.00810 0.00023
N2 -0.19901 -0.03179 -0.01635
N3 0.02173 -0.00110 0.00074
N4 0.01766 0.00023 0.00034
N5 0.01091 0.01850 -0.00040
N6 -0.00509 -0.01166 -0.00223
O1 0.00382 -0.00099 0.00053
O2 0.00991 0.00201 -0.00253
O3 -0.00082 0.00403 -0.00093
O4 -0.00771 -0.00528 -0.00017
O5 -0.00709 0.00230 -0.00160
O6 -0.00445 -0.00050 -0.00020
O7 -0.01077 -0.00740 0.00204
O8 -0.00402 -0.00090 -0.00132
O9 -0.17667 0.00267 -0.02366
O10 0.00421 0.00406 -0.00003
O11 0.46062 0.10499 0.08196
O12 -0.02019 0.00797 -0.00055
O13 -0.00983 -0.00034 -0.00116
O14 0.00461 -0.01257 -0.00938
O15 -0.01223 -0.01258 0.00042
O16 -0.00456 0.00597 0.00113
O17 -0.00608 -0.08715 0.00497
O18 0.00267 0.01440 -0.00243
Mn1 0.00120 -0.01879 0.01074
Sn1 -0.04614 0.01579 -0.04015

O11 moved by -0.00750 0.01299 0.00000; energy -22442.846357
N1 -0.00884 -0.00679 0.00012
N2 -0.06293 0.15351 -0.01741
N3 0.01412 -0.00672 0.00002
N4 0.00275 0.00160 -0.00026
N5 0.00231 0.00040 0.00052
N6 0.00250 -0.00680 -0.00198
O1 0.00110 0.00391 0.00015
O2 0.00409 0.00515 0.00160
O3 -0.00220 0.00326 -0.00079
O4 -0.00155 0.00039 -0.00017
O5 -0.00050 0.00000 -0.00029
O6 -0.00238 0.00108 -0.00006
O7 -0.00181 -0.00057 0.00023
O8 -0.00128 -0.00221 -0.00071
O9 -0.09581 -0.03726 -0.01185
O10 -0.00068 0.00119 0.00042
O11 0.14235 -0.20509 0.07557
O12 -0.01769 0.00601 -0.00070
O13 -0.00268 0.00105 -0.00048
O14 0.00042 -0.00078 0.00182
O15 0.00377 -0.00057 -0.00115
O16 -0.00306 0.00953 0.00095
O17 0.08000 0.04025 0.00301
O18 0.00049 0.00814 -0.00290
Mn1 0.00348 -0.00907 0.00447
Sn1 -0.05592 0.04039 -0.05012

O11 moved by 0.00750 -0.01299 0.00000; energy -22442.846335
N1 0.01259 0.00426 -0.00079
N2 0.05820 -0.15386 0.01851
N3 -0.01054 0.00322 0.00095
N4 -0.00668 -0.00339 -0.00045
N5 -0.00133 0.00442 0.00050
N6 -0.00208 0.01112 0.00131
O1 -0.00210 -0.00099 0.00029
O2 -0.00283 -0.00526 -0.00222
O3 0.00159 -0.00206 0.00014
O4 0.00120 -0.00064 -0.00016
O5 0.00351 -0.00062 0.00076
O6 0.00238 -0.00052 -0.00027
O7 0.00099 -0.00136 -0.00051
O8 0.00054 0.00108 0.00006
O9 0.09659 0.03648 0.01153
O10 -0.00139 -0.00350 0.00004
O11 -0.14080 0.20791 -0.07881
O12 0.01451 -0.00580 0.00038
O13 0.00417 0.00227 0.00143
O14 -0.00410 0.00060 -0.00061
O15 -0.00209 -0.00270 0.00079
O16 0.00187 -0.00780 -0.00124
O17 -0.08099 -0.04077 -0.00349
O18 0.00160 -0.01129 0.00401
Mn1 -0.00351 0.00921 -0.00412
Sn1 0.05874 -0.04001 0.05199

O13 moved by 0.00000 0.00000 0.01500; energy -22442.847285
N1 -0.00155 -0.00151 -0.00161
N2 -0.00516 -0.00085 0.00024
N3 0.00493 -0.00634 0.00351
N4 -0.00002 -0.01750 0.11125
N5 0.00064 0.01059 0.00497
N6 -0.00053 0.00083 -0.00066
O1 0.00034 0.00157 0.00047
O2 0.00159 0.00032 -0.00016
O3 0.00012 0.00122 -0.00026
O4 0.00063 -0.00180 -0.00075
O5 0.03278 0.00348 -0.03048
O6 -0.00229 0.00533 0.01386
O7 -0.00262 -0.00344 -0.00084
O8 0.01026 0.01737 -0.03036
O9 0.00212 -0.00029 -0.00162
O10 -0.00061 -0.00043 0.00034
O11 0.00269 0.00125 0.00097
O12 -0.00133 0.00385 0.00671
O13 -0.09277 0.02735 -0.12466
O14 0.00023 -0.00022 -0.00012
O15 0.00192 -0.01372 0.00660
O16 -0.00109 0.00482 -0.00213
O17 0.00074 0.00017 -0.00014
O18 0.00063 -0.00103 -0.00012
Mn1 -0.00177 -0.00334 -0.00363
Sn1 0.05014 -0.02770 0.04865

O13 moved by 0.00000 0.00000 -0.01500; energy -22442.847262
N1 0.00503 -0.00082 0.00092
N2 0.00038 -0.00068 0.00076
N3 -0.00096 0.00301 -0.00257
N4 -0.00545 0.01439 -0.11119
N5 0.00047 -0.00582 -0.00405
N6 0.00096 0.00339 -0.00006
O1 -0.00131 0.00125 -0.00003
O2 -0.00028 -0.00044 -0.00048
O3 -0.00078 -0.00005 -0.00037
O4 -0.00108 0.00155 0.00044
O5 -0.03073 -0.00416 0.03029
O6 0.00226 -0.00521 -0.01453
O7 0.00186 0.00155 0.00054
O8 -0.01162 -0.01923 0.02930
O9 -0.00008 0.00055 0.00131
O10 -0.00142 -0.00183 0.00012
O11 -0.00054 0.00158 -0.00126
O12 -0.00230 -0.00357 -0.00714
O13 0.10029 -0.02292 0.12730
O14 -0.00385 -0.00013 0.00111
O15 -0.00052 0.01089 -0.00708
O16 -0.00017 -0.00325 0.00184
O17 -0.00026 -0.00040 -0.00019
O18 0.00132 -0.00194 0.00111
Mn1 0.00186 0.00352 0.00423
Sn1 -0.05306 0.02874 -0.05033

O13 moved by 0.01500 0.00000 0.00000; energy -22442.844489
N1 -0.01937 -0.00298 0.00027
N2 -0.02361 -0.00108 0.00009
N3 0.02457 -0.01412 0.00012
N4 0.22847 0.04536 0.02432
N5 0.00683 0.01669 0.00234
N6 -0.00747 -0.01332 0.00050
O1 0.00534 -0.00114 -0.00040
O2 0.00920 0.00203 -0.00137
O3 0.00579 0.00918 -0.00133
O4 -0.00096 -0.00255 -0.00034
O5 0.18950 0.00827 0.01861
O6 -0.00383 0.00000 -0.00139
O7 -0.00761 -0.00492 0.00164
O8 0.01444 0.09197 0.00432
O9 0.01130 -0.00308 0.00309
O10 0.00574 0.00580 -0.00067
O11 0.01166 0.00353 0.00135
O12 -0.00807 0.01310 0.00981
O13 -0.50383 -0.10992 -0.09580
O14 0.01724 -0.00861 0.00031
O15 -0.00098 -0.01701 0.00356
O16 -0.00311 0.00651 0.00058
O17 0.00336 0.00027 -0.00019
O18 0.01397 0.01050 -0.00050
Mn1 -0.01033 -0.01795 -0.00940
Sn1 0.04182 -0.01655 0.04049

O13 moved by -0.01500 0.00000 0.00000; energy -22442.844636
N1 0.02293 0.00050 -0.00095
N2 0.01862 -0.00052 0.00091
N3 -0.02154 0.01039 0.00087
N4 -0.19981 -0.03042 -0.02204
N5 -0.00565 -0.01155 -0.00134
N6 0.00776 0.01765 -0.00119
O1 -0.00633 0.00415 0.00085
O2 -0.00788 -0.00211 0.00072
O3 -0.00642 -0.00818 0.00071
O4 0.00058 0.00218 0.00001
O5 -0.17868 -0.00783 -0.01727
O6 0.00406 0.00084 0.00121
O7 0.00675 0.00294 -0.00191
O8 -0.01604 -0.09253 -0.00495
O9 -0.00915 0.00334 -0.00335
O10 -0.00776 -0.00808 0.00112
O11 -0.00933 -0.00067 -0.00160
O12 0.00470 -0.01305 -0.01052
O13 0.47152 0.09274 0.09746
O14 -0.02112 0.00862 0.00076
O15 0.00248 0.01361 -0.00396
O16 0.00200 -0.00473 -0.00085
O17 -0.00286 -0.00045 -0.00014
O18 -0.01229 -0.01371 0.00162
Mn1 0.01034 0.01792 0.00987
Sn1 -0.04683 0.01896 -0.04605

O13 moved by -0.00750 0.01299 0.00000; energy -22442.846365
N1 0.01390 -0.00554 -0.00127
N2 0.00284 0.00159 0.00067
N3 -0.00930 -0.00762 0.00178
N4 -0.06175 0.14530 -0.01536
N5 0.00143 -0.00610 -0.00124
N6 0.00245 0.00041 -0.00032
O1 -0.00392 0.00741 0.00073
O2 -0.00199 0.00035 0.00002
O3 -0.00130 0.00135 -0.00038
O4 -0.00106 0.00129 -0.00008
O5 -0.10375 -0.04221 -0.01061
O6 0.00394 0.00556 0.00494
O7 0.00103 0.00125 -0.00002
O8 0.07800 0.03977 0.01108
O9 -0.00082 -0.00025 -0.00049
O10 -0.00179 -0.00108 0.00031
O11 -0.00246 0.00075 -0.00105
O12 0.00047 -0.00054 0.00043
O13 0.15726 -0.19574 0.07198
O14 -0.01764 0.00607 0.00014
O15 0.00019 0.00757 -0.00410
O16 0.00129 0.00427 0.00001
O17 -0.00029 -0.00188 -0.00012
O18 0.00341 -0.00049 -0.00047
Mn1 -0.00318 0.00044 -0.00224
Sn1 -0.05690 0.03806 -0.05434

O13 moved by 0.00750 -0.01299 0.00000; energy -22442.846335
N1 -0.01028 0.00314 0.00058
N2 -0.00759 -0.00308 0.00033
N3 0.01270 0.00425 -0.00087
N4 0.05745 -0.14825 0.01450
N5 -0.00033 0.01096 0.00221
N6 -0.00197 0.00401 -0.00040
O1 0.00293 -0.00454 -0.00027
O2 0.00328 -0.00044 -0.00067
O3 0.00070 -0.00022 -0.00026
O4 0.00066 -0.00158 -0.00025
O5 0.10823 0.04257 0.01120
O6 -0.00390 -0.00499 -0.00532
O7 -0.00180 -0.00316 -0.00027
O8 -0.07755 -0.04086 -0.01154
O9 0.00286 0.00050 0.00021
O10 -0.00022 -0.00121 0.00015
O11 0.00459 0.00209 0.00076
O12 -0.00393 0.00071 -0.00103
O13 -0.15497 0.19921 -0.06811
O14 0.01364 -0.00620 0.00083
O15 0.00126 -0.01065 0.00361
O16 -0.00246 -0.00263 -0.00028
O17 0.00077 0.00164 -0.00022
O18 -0.00159 -0.00252 0.00149
Mn1 0.00333 -0.00027 0.00282
Sn1 0.05424 -0.03850 0.05081

Mn1 moved by 0.01275 0.00000 0.00789; energy -22442.847305
N1 0.03777 -0.00144 -0.00559
N2 0.01378 -0.02348 0.00570
N3 -0.00160 0.04675 0.00424
N4 0.00068 0.05213 0.00116
N5 0.03152 0.00967 -0.00351
N6 0.00974 -0.03000 0.00510
O1 -0.00565 0.00111 0.00143
O2 0.00286 -0.00852 -0.00847
O3 -0.00255 -0.00767 0.00730
O4 -0.00910 0.00122 -0.00048
O5 0.00976 -0.01423 0.00127
O6 -0.00779 -0.01447 -0.00141
O7 -0.00254 -0.00972 -0.00711
O8 0.02793 0.00003 0.02147
O9 -0.00371 -0.01121 0.00977
O10 -0.00106 0.00557 -0.00101
O11 -0.00548 0.00369 -0.00312
O12 0.00950 -0.01500 -0.00429
O13 -0.01315 -0.01110 -0.00311
O14 -0.01405 0.00713 0.00170
O15 -0.00528 -0.00849 0.00161
O16 0.02688 0.00371 0.02348
O17 -0.00320 0.01022 -0.00072
O18 0.00137 0.01444 -0.00335
Mn1 -0.11099 0.00018 -0.05215
Sn1 0.01441 -0.00056 0.01010

Mn1 moved by -0.01275 0.00000 -0.00789; energy -22442.847301
N1 -0.03443 -0.00113 0.00472
N2 -0.01903 0.02180 -0.00463
N3 0.00548 -0.05005 -0.00309
N4 -0.00455 -0.05422 -0.00197
N5 -0.03024 -0.00445 0.00462
N6 -0.00899 0.03435 -0.00588
O1 0.00474 0.00187 -0.00095
O2 -0.00129 0.00836 0.00745
O3 0.00192 0.00939 -0.00811
O4 0.00854 -0.00154 0.00015
O5 -0.00686 0.01373 -0.00084
O6 0.00777 0.01505 0.00103
O7 0.00155 0.00773 0.00710
O8 -0.03051 -0.00316 -0.02382
O9 0.00590 0.01077 -0.00972
O10 -0.00108 -0.00792 0.00149
O11 0.00775 -0.00074 0.00278
O12 -0.01302 0.01533 0.00396
O13 0.01457 0.01438 0.00412
O14 0.01060 -0.00758 -0.00075
O15 0.00664 0.00503 -0.00192
O16 -0.02668 -0.00007 -0.02208
O17 0.00378 -0.01050 0.00038
O18 0.00073 -0.01726 0.00430
Mn1 0.11119 0.00027 0.05258
Sn1 -0.01443 0.00059 -0.01090

Sn1 moved by 0.01275 0.00000 0.00789; energy -22442.845601
N1 -0.02902 -0.01912 -0.00539
N2 0.10489 0.01462 0.01406
N3 -0.03318 -0.02308 -0.00700
N4 0.09965 0.02136 0.01522
N5 -0.00409 0.04269 0.00283
N6 -0.00464 0.04084 0.00104
O1 0.00685 -0.00035 -0.00163
O2 0.01604 0.00954 0.00103
O3 0.01075 -0.01060 -0.00016
O4 0.00983 -0.00963 -0.00152
O5 -0.03209 0.00587 -0.00331
O6 0.01776 0.01110 0.00357
O7 -0.00544 -0.00790 -0.00101
O8 -0.02064 -0.02198 -0.00668
O9 -0.03853 0.01615 -0.00792
O10 -0.00338 -0.00796 -0.00076
O11 0.06048 -0.04750 0.06575
O12 0.01662 0.02694 0.02356
O13 0.06538 -0.05169 0.07369
O14 0.01323 0.02807 0.02515
O15 0.02755 -0.00449 -0.01720
O16 0.00713 0.00174 -0.00170
O17 -0.01718 -0.01055 -0.00095
O18 0.02551 -0.00483 -0.01611
Mn1 0.01444 0.00067 0.01074
Sn1 -0.30787 0.00006 -0.16528

Sn1 moved by -0.01275 0.00000 -0.00789; energy -22442.845607
N1 0.03308 0.01661 0.00472
N2 -0.11105 -0.01529 -0.01383
N3 0.03628 0.01969 0.00794
N4 -0.10237 -0.02388 -0.01514
N5 0.00511 -0.03798 -0.00181
N6 0.00510 -0.03635 -0.00177
O1 -0.00792 0.00330 0.00208
O2 -0.01489 -0.00977 -0.00174
O3 -0.01129 0.01175 -0.00047
O4 -0.01027 0.00935 0.00117
O5 0.03525 -0.00641 0.00368
O6 -0.01760 -0.01041 -0.00379
O7 0.00474 0.00608 0.00073
O8 0.01957 0.02084 0.00590
O9 0.04052 -0.01607 0.00776
O10 0.00124 0.00555 0.00120
O11 -0.06680 0.05381 -0.07236
O12 -0.01977 -0.02618 -0.02342
O13 -0.05564 0.05162 -0.06628
O14 -0.01730 -0.02874 -0.02462
O15 -0.02667 0.00118 0.01668
O16 -0.00825 -0.00012 0.00141
O17 0.01795 0.01013 0.00070
O18 -0.02279 0.00195 0.01721
Mn1 -0.01441 -0.00048 -0.01026
Sn1 0.30819 -0.00020 0.16434
```

The force constants are Φ(iα, jβ) = −ΔF(jβ)/Δu(iα), with the forces at rest taken off. In the first cell the force on N1 changes by -0.38785 eV/Å along its shift, so its spring that way is 0.38785/0.015 = 25.857 eV/Å² from this one sense. The two senses are averaged, and symmetry supplies the other atoms.

An exact Φ is symmetric, and each row sums to zero over the atoms, since moving the whole crystal costs nothing. The raw one is asymmetric by 0.0031 eV/Å² in root mean square and 0.043 at most, and its sums miss zero by up to 0.0016. Both faults were taken out. That repair, weighted by the masses and applied to a mode's eigenvector, measures the mode's noise, which is taken as no less than the root-mean-square asymmetry divided by the mode's mean mass, weighted by the squared displacements. For the lowest mode its size is 0.000446 eV/Å²/amu, which is worth 521.47 × √0.000446 = 11.0 cm⁻¹. A mode whose frequency is under its own noise can't be told from zero.

Each site's own block of Φ gives the springs that hold it when all other atoms stand still, and the frequencies at which it would rattle alone:

| Site | Atoms | Principal springs (eV/Å²) | Lone frequencies (cm⁻¹) |
| --- | --- | --- | --- |
| N1 | 3 | 24.96 57.50 90.33 | 696 1057 1324 |
| N2 | 3 | 24.85 54.86 92.67 | 695 1032 1341 |
| O1 | 3 | 4.05 13.37 71.26 | 262 477 1101 |
| O2 | 3 | 4.90 15.55 50.77 | 289 514 929 |
| O4 | 3 | 4.24 13.39 70.38 | 268 477 1094 |
| O7 | 3 | 5.09 14.46 54.45 | 294 496 962 |
| O11 | 3 | 5.48 18.59 33.30 | 305 562 752 |
| O13 | 3 | 5.89 17.76 36.36 | 316 549 786 |
| Mn1 | 1 | 6.63 8.71 8.71 | 181 208 208 |
| Sn1 | 1 | 20.88 24.15 24.15 | 219 235 235 |

### The modes

Dividing Φ by the square roots of the two masses gives the dynamical matrix, whose eigenvalues are the squared frequencies. Three are the crystal's rigid translations, which leaves 75 optical modes. The matrix was first split by the point group's representations, so that each mode has a label however close two frequencies lie. By symmetry the optical modes are 25A + 25E, allowed in both Raman and infrared spectra.

For the highest mode the eigenvalue is 9.9768 eV/Å²/amu, and 521.47 × √9.9768 = 1647.1 cm⁻¹. These are transverse frequencies, without the field of a long polar wave. The number of atoms that take part is the inverse of the sum of the squares of their shares of the kinetic energy.

| Mode | cm⁻¹ | THz | Symmetry | Allowed in | Atoms taking part | Kinetic energy and motion |
| --- | --- | --- | --- | --- | --- | --- |
| 1 | 69.5 | 2.08 | E | Raman and infrared | 15.3 | O 83%; shifts NO₃ groups |
| 2 | 76.4 | 2.29 | A | Raman and infrared | 9.5 | O 66%, Mn 25% |
| 3 | 77.7 | 2.33 | E | Raman and infrared | 20.1 | O 80%; shifts NO₃ groups |
| 4 | 88.8 | 2.66 | A | Raman and infrared | 8.2 | O 49%, Sn 29% |
| 5 | 107.2 | 3.21 | A | Raman and infrared | 16.8 | O 85%; turns NO₃ groups |
| 6 | 109.7 | 3.29 | E | Raman and infrared | 17.2 | O 74% |
| 7 | 118.9 | 3.56 | E | Raman and infrared | 14.2 | O 87%; turns NO₃ groups |
| 8 | 120.1 | 3.60 | A | Raman and infrared | 17.0 | O 82% |
| 9 | 132.8 | 3.98 | A | Raman and infrared | 16.0 | O 83% |
| 10 | 135.1 | 4.05 | E | Raman and infrared | 12.1 | O 69%, Mn 21% |
| 11 | 153.6 | 4.60 | A | Raman and infrared | 19.4 | O 80%; shifts NO₃ groups |
| 12 | 159.4 | 4.78 | E | Raman and infrared | 13.0 | O 73%, Sn 16% |
| 13 | 165.3 | 4.95 | A | Raman and infrared | 18.5 | O 77%, N 18%; shifts NO₃ groups |
| 14 | 173.2 | 5.19 | E | Raman and infrared | 12.4 | O 71%, Mn 19% |
| 15 | 194.9 | 5.84 | E | Raman and infrared | 13.5 | O 77% |
| 16 | 205.8 | 6.17 | A | Raman and infrared | 15.2 | O 86%; turns NO₃ groups |
| 17 | 208.1 | 6.24 | E | Raman and infrared | 12.8 | O 85%; turns NO₃ groups |
| 18 | 223.9 | 6.71 | A | Raman and infrared | 12.0 | O 93%; turns NO₃ groups |
| 19 | 227.4 | 6.82 | E | Raman and infrared | 14.3 | O 85% |
| 20 | 261.0 | 7.82 | A | Raman and infrared | 8.3 | O 65%, Mn 24%; stretches Mn–O |
| 21 | 278.8 | 8.36 | E | Raman and infrared | 11.0 | O 66%, Mn 23%; stretches Mn–O |
| 22 | 283.4 | 8.50 | A | Raman and infrared | 11.4 | O 83%; shifts NO₃ groups, stretching Mn–O |
| 23 | 339.3 | 10.17 | E | Raman and infrared | 14.9 | O 91%; turns NO₃ groups, stretching Sn–O |
| 24 | 364.5 | 10.93 | A | Raman and infrared | 12.7 | O 91%; turns NO₃ groups, stretching Sn–O |
| 25 | 372.3 | 11.16 | A | Raman and infrared | 11.5 | O 72%, Sn 22%; turns NO₃ groups, stretching Sn–O |
| 26 | 384.0 | 11.51 | E | Raman and infrared | 11.7 | O 73%, Sn 20%; stretches Sn–O |
| 27 | 698.0 | 20.93 | A | Raman and infrared | 18.5 | O 90%; bends NO₃ groups |
| 28 | 704.5 | 21.12 | E | Raman and infrared | 14.7 | O 89%; bends NO₃ groups |
| 29 | 705.1 | 21.14 | A | Raman and infrared | 18.6 | O 88%; bends NO₃ groups |
| 30 | 710.0 | 21.29 | E | Raman and infrared | 13.5 | O 90%; bends NO₃ groups |
| 31 | 726.8 | 21.79 | E | Raman and infrared | 10.8 | O 90%; bends NO₃ groups |
| 32 | 726.9 | 21.79 | A | Raman and infrared | 10.9 | O 90%; bends NO₃ groups |
| 33 | 740.7 | 22.21 | A | Raman and infrared | 11.0 | O 91%; bends NO₃ groups |
| 34 | 742.2 | 22.25 | E | Raman and infrared | 10.8 | O 92%; bends NO₃ groups |
| 35 | 797.1 | 23.90 | A | Raman and infrared | 7.3 | N 67%, O 33%; bends NO₃ groups |
| 36 | 797.6 | 23.91 | A | Raman and infrared | 7.1 | N 68%, O 32%; bends NO₃ groups |
| 37 | 799.2 | 23.96 | E | Raman and infrared | 11.2 | N 67%, O 33%; bends NO₃ groups |
| 38 | 800.1 | 23.99 | E | Raman and infrared | 11.2 | N 66%, O 33%; bends NO₃ groups |
| 39 | 965.8 | 28.95 | E | Raman and infrared | 11.0 | O 68%, N 32%; stretches N–O |
| 40 | 974.7 | 29.22 | A | Raman and infrared | 18.8 | O 70%, N 30%; stretches N–O |
| 41 | 994.5 | 29.81 | E | Raman and infrared | 10.6 | O 76%, N 24%; stretches N–O |
| 42 | 1031.9 | 30.94 | A | Raman and infrared | 17.8 | O 86%; stretches N–O |
| 43 | 1241.9 | 37.23 | A | Raman and infrared | 14.0 | N 52%, O 48%; stretches N–O out of phase |
| 44 | 1243.3 | 37.27 | E | Raman and infrared | 6.9 | N 57%, O 43%; stretches N–O out of phase |
| 45 | 1262.2 | 37.84 | E | Raman and infrared | 8.0 | O 52%, N 48%; stretches N–O out of phase |
| 46 | 1329.6 | 39.86 | A | Raman and infrared | 13.5 | N 59%, O 41%; stretches N–O out of phase |
| 47 | 1591.6 | 47.71 | A | Raman and infrared | 11.1 | N 65%, O 35%; stretches N–O out of phase |
| 48 | 1593.3 | 47.77 | E | Raman and infrared | 10.2 | N 65%, O 35%; stretches N–O out of phase |
| 49 | 1608.1 | 48.21 | E | Raman and infrared | 10.1 | N 66%, O 34%; stretches N–O out of phase |
| 50 | 1647.1 | 49.38 | A | Raman and infrared | 11.2 | N 67%, O 33%; stretches N–O out of phase |

The eigenvectors of the lowest and highest modes follow, weighted by mass and of unit length, with one partner of any degenerate set:

| Atom | 70 cm⁻¹ (E) | 76 cm⁻¹ (A) | 78 cm⁻¹ (E) | 1608 cm⁻¹ (E) | 1647 cm⁻¹ (A) |
| --- | --- | --- | --- | --- | --- |
| N1 | 0.065 -0.032 0.203 | -0.068 0.029 -0.062 | -0.018 0.047 0.012 | 0.080 0.316 0.021 | -0.101 -0.290 -0.018 |
| N2 | -0.018 -0.028 0.001 | 0.027 -0.103 -0.053 | 0.072 -0.102 -0.249 | 0.136 -0.373 0.037 | -0.082 0.345 -0.029 |
| N3 | -0.102 -0.004 -0.071 | 0.076 0.075 -0.053 | 0.034 -0.054 0.165 | -0.364 -0.377 -0.045 | -0.258 -0.244 -0.029 |
| N4 | 0.097 -0.024 -0.226 | 0.059 0.044 -0.062 | -0.058 0.063 -0.034 | -0.232 0.210 -0.021 | -0.201 0.232 -0.018 |
| N5 | -0.039 0.056 0.070 | -0.103 0.028 -0.053 | 0.094 -0.045 0.083 | -0.118 0.058 0.008 | 0.340 -0.102 -0.029 |
| N6 | 0.075 -0.001 0.023 | 0.008 -0.073 -0.062 | -0.052 0.021 0.022 | 0.016 -0.008 0.000 | 0.302 0.058 -0.018 |
| O1 | 0.127 -0.050 0.383 | -0.087 0.046 -0.272 | 0.019 0.034 0.233 | -0.018 -0.231 -0.018 | 0.020 0.201 0.014 |
| O2 | 0.041 0.011 0.074 | -0.047 0.008 0.131 | -0.055 0.093 -0.183 | -0.047 -0.050 -0.002 | 0.064 0.054 0.000 |
| O3 | 0.080 0.001 0.038 | 0.016 -0.045 0.131 | -0.007 0.120 0.099 | -0.008 0.005 0.000 | -0.079 0.028 0.000 |
| O4 | -0.020 0.085 0.286 | -0.159 -0.051 -0.192 | 0.113 -0.021 0.045 | 0.080 -0.049 -0.004 | -0.203 0.110 0.011 |
| O5 | 0.138 0.010 -0.369 | 0.084 0.053 -0.272 | -0.077 0.015 -0.288 | 0.187 -0.126 0.017 | 0.164 -0.118 0.014 |
| O6 | -0.077 -0.038 -0.335 | 0.036 0.164 -0.192 | 0.048 -0.087 0.245 | 0.293 0.182 0.017 | 0.197 0.121 0.011 |
| O7 | -0.045 0.040 -0.034 | -0.146 0.117 -0.035 | 0.121 -0.076 0.139 | 0.023 0.002 -0.002 | -0.091 -0.023 0.011 |
| O8 | 0.052 -0.028 -0.112 | 0.030 0.037 0.131 | -0.008 0.065 0.084 | 0.020 -0.057 0.003 | 0.015 -0.082 0.000 |
| O9 | -0.061 -0.111 -0.115 | -0.028 -0.185 -0.035 | 0.056 -0.164 -0.326 | -0.089 0.071 -0.012 | 0.065 -0.068 0.011 |
| O10 | 0.081 -0.010 -0.014 | 0.004 -0.099 -0.272 | -0.012 -0.058 0.055 | -0.007 -0.001 0.000 | -0.184 -0.083 0.014 |
| O11 | -0.076 0.054 0.076 | -0.042 -0.016 0.081 | 0.047 -0.052 -0.172 | -0.021 0.024 -0.009 | 0.001 -0.028 0.006 |
| O12 | -0.079 0.055 -0.025 | 0.035 -0.028 0.081 | 0.049 -0.036 0.075 | 0.023 0.029 0.010 | 0.023 0.015 0.006 |
| O13 | 0.130 -0.063 -0.243 | 0.061 0.024 -0.040 | -0.117 0.123 0.131 | 0.015 -0.014 0.001 | 0.008 -0.020 0.002 |
| O14 | 0.048 -0.078 0.177 | -0.052 0.041 -0.040 | -0.049 0.027 -0.025 | -0.011 -0.015 -0.002 | 0.013 0.017 0.002 |
| O15 | -0.076 0.057 -0.051 | 0.007 0.045 0.081 | 0.062 -0.045 0.098 | 0.005 -0.011 -0.001 | -0.025 0.013 0.006 |
| O16 | -0.184 -0.022 0.150 | 0.174 0.068 -0.035 | 0.012 -0.063 0.187 | 0.027 0.133 0.015 | 0.026 0.090 0.011 |
| O17 | 0.058 -0.026 0.049 | 0.124 -0.113 -0.192 | 0.138 -0.110 -0.289 | -0.013 0.250 -0.014 | 0.007 -0.231 0.011 |
| O18 | 0.076 0.001 0.066 | -0.009 -0.065 -0.040 | -0.166 0.017 -0.106 | 0.001 0.008 0.001 | -0.021 0.003 0.002 |
| Mn1 | -0.075 -0.088 0.000 | 0.000 0.000 0.505 | 0.117 0.145 0.000 | -0.002 0.014 0.000 | 0.000 0.000 0.000 |
| Sn1 | -0.054 0.112 0.000 | 0.000 0.000 0.136 | -0.168 0.006 0.000 | -0.002 -0.006 0.000 | 0.000 0.000 0.000 |

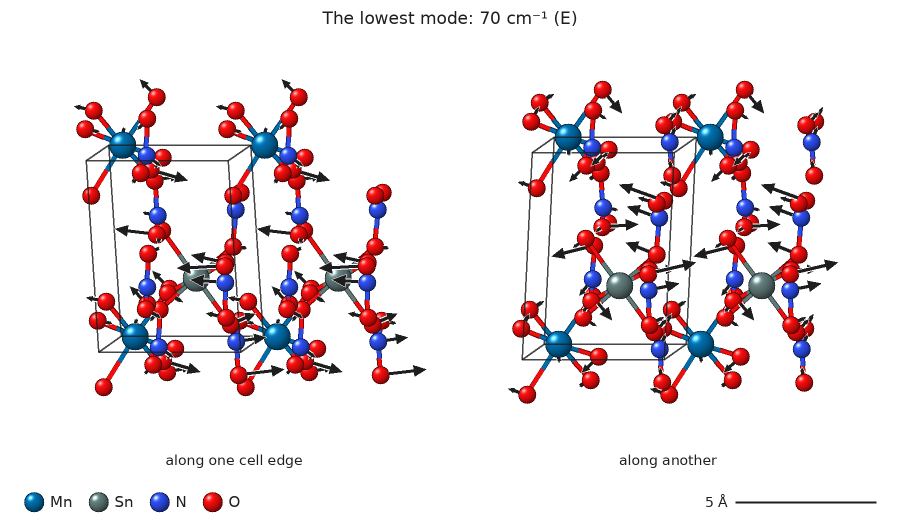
The lowest mode of polymorph S1 of MnSnN6O18, at 70 cm⁻¹ (E). Its kinetic energy and motion: O 83%; shifts NO₃ groups. One of its partners is drawn. The arrows give the atoms' displacements, much enlarged and seen along two edges of the cell. Those under 15% of the largest are left out.

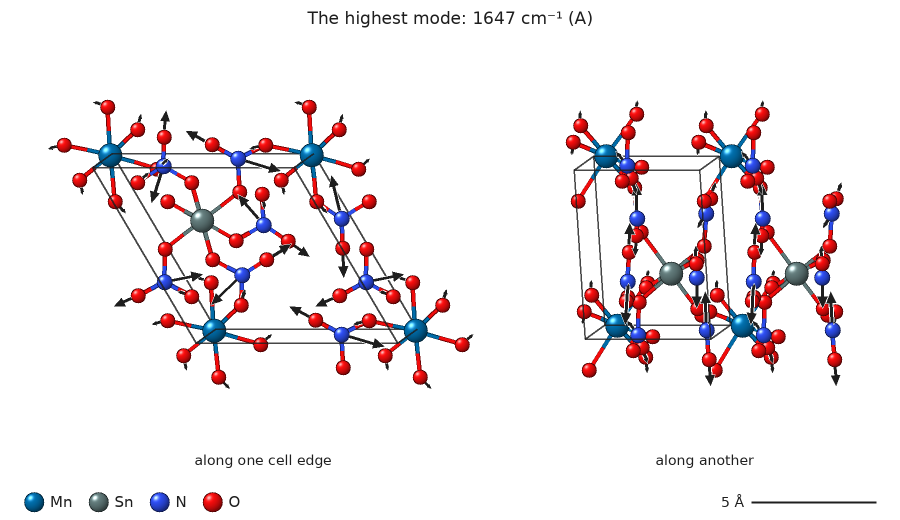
The highest mode of polymorph S1 of MnSnN6O18, at 1647 cm⁻¹ (A). Its kinetic energy and motion: N 67%, O 33%; stretches N–O out of phase. The arrows give the atoms' displacements, much enlarged and seen along two edges of the cell. Those under 15% of the largest are left out.

### Convergence and error bars

To test the settings, a mode was frozen in, by 0.03 Å for the atom that moves most, in both senses. The table has its normal coordinate Q in Å √amu, and the returned forces projected on it, in eV/(Å √amu). The frequency is 521.47 times the root of (F₋ − F₊)/2Q.

| Mode | k-mesh | Cutoff (eV) | Q | F₊ | F₋ | cm⁻¹ |
| --- | --- | --- | --- | --- | --- | --- |
| 195 cm⁻¹ (E) | 5×4×4 | 500 | 0.27273 | -0.037964 | 0.038302 | 194.99 |
| 195 cm⁻¹ (E) | 7×5×5 | 500 | 0.27273 | -0.037964 | 0.038302 | 194.99 |
| 195 cm⁻¹ (E) | 5×4×4 | 650 | 0.27273 | -0.038013 | 0.038348 | 195.11 |
| 1647 cm⁻¹ (A) | 5×4×4 | 500 | 0.31515 | -2.847054 | 3.523826 | 1657.90 |
| 1647 cm⁻¹ (A) | 7×5×5 | 500 | 0.31515 | -2.847054 | 3.523836 | 1657.90 |
| 1647 cm⁻¹ (A) | 5×4×4 | 650 | 0.31515 | -2.848069 | 3.501436 | 1655.12 |

So the mode at 195 cm⁻¹ (E) moves by 0.00 for the finer mesh, 0.12 for the higher cutoff, 0.06 for freezing the mode in place of single atoms and 0.55 for the noise in the force constants, which add in quadrature to ±0.6 cm⁻¹.

So the mode at 1647 cm⁻¹ (A) moves by 0.00 for the finer mesh, 2.78 for the higher cutoff, 10.78 for freezing the mode in place of single atoms and 0.12 for the noise in the force constants, which add in quadrature to ±11.2 cm⁻¹.

A frozen mode moves its atoms further than the force constants' step does, so in a stiff bond the change from freezing it is largely that longer step's anharmonicity, and overstates the error.

The error bars are numerical, and rounded up. They leave out the functional's own error, which is usually the larger, and all effects of temperature.

### Against the learned potential

The search for structures calculated the same modes in its learned interatomic potential, which is neither PET-MAD nor PET-OMat, and returned the frequencies in the last column.

| Place | DFT (cm⁻¹) | Potential (cm⁻¹) |
| --- | --- | --- |
| 1 | 70 | 65 |
| 2 | 70 | 65 |
| 3 | 76 | 73 |
| 4 | 78 | 74 |
| 5 | 78 | 74 |
| 6 | 89 | 89 |
| 7 | 107 | 106 |
| 8 | 110 | 110 |
| 9 | 110 | 110 |
| 10 | 119 | 117 |
| 11 | 119 | 117 |
| 12 | 120 | 118 |
| 13 | 133 | 133 |
| 14 | 135 | 136 |
| 15 | 135 | 136 |
| 16 | 154 | 153 |
| 17 | 159 | 162 |
| 18 | 159 | 162 |
| 19 | 165 | 165 |
| 20 | 173 | 171 |
| 21 | 173 | 171 |
| 22 | 195 | 197 |
| 23 | 195 | 197 |
| 24 | 206 | 205 |
| 25 | 208 | 205 |
| 26 | 208 | 206 |
| 27 | 224 | 223 |
| 28 | 227 | 228 |
| 29 | 227 | 228 |
| 30 | 261 | 262 |
| 31 | 279 | 281 |
| 32 | 279 | 281 |
| 33 | 283 | 287 |
| 34 | 339 | 345 |
| 35 | 339 | 345 |
| 36 | 365 | 374 |
| 37 | 372 | 383 |
| 38 | 384 | 395 |
| 39 | 384 | 395 |
| 40 | 698 | 698 |
| 41 | 705 | 704 |
| 42 | 705 | 704 |
| 43 | 705 | 708 |
| 44 | 710 | 714 |
| 45 | 710 | 714 |
| 46 | 727 | 737 |
| 47 | 727 | 737 |
| 48 | 727 | 739 |
| 49 | 741 | 752 |
| 50 | 742 | 752 |
| 51 | 742 | 753 |
| 52 | 797 | 807 |
| 53 | 798 | 808 |
| 54 | 799 | 809 |
| 55 | 799 | 809 |
| 56 | 800 | 810 |
| 57 | 800 | 810 |
| 58 | 966 | 989 |
| 59 | 966 | 989 |
| 60 | 975 | 994 |
| 61 | 995 | 1005 |
| 62 | 995 | 1006 |
| 63 | 1032 | 1046 |
| 64 | 1242 | 1266 |
| 65 | 1243 | 1271 |
| 66 | 1243 | 1272 |
| 67 | 1262 | 1286 |
| 68 | 1262 | 1287 |
| 69 | 1330 | 1359 |
| 70 | 1592 | 1605 |
| 71 | 1593 | 1607 |
| 72 | 1593 | 1607 |
| 73 | 1608 | 1622 |
| 74 | 1608 | 1622 |
| 75 | 1647 | 1661 |

Paired in order of frequency, the learned potential's 75 optical modes differ from DFT's by 11 cm⁻¹ in root mean square, and by 29 at most. Above 100 cm⁻¹ the potential is 1.0% higher at the median. Its lowest is 65 cm⁻¹ and its highest 1661. Each method is on its own relaxed cell.

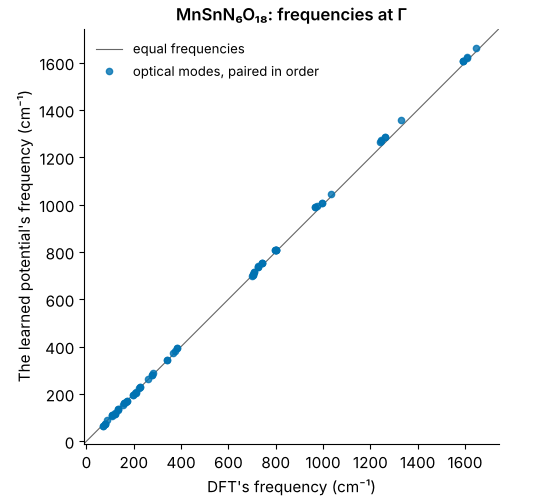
The optical frequencies at Γ of polymorph S1 of MnSnN6O18, in the learned potential against DFT, paired in order of frequency and not by symmetry. An imaginary frequency is drawn as negative.


```
Our DFT code, r²SCAN+rVV10+U with spin, the search for a lower electronic state: 26 atoms (P3 at rest), 4×3×3 k-points, 500 eV, 6 s on one NVIDIA H100 GPU
Our DFT code, r²SCAN+rVV10+U with spin, a relaxation of the cell and the atoms: 26 atoms (P3 at rest), 5×4×4 k-points, 500 eV, 8 s on one NVIDIA H100 GPU
Our DFT code, r²SCAN+rVV10+U with spin, the forces and stress at rest: 26 atoms (P3 at rest), 5×4×4 k-points, 500 eV, 4 s on one NVIDIA H100 GPU
Our DFT code, r²SCAN+rVV10+U with spin, the forces of a displaced cell: 26 atoms (P3 at rest), 5×4×4 k-points, 500 eV, 4 s (median of 52 runs) on one NVIDIA H100 GPU
Our DFT code, r²SCAN+rVV10+U with spin, the forces of a frozen mode: 26 atoms (P3 at rest), 5×4×4 k-points, 500 eV, 4 s (median of 4 runs) on one NVIDIA H100 GPU
Our DFT code, r²SCAN+rVV10+U with spin, the forces of a frozen mode: 26 atoms (P3 at rest), 7×5×5 k-points, 500 eV, 5 s (median of 4 runs) on one NVIDIA H100 GPU
Our DFT code, r²SCAN+rVV10+U with spin, the forces of a frozen mode: 26 atoms (P3 at rest), 5×4×4 k-points, 650 eV, 4 s (median of 4 runs) on one NVIDIA H100 GPU
```

### Limits

Only Γ was calculated, so these modes say nothing of distortions that enlarge the cell. They are harmonic, at 0 K.

## The vibrations under pressure: polymorph S1 of MnSnN6O18

The modes are from r²SCAN+rVV10 with a Hubbard U of 3.92 eV on Mn, in our DFT code. The log of the vibrations tells of the spins and the U.

Pressure shortens bonds and usually raises their frequencies, and a mode that falls instead may point to a coming distortion. The elastic constants and the atoms' shifts under strain, from strained cells, gave the cell and the atoms for a small pressure of each sign. Each of those cells then had its force constants calculated as the relaxed one had, by displacements of 0.015 Å in r²SCAN+rVV10 with a Hubbard U of 3.92 eV on Mn, in our DFT code.

### The squeezed cell

Its vectors, as rows in Å, are:

```
 0.0000   0.0000   5.0521
 8.1980   0.0000   0.0000
-4.0990   7.0997   0.0000
```

It returned this stress in GPa, positive in tension:

```
-0.3108   0.0000   0.0000
 0.0000  -0.3108   0.0000
 0.0000   0.0000  -0.3252
```

So its pressure is +0.3144 GPa from the relaxed cell's 0.0012, at a volume -1.20% from it. The largest force left on an atom is 3.8 meV/Å. Its displaced cells returned these forces in eV/Å, with the shifts in Å:

```
at rest
N1 0.00112 -0.00191 -0.00037
N2 -0.00299 0.00014 0.00040
N3 0.00138 -0.00266 0.00040
N4 -0.00221 -0.00001 -0.00037
N5 0.00162 0.00252 0.00040
N6 0.00109 0.00192 -0.00037
O1 -0.00070 0.00061 0.00017
O2 0.00242 0.00087 -0.00037
O3 -0.00197 0.00166 -0.00037
O4 0.00070 -0.00093 -0.00015
O5 0.00088 0.00030 0.00017
O6 -0.00115 -0.00015 -0.00015
O7 -0.00252 -0.00288 -0.00008
O8 -0.00045 -0.00253 -0.00037
O9 0.00375 -0.00074 -0.00008
O10 -0.00018 -0.00092 0.00017
O11 -0.00071 0.00082 0.00007
O12 -0.00036 -0.00102 0.00007
O13 0.00140 0.00270 0.00022
O14 -0.00303 -0.00014 0.00022
O15 0.00107 0.00020 0.00007
O16 -0.00123 0.00362 -0.00008
O17 0.00045 0.00107 -0.00015
O18 0.00164 -0.00256 0.00022
Mn1 0.00000 0.00000 0.00057
Sn1 0.00000 0.00000 -0.00020

N1 moved by 0.00000 0.00000 0.01500
N1 0.04417 -0.08383 -0.38810
N2 -0.00358 0.00071 0.00082
N3 -0.00011 -0.00224 0.00132
N4 -0.00329 0.00239 -0.00034
N5 0.00081 0.00522 0.00174
N6 0.00046 0.00286 -0.00034
O1 -0.00020 0.05079 0.13380
O2 -0.01269 0.00608 0.12258
O3 -0.00182 0.00147 -0.00047
O4 0.00064 -0.00146 0.00126
O5 0.00150 -0.00067 -0.00008
O6 -0.00066 0.00000 0.00009
O7 -0.00292 -0.00363 0.00003
O8 0.00027 -0.00376 -0.00133
O9 0.00373 -0.00155 0.00232
O10 -0.00005 -0.00129 0.00018
O11 -0.00121 0.00090 0.00202
O12 0.00025 -0.00148 -0.00022
O13 0.00191 0.00195 -0.00106
O14 -0.01006 0.02155 0.11139
O15 -0.00059 -0.00097 0.00455
O16 -0.00169 0.00374 0.00193
O17 0.00060 0.00030 -0.00050
O18 0.00165 -0.00352 -0.00011
Mn1 -0.00660 -0.00281 0.00143
Sn1 -0.01051 0.00920 0.00709

N1 moved by 0.00000 0.00000 -0.01500
N1 -0.04409 0.08443 0.38861
N2 -0.00250 -0.00048 -0.00008
N3 0.00273 -0.00284 -0.00051
N4 -0.00120 -0.00242 -0.00040
N5 0.00269 -0.00040 -0.00096
N6 0.00170 0.00107 -0.00040
O1 -0.00124 -0.05446 -0.13510
O2 0.01881 -0.00335 -0.12335
O3 -0.00209 0.00181 -0.00026
O4 0.00071 -0.00026 -0.00160
O5 0.00030 0.00126 0.00043
O6 -0.00161 -0.00033 -0.00041
O7 -0.00223 -0.00213 -0.00019
O8 -0.00116 -0.00130 0.00062
O9 0.00380 0.00008 -0.00245
O10 -0.00034 -0.00060 0.00017
O11 -0.00026 0.00070 -0.00197
O12 -0.00088 -0.00066 0.00034
O13 0.00101 0.00334 0.00148
O14 0.00470 -0.02220 -0.11070
O15 0.00274 0.00154 -0.00451
O16 -0.00075 0.00343 -0.00208
O17 0.00033 0.00189 0.00020
O18 0.00160 -0.00172 0.00053
Mn1 0.00667 0.00269 -0.00057
Sn1 0.01060 -0.00911 -0.00684

N1 moved by 0.01500 0.00000 0.00000
N1 -0.88440 -0.10543 0.04471
N2 -0.02320 0.01373 0.00349
N3 0.00321 -0.03142 -0.00020
N4 0.02355 0.00556 0.00072
N5 0.03513 0.01571 0.00010
N6 0.02595 -0.00437 -0.00191
O1 0.18210 0.04925 -0.00275
O2 0.39966 0.13858 -0.00857
O3 -0.01340 0.00822 -0.00157
O4 -0.01394 0.00107 0.00337
O5 -0.01125 0.00240 -0.00064
O6 0.00370 0.00822 0.00042
O7 -0.02037 -0.00964 0.00251
O8 -0.00867 -0.00585 -0.00177
O9 0.01651 -0.01170 0.00334
O10 -0.00649 0.00139 0.00012
O11 0.02390 0.00252 0.00722
O12 -0.00672 0.00795 0.00127
O13 -0.01955 0.00449 -0.00291
O14 0.25027 -0.03387 0.01215
O15 -0.00785 -0.00536 0.00717
O16 0.00051 0.02325 0.00306
O17 0.00411 -0.00227 -0.00049
O18 -0.00113 0.00984 -0.00031
Mn1 0.05947 -0.00996 -0.02690
Sn1 -0.01106 -0.07235 -0.04160

N1 moved by -0.01500 0.00000 0.00000
N1 0.90021 0.15420 -0.04371
N2 0.01723 -0.01357 -0.00272
N3 -0.00026 0.02614 0.00099
N4 -0.02818 -0.00592 -0.00145
N5 -0.03183 -0.01100 0.00067
N6 -0.02386 0.00822 0.00121
O1 -0.18416 -0.05341 0.00255
O2 -0.43773 -0.16591 0.00890
O3 0.00960 -0.00502 0.00085
O4 0.01529 -0.00290 -0.00360
O5 0.01308 -0.00173 0.00098
O6 -0.00607 -0.00854 -0.00074
O7 0.01556 0.00397 -0.00271
O8 0.00789 0.00102 0.00108
O9 -0.00907 0.01032 -0.00348
O10 0.00607 -0.00330 0.00021
O11 -0.02546 -0.00071 -0.00720
O12 0.00592 -0.00993 -0.00110
O13 0.02272 0.00082 0.00345
O14 -0.22647 0.01616 -0.01434
O15 0.01018 0.00597 -0.00731
O16 -0.00307 -0.01616 -0.00323
O17 -0.00322 0.00436 0.00019
O18 0.00426 -0.01505 0.00087
Mn1 -0.06030 0.00995 0.02869
Sn1 0.01170 0.07200 0.04099

N1 moved by -0.00750 0.01299 0.00000
N1 0.31304 -1.10155 -0.09678
N2 0.02013 0.01320 -0.00189
N3 -0.02343 0.03020 0.00119
N4 -0.01590 0.01606 -0.00083
N5 -0.00483 -0.02175 -0.00003
N6 -0.01119 0.02483 -0.00140
O1 -0.05120 0.72745 0.05107
O2 -0.07507 0.17170 0.01636
O3 0.00473 -0.00611 0.00043
O4 0.00341 0.00410 -0.00427
O5 0.01023 -0.00538 0.00074
O6 0.00489 -0.00278 -0.00010
O7 0.00066 0.00138 0.00007
O8 0.00344 -0.01198 -0.00026
O9 -0.00461 0.00147 -0.00082
O10 0.00278 -0.00761 0.00085
O11 -0.02122 -0.01034 -0.00548
O12 0.01467 -0.01521 -0.00245
O13 0.01058 -0.00367 0.00160
O14 -0.14274 0.14734 0.00061
O15 0.00788 0.01355 -0.00660
O16 0.00616 -0.01215 -0.00342
O17 -0.00280 -0.00596 0.00029
O18 0.00204 -0.02274 0.00168
Mn1 -0.02449 -0.01424 0.00540
Sn1 -0.02712 0.09020 0.04406

N1 moved by 0.00750 -0.01299 0.00000
N1 -0.35428 1.04717 0.09352
N2 -0.02608 -0.01257 0.00263
N3 0.02579 -0.03525 -0.00035
N4 0.01136 -0.01585 0.00011
N5 0.00825 0.02638 0.00079
N6 0.01327 -0.02076 0.00069
O1 0.05905 -0.65376 -0.04432
O2 0.08106 -0.16895 -0.01710
O3 -0.00852 0.00931 -0.00118
O4 -0.00226 -0.00584 0.00404
O5 -0.00838 0.00587 -0.00040
O6 -0.00701 0.00254 -0.00021
O7 -0.00560 -0.00704 -0.00023
O8 -0.00432 0.00679 -0.00046
O9 0.01209 -0.00300 0.00072
O10 -0.00313 0.00569 -0.00052
O11 0.01969 0.01186 0.00549
O12 -0.01527 0.01308 0.00258
O13 -0.00751 0.00874 -0.00106
O14 0.16871 -0.16965 -0.00367
O15 -0.00554 -0.01295 0.00641
O16 -0.00846 0.01933 0.00321
O17 0.00370 0.00790 -0.00057
O18 0.00113 0.01743 -0.00113
Mn1 0.02444 0.01383 -0.00416
Sn1 0.02786 -0.09033 -0.04480

N2 moved by 0.00000 0.00000 0.01500
N1 0.00436 -0.00267 0.00008
N2 -0.08194 0.07098 -0.38688
N3 0.00240 -0.00292 0.00041
N4 -0.00156 0.00026 0.00054
N5 0.00341 0.00091 0.00042
N6 0.00183 0.00194 0.00100
O1 -0.00135 0.00135 0.00006
O2 0.00183 0.00075 0.00035
O3 -0.00231 0.00186 -0.00060
O4 -0.00013 -0.00053 -0.00073
O5 0.00118 0.00052 0.00159
O6 -0.00160 -0.00013 -0.00011
O7 -0.00317 -0.00229 -0.00070
O8 -0.00002 -0.00236 0.00133
O9 0.04222 -0.03281 0.12780
O10 -0.00042 -0.00081 0.00069
O11 0.01525 -0.01086 0.11148
O12 -0.00103 -0.00067 -0.00025
O13 0.00117 0.00270 -0.00005
O14 -0.00330 0.00202 0.00484
O15 0.00087 0.00092 -0.00136
O16 -0.00147 0.00373 -0.00029
O17 0.00419 -0.03063 0.12869
O18 0.00300 -0.00313 0.00373
Mn1 0.00418 -0.00512 0.00350
Sn1 0.01243 0.00697 0.00447

N2 moved by 0.00000 0.00000 -0.01500
N1 -0.00185 -0.00105 -0.00082
N2 0.07333 -0.07545 0.38769
N3 0.00029 -0.00237 0.00037
N4 -0.00309 -0.00022 -0.00129
N5 -0.00022 0.00401 0.00038
N6 0.00045 0.00180 -0.00170
O1 -0.00011 -0.00019 0.00028
O2 0.00288 0.00097 -0.00106
O3 -0.00168 0.00151 -0.00012
O4 0.00159 -0.00129 0.00044
O5 0.00063 0.00001 -0.00125
O6 -0.00068 -0.00014 -0.00019
O7 -0.00184 -0.00342 0.00050
O8 -0.00084 -0.00274 -0.00206
O9 -0.03309 0.03056 -0.12681
O10 0.00000 -0.00101 -0.00036
O11 -0.01573 0.01294 -0.11122
O12 0.00040 -0.00145 0.00039
O13 0.00171 0.00271 0.00049
O14 -0.00289 -0.00221 -0.00431
O15 0.00141 -0.00043 0.00148
O16 -0.00094 0.00345 0.00010
O17 -0.00334 0.03784 -0.13016
O18 0.00029 -0.00208 -0.00320
Mn1 -0.00422 0.00503 -0.00207
Sn1 -0.01242 -0.00680 -0.00551

N2 moved by 0.01500 0.00000 0.00000
N1 -0.01889 0.01308 -0.00091
N2 -0.88722 0.15961 -0.07597
N3 0.02889 -0.00555 0.00081
N4 0.03819 0.00630 0.00058
N5 0.02465 0.00801 -0.00037
N6 0.00514 -0.02822 -0.00231
O1 0.00311 -0.00128 0.00062
O2 0.01773 -0.00193 -0.00776
O3 -0.00986 0.01277 -0.00237
O4 -0.01111 0.00036 0.00023
O5 -0.01681 0.00427 -0.00363
O6 -0.00863 0.00018 -0.00020
O7 -0.01843 -0.00668 0.00263
O8 -0.00783 -0.00564 -0.00218
O9 0.41848 -0.15137 0.01802
O10 0.00309 0.00636 -0.00019
O11 0.19776 0.04470 -0.00007
O12 -0.02027 0.00940 0.00084
O13 -0.01991 -0.00350 -0.00253
O14 0.00525 -0.01288 -0.00653
O15 -0.00921 -0.00459 0.00118
O16 -0.00588 0.00974 0.00196
O17 0.18713 -0.01112 0.01163
O18 0.00211 0.02303 -0.00515
Mn1 0.00372 -0.04422 0.02474
Sn1 0.09886 -0.02086 0.04693

N2 moved by -0.01500 0.00000 0.00000
N1 0.02154 -0.01694 0.00017
N2 0.89294 -0.21307 0.07960
N3 -0.02640 0.00019 -0.00006
N4 -0.04311 -0.00633 -0.00136
N5 -0.02160 -0.00296 0.00116
N6 -0.00324 0.03229 0.00161
O1 -0.00457 0.00262 -0.00028
O2 -0.01313 0.00353 0.00705
O3 0.00611 -0.00962 0.00166
O4 0.01265 -0.00222 -0.00054
O5 0.01883 -0.00370 0.00406
O6 0.00653 -0.00038 -0.00012
O7 0.01352 0.00093 -0.00281
O8 0.00696 0.00062 0.00141
O9 -0.45299 0.18102 -0.02297
O10 -0.00342 -0.00825 0.00050
O11 -0.16975 -0.02749 0.00226
O12 0.01969 -0.01164 -0.00082
O13 0.02280 0.00893 0.00297
O14 -0.01142 0.01285 0.00727
O15 0.01176 0.00505 -0.00114
O16 0.00353 -0.00252 -0.00210
O17 -0.18631 0.01906 -0.01229
O18 0.00123 -0.02828 0.00574
Mn1 -0.00388 0.04482 -0.02399
Sn1 -0.09824 0.02146 -0.04697

N2 moved by -0.00750 0.01299 0.00000
N1 0.02318 0.01016 0.00042
N2 0.63126 -1.20750 0.10370
N3 -0.01017 0.01736 0.00219
N4 -0.01833 -0.01855 0.00006
N5 -0.01013 0.02211 0.00012
N6 -0.02576 0.02510 -0.00128
O1 -0.00394 -0.00758 -0.00023
O2 -0.01478 -0.00574 0.00348
O3 0.01136 -0.01031 0.00227
O4 0.00955 -0.00639 -0.00030
O5 0.00815 0.00268 0.00396
O6 0.00313 -0.00528 -0.00067
O7 0.00266 -0.00807 -0.00131
O8 0.00338 0.00962 0.00138
O9 -0.41335 0.35626 -0.03653
O10 0.01004 0.00027 -0.00028
O11 -0.07157 0.14839 -0.02055
O12 0.00808 -0.00805 -0.00086
O13 0.01179 0.00799 0.00152
O14 -0.01027 0.00310 0.00041
O15 -0.00062 -0.01091 0.00144
O16 -0.00066 -0.00787 -0.00219
O17 -0.09226 0.67920 -0.02993
O18 0.01238 -0.00783 0.00274
Mn1 -0.01835 0.04894 -0.02326
Sn1 -0.04474 -0.02712 -0.00627

N2 moved by 0.00750 -0.01299 0.00000
N1 -0.02068 -0.01425 -0.00115
N2 -0.58164 1.25149 -0.10129
N3 0.01288 -0.02274 -0.00143
N4 0.01375 0.01849 -0.00085
N5 0.01307 -0.01747 0.00070
N6 0.02812 -0.02111 0.00060
O1 0.00251 0.00899 0.00057
O2 0.01943 0.00753 -0.00414
O3 -0.01521 0.01351 -0.00301
O4 -0.00801 0.00463 -0.00001
O5 -0.00623 -0.00209 -0.00357
O6 -0.00543 0.00501 0.00035
O7 -0.00748 0.00250 0.00114
O8 -0.00425 -0.01460 -0.00214
O9 0.36563 -0.32185 0.03022
O10 -0.01056 -0.00221 0.00063
O11 0.07250 -0.14565 0.02093
O12 -0.00885 0.00593 0.00092
O13 -0.00904 -0.00263 -0.00108
O14 0.00412 -0.00318 0.00022
O15 0.00303 0.01156 -0.00140
O16 -0.00176 0.01498 0.00204
O17 0.09091 -0.75870 0.03426
O18 -0.00922 0.00241 -0.00224
Mn1 0.01802 -0.04853 0.02393
Sn1 0.04443 0.02794 0.00579

O1 moved by 0.00000 0.00000 0.01500
N1 -0.00117 0.05564 0.13496
N2 -0.00257 -0.00010 0.00029
N3 0.00147 -0.00717 0.00184
N4 -0.00154 -0.00037 -0.00036
N5 0.00107 0.00325 0.00093
N6 0.00133 0.00106 -0.00062
O1 0.00612 -0.07787 -0.06905
O2 0.00683 0.00457 -0.04349
O3 -0.00207 0.00191 -0.00041
O4 0.00156 -0.00119 0.00241
O5 0.00060 0.00050 -0.00002
O6 -0.00046 0.00024 0.00038
O7 -0.00204 -0.00274 -0.00025
O8 -0.00072 -0.00236 -0.00026
O9 0.00362 -0.00055 -0.00056
O10 -0.00004 -0.00063 -0.00003
O11 -0.00102 0.00061 -0.00216
O12 -0.00169 0.00035 -0.00092
O13 0.00081 0.00293 0.00046
O14 -0.01008 0.01643 -0.02983
O15 0.00125 -0.00028 -0.00092
O16 -0.00463 0.00622 0.01005
O17 0.00035 0.00117 0.00021
O18 0.00172 -0.00152 0.00032
Mn1 0.00091 0.00164 0.00129
Sn1 0.00041 -0.00177 -0.00424

O1 moved by 0.00000 0.00000 -0.01500
N1 0.00413 -0.05111 -0.13399
N2 -0.00347 0.00030 0.00051
N3 0.00132 0.00161 -0.00100
N4 -0.00290 0.00032 -0.00037
N5 0.00198 0.00192 -0.00012
N6 0.00085 0.00265 -0.00011
O1 -0.00792 0.06900 0.06680
O2 -0.00174 -0.00197 0.04285
O3 -0.00188 0.00143 -0.00032
O4 0.00005 -0.00078 -0.00268
O5 0.00116 0.00011 0.00036
O6 -0.00186 -0.00049 -0.00071
O7 -0.00288 -0.00303 0.00006
O8 -0.00018 -0.00268 -0.00047
O9 0.00389 -0.00092 0.00039
O10 -0.00031 -0.00118 0.00036
O11 -0.00037 0.00109 0.00231
O12 0.00088 -0.00231 0.00106
O13 0.00196 0.00250 -0.00002
O14 0.00363 -0.01573 0.03085
O15 0.00088 0.00056 0.00106
O16 0.00194 0.00118 -0.00997
O17 0.00056 0.00099 -0.00052
O18 0.00156 -0.00349 0.00011
Mn1 -0.00095 -0.00155 -0.00006
Sn1 -0.00027 0.00156 0.00363

O1 moved by 0.01500 0.00000 0.00000
N1 0.18469 0.04307 0.00040
N2 0.00085 -0.00140 -0.00023
N3 0.00167 0.00377 0.00004
N4 -0.00942 -0.00190 -0.00074
N5 -0.00247 -0.00053 0.00060
N6 -0.00340 0.00427 0.00017
O1 -0.20443 -0.05293 0.00704
O2 0.01029 0.11373 0.00297
O3 0.00200 -0.00071 -0.00017
O4 0.00320 -0.00149 0.00023
O5 0.00450 0.00023 0.00033
O6 -0.00195 -0.00149 0.00000
O7 0.00005 -0.00160 -0.00059
O8 0.00149 -0.00194 -0.00010
O9 0.00133 0.00089 -0.00062
O10 0.00345 -0.00081 0.00014
O11 -0.00505 0.00020 -0.00156
O12 0.00091 -0.00262 -0.00007
O13 0.00724 0.00206 0.00103
O14 0.00593 -0.10962 -0.01879
O15 0.00295 0.00126 -0.00149
O16 0.00056 -0.00015 -0.00384
O17 -0.00023 0.00120 -0.00007
O18 0.00207 -0.00582 0.00059
Mn1 -0.00947 0.00146 0.00602
Sn1 0.00324 0.01084 0.00869

O1 moved by -0.01500 0.00000 0.00000
N1 -0.18159 -0.04015 -0.00063
N2 -0.00683 0.00162 0.00101
N3 0.00127 -0.00907 0.00076
N4 0.00504 0.00170 0.00001
N5 0.00568 0.00561 0.00021
N6 0.00562 -0.00044 -0.00090
O1 0.20197 0.05105 -0.00700
O2 -0.00498 -0.11430 -0.00381
O3 -0.00601 0.00406 -0.00057
O4 -0.00175 -0.00039 -0.00051
O5 -0.00273 0.00047 0.00000
O6 -0.00044 0.00119 -0.00031
O7 -0.00506 -0.00417 0.00041
O8 -0.00241 -0.00305 -0.00063
O9 0.00616 -0.00234 0.00045
O10 -0.00371 -0.00101 0.00020
O11 0.00361 0.00145 0.00167
O12 -0.00169 0.00061 0.00022
O13 -0.00444 0.00336 -0.00058
O14 -0.01235 0.10819 0.01917
O15 -0.00080 -0.00088 0.00160
O16 -0.00305 0.00737 0.00373
O17 0.00112 0.00095 -0.00023
O18 0.00118 0.00069 -0.00014
Mn1 0.00942 -0.00137 -0.00482
Sn1 -0.00318 -0.01116 -0.00927

O1 moved by -0.00750 0.01299 0.00000
N1 -0.05069 0.65660 0.04207
N2 -0.00656 -0.00832 0.00136
N3 0.01193 -0.01703 0.00070
N4 0.00199 -0.00375 -0.00014
N5 -0.00448 0.01510 0.00041
N6 0.00394 -0.01037 0.00023
O1 0.05949 -0.85251 -0.06347
O2 0.07383 0.03571 -0.00091
O3 -0.00509 0.00590 -0.00072
O4 0.00408 -0.00432 0.00018
O5 -0.00150 0.00389 -0.00013
O6 -0.00474 0.00052 -0.00061
O7 0.00014 -0.00429 -0.00065
O8 -0.00113 0.00066 -0.00031
O9 0.00437 0.00063 -0.00067
O10 -0.00141 0.00252 -0.00011
O11 0.00349 0.00483 0.00230
O12 -0.00693 0.00511 0.00127
O13 -0.00372 0.00783 -0.00004
O14 -0.07923 0.16337 0.03079
O15 -0.00115 -0.00671 0.00292
O16 -0.00631 0.01035 0.00297
O17 0.00063 0.00422 -0.00036
O18 0.00198 0.00793 -0.00055
Mn1 0.00078 0.00959 0.00363
Sn1 0.00634 -0.02748 -0.02016

O1 moved by 0.00750 -0.01299 0.00000
N1 0.04280 -0.73425 -0.04886
N2 0.00066 0.00869 -0.00060
N3 -0.00933 0.01185 0.00015
N4 -0.00657 0.00375 -0.00060
N5 0.00796 -0.01045 0.00038
N6 -0.00178 0.01441 -0.00097
O1 -0.05298 0.93473 0.07107
O2 -0.07005 -0.03322 0.00009
O3 0.00108 -0.00258 -0.00002
O4 -0.00282 0.00262 -0.00049
O5 0.00336 -0.00325 0.00048
O6 0.00245 -0.00080 0.00028
O7 -0.00525 -0.00144 0.00049
O8 0.00025 -0.00572 -0.00042
O9 0.00309 -0.00210 0.00051
O10 0.00097 -0.00446 0.00045
O11 -0.00506 -0.00326 -0.00224
O12 0.00628 -0.00721 -0.00114
O13 0.00675 -0.00251 0.00052
O14 0.07652 -0.17187 -0.03181
O15 0.00337 0.00736 -0.00292
O16 0.00394 -0.00317 -0.00313
O17 0.00026 -0.00212 0.00006
O18 0.00125 -0.01328 0.00102
Mn1 -0.00083 -0.00963 -0.00248
Sn1 -0.00630 0.02793 0.02020

O2 moved by 0.00000 0.00000 0.01500
N1 -0.00986 0.01088 0.12256
N2 -0.01034 0.00034 0.00109
N3 0.00137 -0.00479 0.00210
N4 -0.00136 0.00093 -0.00047
N5 0.00432 0.00332 0.00016
N6 0.00245 0.00106 -0.00134
O1 0.00238 0.00171 -0.04306
O2 0.04544 -0.01921 -0.08636
O3 -0.00332 0.00323 -0.00121
O4 -0.00074 -0.00060 -0.00154
O5 0.00051 0.00026 0.00012
O6 -0.00034 0.00090 -0.00082
O7 -0.00387 -0.00340 0.00094
O8 -0.00199 -0.00362 -0.00121
O9 0.00519 -0.00511 0.00618
O10 -0.00052 -0.00081 0.00027
O11 0.00165 0.00415 0.01769
O12 -0.00093 -0.00027 0.00005
O13 0.00034 0.00248 0.00037
O14 -0.01821 -0.00404 -0.02964
O15 0.00059 -0.00022 0.00000
O16 -0.00014 0.00764 0.00373
O17 0.00172 0.00033 -0.00204
O18 0.00157 -0.00135 0.00030
Mn1 -0.01939 0.01053 0.01529
Sn1 0.00351 -0.00437 -0.00315

O2 moved by 0.00000 0.00000 -0.01500
N1 0.00759 -0.01768 -0.12342
N2 0.00447 0.00010 -0.00032
N3 0.00130 -0.00070 -0.00130
N4 -0.00297 -0.00093 -0.00026
N5 -0.00095 0.00171 0.00064
N6 -0.00020 0.00283 0.00060
O1 -0.00440 -0.00105 0.04328
O2 -0.03386 0.02458 0.08541
O3 -0.00064 0.00009 0.00047
O4 0.00209 -0.00123 0.00125
O5 0.00121 0.00033 0.00021
O6 -0.00188 -0.00109 0.00051
O7 -0.00122 -0.00240 -0.00111
O8 0.00101 -0.00146 0.00047
O9 0.00230 0.00352 -0.00627
O10 0.00012 -0.00105 0.00007
O11 -0.00288 -0.00292 -0.01769
O12 0.00020 -0.00174 0.00009
O13 0.00239 0.00291 0.00005
O14 0.01137 0.00376 0.03056
O15 0.00154 0.00064 0.00014
O16 -0.00225 -0.00014 -0.00384
O17 -0.00082 0.00169 0.00174
O18 0.00170 -0.00377 0.00014
Mn1 0.01849 -0.01021 -0.01397
Sn1 -0.00366 0.00418 0.00257

O2 moved by 0.01500 0.00000 0.00000
N1 0.44150 0.16515 -0.01666
N2 0.01222 -0.01076 -0.00015
N3 0.00738 0.00824 0.00003
N4 -0.01224 -0.00750 -0.00058
N5 -0.01536 -0.00357 0.00070
N6 -0.01224 0.00239 0.00035
O1 0.00644 0.08829 0.00444
O2 -0.63962 -0.25402 0.03909
O3 0.00751 -0.00465 0.00131
O4 0.00831 -0.00255 -0.00128
O5 0.00611 0.00196 0.00043
O6 -0.00655 -0.00521 -0.00034
O7 0.00703 0.00046 -0.00176
O8 0.00906 0.00384 0.00167
O9 -0.00389 0.00964 -0.00580
O10 0.00370 -0.00036 0.00016
O11 -0.01002 -0.00044 -0.00408
O12 -0.00013 -0.00337 -0.00017
O13 0.00994 0.00457 0.00109
O14 0.16279 -0.00777 -0.02003
O15 0.00438 0.00210 -0.00255
O16 -0.00393 -0.00716 -0.00257
O17 -0.00217 0.00537 0.00018
O18 0.00283 -0.00827 0.00046
Mn1 0.00972 -0.00623 -0.01201
Sn1 0.00727 0.02984 0.01809

O2 moved by -0.01500 0.00000 0.00000
N1 -0.39593 -0.13856 0.01486
N2 -0.01863 0.01092 0.00090
N3 -0.00459 -0.01347 0.00077
N4 0.00774 0.00748 -0.00015
N5 0.01854 0.00845 0.00009
N6 0.01436 0.00133 -0.00106
O1 -0.00882 -0.08665 -0.00413
O2 0.59599 0.22326 -0.04026
O3 -0.01152 0.00810 -0.00206
O4 -0.00688 0.00072 0.00096
O5 -0.00434 -0.00142 -0.00009
O6 0.00425 0.00491 0.00001
O7 -0.01196 -0.00620 0.00157
O8 -0.00997 -0.00891 -0.00240
O9 0.01145 -0.01120 0.00573
O10 -0.00405 -0.00146 0.00017
O11 0.00854 0.00229 0.00424
O12 -0.00060 0.00131 0.00031
O13 -0.00710 0.00080 -0.00065
O14 -0.16056 0.00792 0.01993
O15 -0.00220 -0.00164 0.00260
O16 0.00146 0.01429 0.00243
O17 0.00312 -0.00322 -0.00049
O18 0.00044 0.00330 -0.00002
Mn1 -0.01196 0.00720 0.01511
Sn1 -0.00676 -0.02954 -0.01832

O2 moved by -0.00750 0.01299 0.00000
N1 -0.07797 0.16733 0.01162
N2 -0.01318 -0.00236 0.00056
N3 0.00491 -0.00917 0.00080
N4 0.00124 -0.00191 -0.00029
N5 0.00535 0.00698 0.00040
N6 0.00556 -0.00510 0.00033
O1 0.09510 0.04859 0.00089
O2 0.10506 -0.19787 -0.03970
O3 -0.00926 0.00849 -0.00187
O4 -0.00105 -0.00111 0.00035
O5 -0.00128 0.00143 0.00000
O6 -0.00124 0.00169 -0.00029
O7 -0.00469 -0.00389 0.00036
O8 -0.00278 -0.00212 -0.00106
O9 0.00669 -0.00303 0.00098
O10 -0.00146 0.00060 -0.00010
O11 0.00205 0.00582 0.00327
O12 -0.00310 0.00161 0.00058
O13 -0.00112 0.00319 0.00008
O14 -0.09547 -0.03572 0.01038
O15 -0.00031 -0.00216 0.00123
O16 -0.00092 0.00986 0.00200
O17 0.00184 0.00179 -0.00032
O18 0.00147 0.00978 -0.00053
Mn1 -0.02223 0.01386 0.02025
Sn1 0.00681 -0.01661 -0.00992

O2 moved by 0.00750 -0.01299 0.00000
N1 0.07752 -0.17368 -0.01230
N2 0.00697 0.00280 0.00023
N3 -0.00225 0.00378 -0.00002
N4 -0.00549 0.00201 -0.00044
N5 -0.00199 -0.00193 0.00039
N6 -0.00324 0.00893 -0.00110
O1 -0.09473 -0.04689 -0.00049
O2 -0.09976 0.20091 0.03787
O3 0.00522 -0.00512 0.00113
O4 0.00242 -0.00073 -0.00064
O5 0.00298 -0.00088 0.00033
O6 -0.00100 -0.00192 -0.00002
O7 -0.00040 -0.00190 -0.00054
O8 0.00177 -0.00298 0.00033
O9 0.00091 0.00145 -0.00110
O10 0.00106 -0.00245 0.00044
O11 -0.00336 -0.00419 -0.00314
O12 0.00240 -0.00366 -0.00044
O13 0.00382 0.00218 0.00033
O14 0.09104 0.03668 -0.00992
O15 0.00243 0.00257 -0.00110
O16 -0.00147 -0.00253 -0.00213
O17 -0.00091 0.00027 0.00001
O18 0.00180 -0.01510 0.00096
Mn1 0.02117 -0.01407 -0.01808
Sn1 -0.00687 0.01643 0.00941

O4 moved by 0.00000 0.00000 0.01500
N1 0.00470 -0.00471 0.00110
N2 -0.00256 0.00017 -0.00019
N3 0.00194 -0.00241 0.00043
N4 -0.00176 0.00008 -0.00071
N5 -0.03418 0.00933 0.13036
N6 0.00038 0.00221 -0.00012
O1 -0.00038 0.00119 0.00269
O2 0.00124 0.00077 -0.00175
O3 -0.00161 0.00161 -0.00102
O4 0.05262 -0.01427 -0.06915
O5 0.00065 0.00035 0.00053
O6 -0.00134 -0.00019 -0.00022
O7 -0.01829 0.00120 -0.03812
O8 -0.00063 -0.00278 -0.00225
O9 0.00362 -0.00074 0.00016
O10 0.00017 -0.00054 0.00072
O11 -0.00070 0.00080 0.00009
O12 -0.00049 -0.00103 0.00024
O13 0.00122 0.00270 -0.00039
O14 -0.00702 -0.00407 0.01507
O15 0.00355 0.00560 -0.03771
O16 -0.00128 0.00351 0.00002
O17 0.00040 0.00116 -0.00021
O18 0.00171 -0.00251 0.00024
Mn1 0.00047 -0.00043 -0.00075
Sn1 -0.00241 0.00298 0.00093

O4 moved by 0.00000 0.00000 -0.01500
N1 -0.00227 0.00086 -0.00177
N2 -0.00333 0.00007 0.00098
N3 0.00084 -0.00295 0.00035
N4 -0.00262 -0.00021 -0.00001
N5 0.02979 0.00000 -0.12853
N6 0.00164 0.00161 -0.00061
O1 -0.00112 -0.00002 -0.00239
O2 0.00348 0.00093 0.00104
O3 -0.00223 0.00165 0.00030
O4 -0.04188 0.00755 0.06698
O5 0.00108 0.00029 -0.00020
O6 -0.00096 -0.00007 -0.00009
O7 0.01236 -0.00679 0.03843
O8 -0.00030 -0.00220 0.00153
O9 0.00383 -0.00070 -0.00033
O10 -0.00041 -0.00124 -0.00037
O11 -0.00073 0.00083 0.00004
O12 -0.00022 -0.00100 -0.00010
O13 0.00158 0.00271 0.00081
O14 0.00069 0.00349 -0.01427
O15 -0.00197 -0.00450 0.03774
O16 -0.00117 0.00373 -0.00018
O17 0.00048 0.00099 -0.00009
O18 0.00159 -0.00257 0.00017
Mn1 -0.00033 0.00043 0.00178
Sn1 0.00220 -0.00291 -0.00118

O4 moved by 0.01500 0.00000 0.00000
N1 -0.01360 -0.00710 -0.00037
N2 -0.01495 0.00345 -0.00048
N3 -0.00454 -0.00191 0.00062
N4 -0.00660 0.00800 -0.00113
N5 0.70481 -0.28216 -0.03336
N6 0.01161 -0.00332 -0.00076
O1 0.00177 0.00604 0.00092
O2 0.01007 0.00327 -0.00178
O3 -0.00762 0.00667 -0.00163
O4 -0.89429 0.38319 0.04978
O5 0.00355 -0.00176 0.00030
O6 0.00258 -0.00078 -0.00006
O7 0.18949 -0.02325 -0.02239
O8 -0.00049 -0.00838 -0.00161
O9 0.00971 -0.00453 0.00113
O10 -0.00301 -0.00075 -0.00051
O11 0.00677 0.00352 0.00086
O12 0.00216 -0.00306 -0.00013
O13 0.00058 0.00124 0.00101
O14 0.00131 0.00514 -0.00319
O15 -0.00456 -0.08042 0.00503
O16 0.00367 0.00385 0.00059
O17 0.00398 0.00156 0.00000
O18 0.00034 -0.00040 0.00022
Mn1 -0.01784 0.00417 0.01246
Sn1 0.01507 -0.01229 -0.00554

O4 moved by -0.01500 0.00000 0.00000
N1 0.01563 0.00322 -0.00031
N2 0.00880 -0.00311 0.00124
N3 0.00720 -0.00334 0.00017
N4 0.00216 -0.00792 0.00038
N5 -0.63198 0.24445 0.02992
N6 -0.00913 0.00711 0.00001
O1 -0.00318 -0.00479 -0.00059
O2 -0.00514 -0.00150 0.00104
O3 0.00355 -0.00325 0.00086
O4 0.81869 -0.33951 -0.04495
O5 -0.00176 0.00234 0.00004
O6 -0.00488 0.00056 -0.00025
O7 -0.18568 0.01580 0.02107
O8 -0.00043 0.00322 0.00084
O9 -0.00212 0.00297 -0.00127
O10 0.00252 -0.00112 0.00083
O11 -0.00825 -0.00198 -0.00073
O12 -0.00284 0.00097 0.00026
O13 0.00217 0.00412 -0.00058
O14 -0.00729 -0.00533 0.00365
O15 0.00577 0.07983 -0.00488
O16 -0.00608 0.00342 -0.00073
O17 -0.00305 0.00047 -0.00030
O18 0.00290 -0.00471 0.00022
Mn1 0.01746 -0.00405 -0.01103
Sn1 -0.01505 0.01212 0.00509

O4 moved by -0.00750 0.01299 0.00000
N1 0.01003 0.00669 -0.00086
N2 0.00400 -0.00631 0.00114
N3 0.00459 -0.00945 -0.00007
N4 0.00532 -0.00561 0.00025
N5 -0.53982 0.41155 0.02642
N6 -0.00970 0.00132 0.00010
O1 -0.00243 -0.00584 -0.00039
O2 -0.00276 -0.00133 0.00061
O3 0.00355 -0.00139 0.00040
O4 0.70395 -0.50792 -0.03133
O5 -0.00193 0.00167 0.00014
O6 -0.00287 0.00341 -0.00021
O7 -0.08011 -0.03715 0.00698
O8 -0.00178 0.00101 -0.00040
O9 -0.00023 0.00278 -0.00068
O10 0.00414 0.00071 0.00086
O11 0.00010 0.00261 -0.00023
O12 -0.00248 0.00294 0.00036
O13 -0.00021 0.00367 -0.00153
O14 -0.00303 -0.00457 -0.00218
O15 -0.07206 0.13134 -0.00704
O16 -0.00456 0.00755 -0.00009
O17 -0.00152 0.00426 -0.00034
O18 0.00344 -0.00141 -0.00028
Mn1 0.01027 -0.00037 -0.00537
Sn1 -0.02391 -0.00020 0.01373

O4 moved by 0.00750 -0.01299 0.00000
N1 -0.00802 -0.01039 0.00015
N2 -0.01012 0.00668 -0.00038
N3 -0.00201 0.00425 0.00085
N4 -0.00994 0.00559 -0.00099
N5 0.61365 -0.43911 -0.02931
N6 0.01196 0.00255 -0.00084
O1 0.00101 0.00707 0.00072
O2 0.00767 0.00308 -0.00134
O3 -0.00750 0.00470 -0.00114
O4 -0.77825 0.54418 0.03501
O5 0.00374 -0.00107 0.00020
O6 0.00061 -0.00374 -0.00010
O7 0.07539 0.03251 -0.00723
O8 0.00091 -0.00607 -0.00031
O9 0.00778 -0.00429 0.00052
O10 -0.00456 -0.00256 -0.00054
O11 -0.00144 -0.00096 0.00035
O12 0.00183 -0.00509 -0.00023
O13 0.00308 0.00171 0.00203
O14 -0.00298 0.00448 0.00255
O15 0.07864 -0.13772 0.00720
O16 0.00206 -0.00036 -0.00009
O17 0.00247 -0.00206 0.00004
O18 -0.00018 -0.00371 0.00071
Mn1 -0.01035 0.00036 0.00653
Sn1 0.02455 -0.00004 -0.01437

O7 moved by 0.00000 0.00000 0.01500
N1 0.00364 -0.00024 -0.00025
N2 -0.00034 0.00027 -0.00021
N3 0.00144 -0.00029 0.00020
N4 -0.00295 -0.00337 0.00201
N5 -0.02925 -0.00067 0.12737
N6 0.00117 0.00555 0.00162
O1 -0.00120 -0.00033 0.00002
O2 0.00079 0.00044 0.00066
O3 -0.00152 -0.00095 0.00340
O4 -0.02056 -0.00518 -0.03868
O5 0.00032 0.00122 -0.00030
O6 -0.00173 -0.00117 0.00009
O7 0.07760 0.01105 -0.08855
O8 0.00057 0.00335 0.00580
O9 0.00157 0.00104 -0.00135
O10 0.00058 -0.00469 0.01007
O11 -0.00271 0.00008 0.00008
O12 -0.00018 -0.00229 0.00026
O13 0.00298 0.00376 -0.00056
O14 -0.00381 0.00019 -0.00192
O15 -0.00924 -0.01778 -0.02756
O16 -0.00252 0.00145 -0.00136
O17 -0.00019 0.00146 -0.00005
O18 0.00132 -0.00590 -0.00137
Mn1 -0.01851 0.00903 0.01686
Sn1 0.00278 0.00396 -0.00625

O7 moved by 0.00000 0.00000 -0.01500
N1 -0.00157 -0.00359 -0.00048
N2 -0.00578 -0.00004 0.00099
N3 0.00127 -0.00507 0.00059
N4 -0.00141 0.00361 -0.00277
N5 0.03723 0.00804 -0.12728
N6 0.00084 -0.00190 -0.00238
O1 -0.00019 0.00158 0.00032
O2 0.00412 0.00133 -0.00140
O3 -0.00239 0.00433 -0.00417
O4 0.02287 0.00349 0.03787
O5 0.00149 -0.00069 0.00065
O6 -0.00054 0.00091 -0.00040
O7 -0.08983 -0.01971 0.09066
O8 -0.00151 -0.00877 -0.00665
O9 0.00599 -0.00253 0.00121
O10 -0.00089 0.00320 -0.00995
O11 0.00140 0.00161 0.00005
O12 -0.00050 0.00028 -0.00013
O13 -0.00032 0.00158 0.00095
O14 -0.00217 -0.00046 0.00231
O15 0.01200 0.01896 0.02718
O16 0.00016 0.00581 0.00121
O17 0.00113 0.00069 -0.00026
O18 0.00200 0.00096 0.00179
Mn1 0.01958 -0.00938 -0.01602
Sn1 -0.00293 -0.00426 0.00611

O7 moved by 0.01500 0.00000 0.00000
N1 -0.01676 -0.00857 -0.00071
N2 -0.01891 -0.00319 -0.00027
N3 -0.00523 -0.00992 0.00041
N4 0.00389 0.01476 -0.00105
N5 0.46133 0.12412 -0.04318
N6 0.00929 -0.01409 -0.00027
O1 0.00184 0.00514 0.00058
O2 0.01184 0.00386 -0.00167
O3 -0.00713 0.01101 -0.00430
O4 0.18407 0.01663 -0.01504
O5 0.00174 -0.00319 0.00040
O6 0.00390 0.00409 -0.00012
O7 -0.67787 -0.20993 0.08135
O8 -0.00383 -0.01533 -0.00480
O9 0.01472 -0.00674 0.00249
O10 0.00067 0.00223 -0.00033
O11 0.00956 0.00517 0.00080
O12 0.00355 0.00410 0.00011
O13 -0.00575 0.00021 -0.00190
O14 0.00448 0.00003 -0.00295
O15 0.01757 0.09354 -0.00998
O16 0.00663 0.01136 0.00257
O17 0.00483 0.00051 -0.00003
O18 0.00224 0.00621 -0.00067
Mn1 0.00871 -0.00606 -0.01632
Sn1 -0.01533 -0.02599 0.01489

O7 moved by -0.01500 0.00000 0.00000
N1 0.01917 0.00495 -0.00002
N2 0.01303 0.00355 0.00106
N3 0.00809 0.00460 0.00038
N4 -0.00832 -0.01497 0.00032
N5 -0.51535 -0.14792 0.04962
N6 -0.00668 0.01816 -0.00047
O1 -0.00326 -0.00403 -0.00025
O2 -0.00716 -0.00216 0.00098
O3 0.00313 -0.00762 0.00350
O4 -0.19107 -0.02031 0.01563
O5 0.00000 0.00384 -0.00006
O6 -0.00623 -0.00439 -0.00020
O7 0.73547 0.23655 -0.08639
O8 0.00294 0.01046 0.00412
O9 -0.00715 0.00517 -0.00263
O10 -0.00122 -0.00429 0.00076
O11 -0.01104 -0.00356 -0.00068
O12 -0.00430 -0.00608 0.00004
O13 0.00858 0.00521 0.00236
O14 -0.01059 -0.00039 0.00343
O15 -0.01468 -0.09422 0.01024
O16 -0.00904 -0.00414 -0.00273
O17 -0.00396 0.00149 -0.00028
O18 0.00099 -0.01145 0.00112
Mn1 -0.00663 0.00531 0.01549
Sn1 0.01532 0.02619 -0.01534

O7 moved by -0.00750 0.01299 0.00000
N1 0.00415 0.00226 -0.00084
N2 0.00166 -0.00535 0.00121
N3 0.00547 -0.00577 0.00012
N4 0.00006 -0.00488 0.00036
N5 -0.09562 0.14615 0.00884
N6 -0.00793 -0.00134 -0.00086
O1 -0.00086 -0.00245 0.00009
O2 0.00058 0.00005 -0.00013
O3 0.00042 -0.00001 0.00066
O4 -0.11087 -0.05540 0.01104
O5 -0.00062 0.00138 0.00008
O6 -0.00219 0.00017 -0.00009
O7 0.15696 -0.16602 -0.02812
O8 0.00002 0.00313 0.00261
O9 -0.00226 0.00476 -0.00141
O10 0.00313 0.00310 -0.00314
O11 -0.00025 0.00228 -0.00006
O12 -0.00189 0.00273 0.00054
O13 0.00159 0.00420 -0.00079
O14 -0.00235 -0.00270 -0.00024
O15 0.08066 0.05167 -0.01651
O16 -0.00290 0.00502 -0.00051
O17 -0.00111 0.00582 -0.00020
O18 0.00290 -0.00052 0.00002
Mn1 -0.02053 0.01060 0.02105
Sn1 -0.00819 0.00109 0.00629

O7 moved by 0.00750 -0.01299 0.00000
N1 -0.00203 -0.00612 0.00012
N2 -0.00773 0.00565 -0.00044
N3 -0.00283 0.00029 0.00065
N4 -0.00442 0.00495 -0.00109
N5 0.10232 -0.13952 -0.00839
N6 0.01026 0.00504 0.00008
O1 -0.00053 0.00370 0.00025
O2 0.00430 0.00172 -0.00059
O3 -0.00441 0.00342 -0.00145
O4 0.11044 0.05223 -0.01120
O5 0.00239 -0.00080 0.00026
O6 -0.00007 -0.00039 -0.00022
O7 -0.16315 0.15997 0.02896
O8 -0.00096 -0.00829 -0.00342
O9 0.00989 -0.00632 0.00126
O10 -0.00351 -0.00491 0.00343
O11 -0.00113 -0.00063 0.00018
O12 0.00120 -0.00474 -0.00042
O13 0.00115 0.00117 0.00121
O14 -0.00368 0.00245 0.00069
O15 -0.07965 -0.05145 0.01672
O16 0.00062 0.00228 0.00037
O17 0.00202 -0.00362 -0.00009
O18 0.00038 -0.00451 0.00040
Mn1 0.02127 -0.01025 -0.02077
Sn1 0.00792 -0.00134 -0.00650

O11 moved by 0.00000 0.00000 0.01500
N1 0.00826 -0.00416 0.00162
N2 -0.00343 -0.02383 0.11130
N3 -0.00123 -0.00283 -0.00102
N4 -0.00482 0.00008 -0.00065
N5 0.00066 0.00202 0.00008
N6 0.00039 0.01000 0.00419
O1 -0.00231 0.00236 -0.00206
O2 -0.00180 0.00239 0.01740
O3 -0.00052 -0.00055 -0.00043
O4 0.00155 -0.00078 -0.00013
O5 0.00213 -0.00024 -0.00081
O6 -0.00084 -0.00007 0.00001
O7 -0.00174 -0.00259 -0.00007
O8 0.00006 -0.00255 -0.00038
O9 0.03089 0.00301 -0.02714
O10 -0.00160 -0.00355 -0.00082
O11 -0.08446 0.04272 -0.12420
O12 0.00127 -0.00092 -0.00041
O13 0.00286 0.00250 0.00134
O14 -0.00295 0.00416 0.00701
O15 0.00056 0.00015 -0.00042
O16 -0.00073 0.00331 0.00012
O17 0.00290 0.00837 -0.03784
O18 0.00236 -0.01484 0.00752
Mn1 -0.00140 0.00396 -0.00274
Sn1 0.05398 -0.02815 0.04854

O11 moved by 0.00000 0.00000 -0.01500
N1 -0.00616 0.00018 -0.00236
N2 -0.00107 0.02540 -0.11144
N3 0.00392 -0.00252 0.00181
N4 0.00022 -0.00009 -0.00009
N5 0.00243 0.00292 0.00073
N6 0.00186 -0.00587 -0.00486
O1 0.00092 -0.00102 0.00241
O2 0.00651 -0.00021 -0.01798
O3 -0.00335 0.00377 -0.00030
O4 -0.00004 -0.00103 -0.00018
O5 -0.00028 0.00082 0.00117
O6 -0.00143 -0.00019 -0.00033
O7 -0.00322 -0.00316 -0.00011
O8 -0.00095 -0.00252 -0.00034
O9 -0.02256 -0.00450 0.02761
O10 0.00115 0.00161 0.00116
O11 0.07729 -0.04230 0.12352
O12 -0.00196 -0.00121 0.00052
O13 -0.00002 0.00292 -0.00092
O14 -0.00307 -0.00426 -0.00644
O15 0.00179 0.00034 0.00051
O16 -0.00169 0.00394 -0.00027
O17 -0.00143 -0.00557 0.03760
O18 0.00089 0.00916 -0.00694
Mn1 0.00144 -0.00384 0.00377
Sn1 -0.05117 0.02721 -0.04824

O11 moved by 0.01500 0.00000 0.00000
N1 0.02616 -0.01120 -0.00084
N2 0.16721 0.01512 0.01522
N3 -0.01876 -0.00330 -0.00006
N4 -0.02197 -0.00116 -0.00101
N5 -0.00869 -0.01369 0.00109
N6 0.00650 0.01588 0.00155
O1 -0.00509 0.00305 -0.00016
O2 -0.00696 -0.00150 0.00186
O3 -0.00144 -0.00179 0.00024
O4 0.00826 0.00439 -0.00014
O5 0.00953 -0.00233 0.00196
O6 0.00343 0.00068 -0.00010
O7 0.00781 0.00360 -0.00214
O8 0.00320 -0.00218 0.00055
O9 0.17408 -0.00372 0.02080
O10 -0.00554 -0.00616 0.00043
O11 -0.43423 -0.08347 -0.08218
O12 0.01857 -0.00932 0.00041
O13 0.01194 0.00471 0.00180
O14 -0.00962 0.01273 0.01015
O15 0.01465 0.01158 -0.00070
O16 0.00281 -0.00163 -0.00128
O17 0.00777 0.08791 -0.00594
O18 -0.00013 -0.01870 0.00328
Mn1 -0.00129 0.01870 -0.00986
Sn1 0.05180 -0.01821 0.04509

O11 moved by -0.01500 0.00000 0.00000
N1 -0.02318 0.00754 0.00011
N2 -0.20032 -0.03097 -0.01580
N3 0.02135 -0.00188 0.00083
N4 0.01750 0.00122 0.00026
N5 0.01189 0.01853 -0.00030
N6 -0.00433 -0.01210 -0.00229
O1 0.00357 -0.00182 0.00049
O2 0.01160 0.00297 -0.00266
O3 -0.00250 0.00513 -0.00098
O4 -0.00677 -0.00606 -0.00017
O5 -0.00774 0.00292 -0.00163
O6 -0.00568 -0.00098 -0.00021
O7 -0.01279 -0.00931 0.00197
O8 -0.00411 -0.00291 -0.00129
O9 -0.17428 0.00163 -0.02166
O10 0.00516 0.00433 -0.00011
O11 0.46071 0.10457 0.07967
O12 -0.01896 0.00682 -0.00038
O13 -0.00924 0.00069 -0.00143
O14 0.00334 -0.01261 -0.00933
O15 -0.01203 -0.01084 0.00067
O16 -0.00520 0.00865 0.00111
O17 -0.00585 -0.08615 0.00556
O18 0.00330 0.01363 -0.00273
Mn1 0.00110 -0.01881 0.01107
Sn1 -0.04653 0.01577 -0.04078

O11 moved by -0.00750 0.01299 0.00000
N1 -0.00964 -0.00760 -0.00003
N2 -0.06359 0.15425 -0.01761
N3 0.01358 -0.00764 0.00012
N4 0.00245 0.00252 -0.00031
N5 0.00333 0.00033 0.00042
N6 0.00344 -0.00706 -0.00202
O1 0.00089 0.00317 0.00012
O2 0.00582 0.00631 0.00158
O3 -0.00388 0.00432 -0.00084
O4 -0.00064 -0.00034 -0.00017
O5 -0.00110 0.00061 -0.00033
O6 -0.00352 0.00067 -0.00008
O7 -0.00385 -0.00246 0.00027
O8 -0.00134 -0.00421 -0.00071
O9 -0.09323 -0.03821 -0.01072
O10 0.00015 0.00143 0.00036
O11 0.14132 -0.20565 0.07585
O12 -0.01637 0.00488 -0.00056
O13 -0.00200 0.00210 -0.00074
O14 -0.00080 -0.00078 0.00152
O15 0.00410 0.00134 -0.00090
O16 -0.00366 0.01238 0.00094
O17 0.08017 0.04142 0.00254
O18 0.00109 0.00723 -0.00313
Mn1 0.00352 -0.00909 0.00483
Sn1 -0.05619 0.04004 -0.05041

O11 moved by 0.00750 -0.01299 0.00000
N1 0.01224 0.00363 -0.00068
N2 0.05785 -0.15281 0.01849
N3 -0.01104 0.00236 0.00065
N4 -0.00708 -0.00256 -0.00044
N5 -0.00030 0.00446 0.00039
N6 -0.00117 0.01110 0.00131
O1 -0.00235 -0.00187 0.00022
O2 -0.00110 -0.00458 -0.00228
O3 -0.00004 -0.00105 0.00011
O4 0.00211 -0.00143 -0.00014
O5 0.00296 -0.00002 0.00069
O6 0.00127 -0.00095 -0.00023
O7 -0.00111 -0.00328 -0.00045
O8 0.00048 -0.00085 -0.00001
O9 0.09936 0.03572 0.01053
O10 -0.00060 -0.00335 -0.00001
O11 -0.14341 0.20722 -0.07866
O12 0.01607 -0.00720 0.00068
O13 0.00487 0.00331 0.00116
O14 -0.00538 0.00075 -0.00082
O15 -0.00166 -0.00085 0.00096
O16 0.00126 -0.00517 -0.00112
O17 -0.08077 -0.03958 -0.00298
O18 0.00211 -0.01263 0.00372
Mn1 -0.00355 0.00924 -0.00378
Sn1 0.05901 -0.03964 0.05272

O13 moved by 0.00000 0.00000 0.01500
N1 -0.00202 -0.00218 -0.00163
N2 -0.00565 0.00004 0.00012
N3 0.00442 -0.00714 0.00383
N4 -0.00103 -0.01724 0.11108
N5 0.00168 0.01029 0.00494
N6 0.00033 0.00082 -0.00070
O1 0.00009 0.00074 0.00040
O2 0.00325 0.00122 -0.00020
O3 -0.00149 0.00219 -0.00027
O4 0.00149 -0.00248 -0.00074
O5 0.03174 0.00411 -0.03048
O6 -0.00350 0.00495 0.01435
O7 -0.00459 -0.00523 -0.00085
O8 0.00940 0.01431 -0.03065
O9 0.00479 -0.00113 -0.00168
O10 0.00021 -0.00028 0.00027
O11 0.00087 0.00064 0.00120
O12 0.00004 0.00259 0.00723
O13 -0.09056 0.03013 -0.12586
O14 -0.00108 -0.00014 -0.00034
O15 0.00225 -0.01146 0.00671
O16 -0.00170 0.00748 -0.00220
O17 0.00093 0.00136 -0.00012
O18 0.00114 -0.00223 -0.00034
Mn1 -0.00172 -0.00325 -0.00314
Sn1 0.05072 -0.02812 0.04909

O13 moved by 0.00000 0.00000 -0.01500
N1 0.00434 -0.00158 0.00091
N2 -0.00014 0.00023 0.00067
N3 -0.00149 0.00202 -0.00310
N4 -0.00520 0.01585 -0.11105
N5 0.00149 -0.00554 -0.00421
N6 0.00195 0.00312 -0.00005
O1 -0.00152 0.00046 -0.00007
O2 0.00151 0.00050 -0.00052
O3 -0.00249 0.00105 -0.00044
O4 -0.00010 0.00070 0.00046
O5 -0.03084 -0.00359 0.03020
O6 0.00124 -0.00568 -0.01500
O7 -0.00032 -0.00046 0.00066
O8 -0.01090 -0.02010 0.02955
O9 0.00261 -0.00032 0.00148
O10 -0.00062 -0.00160 0.00007
O11 -0.00235 0.00096 -0.00106
O12 -0.00080 -0.00484 -0.00723
O13 0.09953 -0.02357 0.12794
O14 -0.00503 -0.00006 0.00082
O15 -0.00009 0.01240 -0.00675
O16 -0.00077 -0.00043 0.00203
O17 -0.00006 0.00078 -0.00019
O18 0.00191 -0.00299 0.00082
Mn1 0.00181 0.00345 0.00444
Sn1 -0.05364 0.02918 -0.05034

O13 moved by 0.01500 0.00000 0.00000
N1 -0.01993 -0.00372 0.00010
N2 -0.02436 -0.00021 0.00013
N3 0.02439 -0.01516 0.00017
N4 0.22912 0.04691 0.02372
N5 0.00793 0.01658 0.00233
N6 -0.00667 -0.01333 0.00041
O1 0.00512 -0.00198 -0.00040
O2 0.01091 0.00295 -0.00139
O3 0.00430 0.01025 -0.00136
O4 -0.00007 -0.00330 -0.00033
O5 0.18892 0.00877 0.01796
O6 -0.00491 -0.00049 -0.00143
O7 -0.00967 -0.00677 0.00156
O8 0.01441 0.09007 0.00367
O9 0.01406 -0.00395 0.00306
O10 0.00657 0.00596 -0.00073
O11 0.00994 0.00296 0.00153
O12 -0.00675 0.01215 0.00989
O13 -0.50504 -0.10912 -0.09445
O14 0.01594 -0.00857 0.00014
O15 -0.00068 -0.01519 0.00362
O16 -0.00373 0.00925 0.00062
O17 0.00358 0.00148 -0.00021
O18 0.01467 0.00931 -0.00073
Mn1 -0.01022 -0.01792 -0.00901
Sn1 0.04219 -0.01694 0.04114

O13 moved by -0.01500 0.00000 0.00000
N1 0.02233 -0.00020 -0.00081
N2 0.01835 0.00040 0.00067
N3 -0.02240 0.00965 0.00061
N4 -0.20106 -0.03017 -0.02166
N5 -0.00470 -0.01147 -0.00153
N6 0.00880 0.01737 -0.00113
O1 -0.00656 0.00337 0.00074
O2 -0.00613 -0.00119 0.00067
O3 -0.00825 -0.00719 0.00067
O4 0.00152 0.00141 0.00003
O5 -0.17926 -0.00713 -0.01677
O6 0.00290 0.00050 0.00127
O7 0.00466 0.00099 -0.00173
O8 -0.01613 -0.09454 -0.00437
O9 -0.00656 0.00252 -0.00322
O10 -0.00697 -0.00785 0.00106
O11 -0.01125 -0.00133 -0.00134
O12 0.00626 -0.01463 -0.01015
O13 0.47404 0.09395 0.09584
O14 -0.02232 0.00875 0.00041
O15 0.00293 0.01555 -0.00360
O16 0.00140 -0.00199 -0.00077
O17 -0.00268 0.00070 -0.00010
O18 -0.01188 -0.01478 0.00132
Mn1 0.01022 0.01790 0.01018
Sn1 -0.04722 0.01938 -0.04628

O13 moved by -0.00750 0.01299 0.00000
N1 0.01339 -0.00633 -0.00119
N2 0.00242 0.00250 0.00053
N3 -0.01007 -0.00856 0.00171
N4 -0.06197 0.14644 -0.01570
N5 0.00245 -0.00614 -0.00135
N6 0.00340 0.00025 -0.00035
O1 -0.00421 0.00680 0.00065
O2 -0.00025 0.00129 -0.00003
O3 -0.00299 0.00238 -0.00043
O4 -0.00014 0.00053 -0.00006
O5 -0.10452 -0.04154 -0.01026
O6 0.00283 0.00532 0.00502
O7 -0.00104 -0.00065 0.00003
O8 0.07814 0.03793 0.01050
O9 0.00182 -0.00109 -0.00043
O10 -0.00101 -0.00090 0.00025
O11 -0.00431 0.00013 -0.00083
O12 0.00193 -0.00187 0.00066
O13 0.15872 -0.19601 0.07248
O14 -0.01897 0.00627 -0.00015
O15 0.00062 0.00956 -0.00370
O16 0.00071 0.00702 0.00005
O17 -0.00010 -0.00072 -0.00009
O18 0.00391 -0.00165 -0.00070
Mn1 -0.00319 0.00047 -0.00191
Sn1 -0.05754 0.03854 -0.05467

O13 moved by 0.00750 -0.01299 0.00000
N1 -0.01092 0.00248 0.00047
N2 -0.00817 -0.00220 0.00026
N3 0.01242 0.00341 -0.00100
N4 0.05695 -0.14765 0.01480
N5 0.00069 0.01098 0.00211
N6 -0.00107 0.00388 -0.00041
O1 0.00276 -0.00557 -0.00029
O2 0.00500 0.00046 -0.00069
O3 -0.00094 0.00081 -0.00030
O4 0.00157 -0.00235 -0.00024
O5 0.10785 0.04311 0.01074
O6 -0.00504 -0.00558 -0.00538
O7 -0.00388 -0.00506 -0.00022
O8 -0.07781 -0.04293 -0.01104
O9 0.00558 -0.00036 0.00025
O10 0.00061 -0.00100 0.00009
O11 0.00281 0.00147 0.00097
O12 -0.00252 -0.00048 -0.00081
O13 -0.15500 0.20155 -0.06909
O14 0.01246 -0.00624 0.00062
O15 0.00159 -0.00887 0.00365
O16 -0.00309 0.00010 -0.00021
O17 0.00096 0.00285 -0.00021
O18 -0.00097 -0.00360 0.00120
Mn1 0.00334 -0.00030 0.00318
Sn1 0.05484 -0.03895 0.05154

Mn1 moved by 0.01277 0.00000 0.00787
N1 0.03749 -0.00215 -0.00557
N2 0.01288 -0.02286 0.00547
N3 -0.00201 0.04628 0.00389
N4 0.00029 0.05308 0.00090
N5 0.03294 0.00954 -0.00361
N6 0.01076 -0.03029 0.00496
O1 -0.00588 0.00032 0.00133
O2 0.00462 -0.00766 -0.00899
O3 -0.00419 -0.00719 0.00765
O4 -0.00822 0.00050 -0.00047
O5 0.00921 -0.01360 0.00130
O6 -0.00891 -0.01493 -0.00133
O7 -0.00439 -0.01182 -0.00753
O8 0.02824 -0.00136 0.02217
O9 -0.00100 -0.01237 0.01001
O10 -0.00025 0.00574 -0.00103
O11 -0.00719 0.00318 -0.00287
O12 0.01098 -0.01629 -0.00392
O13 -0.01234 -0.00999 -0.00325
O14 -0.01527 0.00722 0.00145
O15 -0.00494 -0.00660 0.00183
O16 0.02709 0.00692 0.02430
O17 -0.00291 0.01137 -0.00067
O18 0.00194 0.01330 -0.00349
Mn1 -0.11323 0.00016 -0.05273
Sn1 0.01434 -0.00052 0.01021

Mn1 moved by -0.01277 0.00000 -0.00787
N1 -0.03530 -0.00186 0.00467
N2 -0.01915 0.02297 -0.00461
N3 0.00484 -0.05134 -0.00294
N4 -0.00486 -0.05341 -0.00174
N5 -0.02962 -0.00434 0.00453
N6 -0.00816 0.03436 -0.00579
O1 0.00451 0.00104 -0.00096
O2 0.00041 0.00934 0.00789
O3 0.00025 0.01100 -0.00854
O4 0.00950 -0.00234 0.00017
O5 -0.00747 0.01431 -0.00098
O6 0.00665 0.01466 0.00096
O7 -0.00075 0.00603 0.00762
O8 -0.03096 -0.00572 -0.02462
O9 0.00853 0.01024 -0.00988
O10 -0.00026 -0.00771 0.00140
O11 0.00583 -0.00147 0.00296
O12 -0.01162 0.01410 0.00404
O13 0.01514 0.01537 0.00374
O14 0.00933 -0.00751 -0.00101
O15 0.00706 0.00690 -0.00172
O16 -0.02804 0.00223 -0.02275
O17 0.00389 -0.00929 0.00036
O18 0.00127 -0.01838 0.00392
Mn1 0.11339 0.00025 0.05384
Sn1 -0.01437 0.00054 -0.01059

Sn1 moved by 0.01277 0.00000 0.00787
N1 -0.02989 -0.02019 -0.00568
N2 0.10492 0.01572 0.01321
N3 -0.03335 -0.02443 -0.00738
N4 0.09983 0.02182 0.01492
N5 -0.00295 0.04293 0.00281
N6 -0.00370 0.04131 0.00101
O1 0.00669 -0.00104 -0.00160
O2 0.01783 0.01063 0.00115
O3 0.00920 -0.00966 -0.00022
O4 0.01073 -0.01041 -0.00157
O5 -0.03270 0.00657 -0.00331
O6 0.01658 0.01076 0.00360
O7 -0.00754 -0.00981 -0.00090
O8 -0.02076 -0.02375 -0.00661
O9 -0.03590 0.01525 -0.00752
O10 -0.00265 -0.00789 -0.00082
O11 0.05941 -0.04822 0.06709
O12 0.01768 0.02568 0.02372
O13 0.06661 -0.05126 0.07402
O14 0.01196 0.02848 0.02500
O15 0.02765 -0.00266 -0.01743
O16 0.00652 0.00464 -0.00152
O17 -0.01696 -0.00939 -0.00076
O18 0.02654 -0.00585 -0.01693
Mn1 0.01437 0.00063 0.01099
Sn1 -0.31008 0.00009 -0.16528

Sn1 moved by -0.01277 0.00000 -0.00787
N1 0.03279 0.01624 0.00498
N2 -0.11210 -0.01461 -0.01319
N3 0.03541 0.01926 0.00812
N4 -0.10325 -0.02260 -0.01488
N5 0.00602 -0.03825 -0.00200
N6 0.00601 -0.03711 -0.00177
O1 -0.00821 0.00238 0.00194
O2 -0.01322 -0.00902 -0.00195
O3 -0.01306 0.01288 -0.00048
O4 -0.00934 0.00861 0.00125
O5 0.03471 -0.00590 0.00357
O6 -0.01866 -0.01091 -0.00381
O7 0.00270 0.00418 0.00072
O8 0.01957 0.01870 0.00575
O9 0.04325 -0.01686 0.00746
O10 0.00212 0.00587 0.00115
O11 -0.06944 0.05328 -0.07334
O12 -0.01795 -0.02744 -0.02312
O13 -0.05547 0.05323 -0.06713
O14 -0.01854 -0.02899 -0.02499
O15 -0.02603 0.00312 0.01734
O16 -0.00885 0.00246 0.00134
O17 0.01813 0.01134 0.00052
O18 -0.02271 0.00070 0.01753
Mn1 -0.01434 -0.00043 -0.00981
Sn1 0.31049 -0.00017 0.16480
```

### The stretched cell

Its vectors, as rows in Å, are:

```
 0.0000   0.0000   5.1219
 8.2402   0.0000   0.0000
-4.1201   7.1363   0.0000
```

It returned this stress in GPa, positive in tension:

```
0.3081  0.0000  0.0000
0.0000  0.3081  0.0000
0.0000  0.0000  0.2946
```

So its pressure is -0.3048 GPa from the relaxed cell's 0.0012, at a volume +1.20% from it. The largest force left on an atom is 4.3 meV/Å. Its displaced cells returned these forces in eV/Å, with the shifts in Å:

```
at rest
N1 0.00129 -0.00196 -0.00041
N2 -0.00313 0.00016 0.00036
N3 0.00143 -0.00279 0.00036
N4 -0.00234 -0.00014 -0.00041
N5 0.00170 0.00263 0.00036
N6 0.00105 0.00209 -0.00041
O1 -0.00070 0.00060 0.00018
O2 0.00232 0.00095 -0.00036
O3 -0.00199 0.00153 -0.00036
O4 0.00091 -0.00060 -0.00013
O5 0.00087 0.00031 0.00018
O6 -0.00098 -0.00049 -0.00013
O7 -0.00274 -0.00332 -0.00002
O8 -0.00033 -0.00248 -0.00036
O9 0.00425 -0.00072 -0.00002
O10 -0.00017 -0.00091 0.00018
O11 -0.00066 0.00074 -0.00001
O12 -0.00031 -0.00094 -0.00001
O13 0.00148 0.00275 0.00029
O14 -0.00312 -0.00009 0.00029
O15 0.00097 0.00020 -0.00001
O16 -0.00150 0.00404 -0.00002
O17 0.00007 0.00109 -0.00013
O18 0.00164 -0.00266 0.00029
Mn1 0.00000 0.00000 0.00054
Sn1 0.00000 0.00000 -0.00023

N1 moved by 0.00000 0.00000 0.01500
N1 0.05086 -0.07978 -0.38845
N2 -0.00354 0.00063 0.00076
N3 0.00001 -0.00207 0.00111
N4 -0.00380 0.00218 -0.00038
N5 0.00058 0.00534 0.00148
N6 0.00011 0.00312 -0.00038
O1 -0.00097 0.04876 0.13450
O2 -0.01709 0.00360 0.12304
O3 -0.00167 0.00124 -0.00043
O4 0.00111 -0.00116 0.00076
O5 0.00167 -0.00067 -0.00004
O6 -0.00058 -0.00047 0.00008
O7 -0.00297 -0.00404 0.00010
O8 0.00066 -0.00362 -0.00127
O9 0.00406 -0.00145 0.00230
O10 0.00001 -0.00131 0.00022
O11 -0.00137 0.00099 0.00148
O12 0.00036 -0.00150 -0.00028
O13 0.00233 0.00196 -0.00096
O14 -0.01171 0.02178 0.11175
O15 -0.00065 -0.00091 0.00420
O16 -0.00200 0.00394 0.00133
O17 0.00016 0.00027 -0.00045
O18 0.00168 -0.00381 0.00001
Mn1 -0.00696 -0.00263 0.00181
Sn1 -0.01033 0.00958 0.00771

N1 moved by 0.00000 0.00000 -0.01500
N1 -0.05044 0.08038 0.38896
N2 -0.00281 -0.00037 -0.00008
N3 0.00273 -0.00329 -0.00039
N4 -0.00096 -0.00244 -0.00043
N5 0.00309 -0.00031 -0.00078
N6 0.00196 0.00115 -0.00043
O1 -0.00048 -0.05248 -0.13571
O2 0.02296 -0.00074 -0.12397
O3 -0.00228 0.00179 -0.00029
O4 0.00062 0.00007 -0.00105
O5 0.00011 0.00126 0.00040
O6 -0.00135 -0.00055 -0.00035
O7 -0.00264 -0.00261 -0.00013
O8 -0.00129 -0.00136 0.00057
O9 0.00443 0.00005 -0.00231
O10 -0.00039 -0.00056 0.00015
O11 0.00001 0.00045 -0.00158
O12 -0.00091 -0.00048 0.00024
O13 0.00078 0.00343 0.00155
O14 0.00625 -0.02234 -0.11090
O15 0.00259 0.00147 -0.00429
O16 -0.00101 0.00406 -0.00137
O17 0.00000 0.00197 0.00018
O18 0.00158 -0.00163 0.00057
Mn1 0.00700 0.00252 -0.00100
Sn1 0.01043 -0.00951 -0.00754

N1 moved by 0.01500 0.00000 0.00000
N1 -0.87888 -0.10630 0.05101
N2 -0.02411 0.01300 0.00318
N3 0.00333 -0.03054 -0.00044
N4 0.02326 0.00567 0.00091
N5 0.03412 0.01543 -0.00033
N6 0.02557 -0.00454 -0.00168
O1 0.18218 0.04995 -0.00351
O2 0.39733 0.13763 -0.01293
O3 -0.01334 0.00822 -0.00157
O4 -0.01340 0.00132 0.00354
O5 -0.01124 0.00231 -0.00062
O6 0.00360 0.00752 0.00048
O7 -0.02027 -0.00999 0.00267
O8 -0.00857 -0.00594 -0.00171
O9 0.01727 -0.01169 0.00397
O10 -0.00624 0.00157 0.00004
O11 0.02400 0.00298 0.00748
O12 -0.00642 0.00773 0.00124
O13 -0.01949 0.00436 -0.00305
O14 0.24734 -0.03285 0.01036
O15 -0.00774 -0.00508 0.00728
O16 0.00008 0.02318 0.00333
O17 0.00383 -0.00200 -0.00049
O18 -0.00107 0.01011 -0.00052
Mn1 0.05898 -0.01017 -0.02685
Sn1 -0.01015 -0.07192 -0.04177

N1 moved by -0.01500 0.00000 0.00000
N1 0.89497 0.15463 -0.05047
N2 0.01788 -0.01280 -0.00249
N3 -0.00028 0.02499 0.00115
N4 -0.02816 -0.00629 -0.00172
N5 -0.03064 -0.01051 0.00102
N6 -0.02358 0.00873 0.00090
O1 -0.18425 -0.05409 0.00333
O2 -0.43537 -0.16466 0.01407
O3 0.00950 -0.00527 0.00085
O4 0.01513 -0.00249 -0.00373
O5 0.01306 -0.00164 0.00097
O6 -0.00562 -0.00852 -0.00075
O7 0.01499 0.00343 -0.00274
O8 0.00803 0.00119 0.00103
O9 -0.00887 0.01037 -0.00398
O10 0.00584 -0.00345 0.00031
O11 -0.02547 -0.00135 -0.00761
O12 0.00570 -0.00956 -0.00122
O13 0.02285 0.00104 0.00376
O14 -0.22388 0.01538 -0.01283
O15 0.00986 0.00569 -0.00755
O16 -0.00321 -0.01525 -0.00340
O17 -0.00372 0.00415 0.00021
O18 0.00421 -0.01552 0.00124
Mn1 -0.05981 0.01015 0.02858
Sn1 0.01080 0.07157 0.04109

N1 moved by -0.00750 0.01299 0.00000
N1 0.31009 -1.09776 -0.09629
N2 0.01978 0.01315 -0.00178
N3 -0.02276 0.02904 0.00166
N4 -0.01612 0.01544 -0.00079
N5 -0.00453 -0.02084 0.00035
N6 -0.01101 0.02496 -0.00181
O1 -0.05094 0.72555 0.04995
O2 -0.07496 0.17222 0.01621
O3 0.00479 -0.00627 0.00051
O4 0.00347 0.00430 -0.00431
O5 0.01016 -0.00535 0.00074
O6 0.00490 -0.00312 -0.00018
O7 0.00052 0.00093 0.00006
O8 0.00357 -0.01163 -0.00035
O9 -0.00409 0.00151 -0.00086
O10 0.00263 -0.00758 0.00101
O11 -0.02092 -0.01037 -0.00593
O12 0.01442 -0.01485 -0.00268
O13 0.01074 -0.00338 0.00171
O14 -0.14070 0.14647 0.00174
O15 0.00758 0.01289 -0.00690
O16 0.00570 -0.01144 -0.00366
O17 -0.00315 -0.00585 0.00029
O18 0.00205 -0.02296 0.00191
Mn1 -0.02431 -0.01411 0.00545
Sn1 -0.02695 0.08898 0.04396

N1 moved by 0.00750 -0.01299 0.00000
N1 -0.35072 1.04326 0.09352
N2 -0.02599 -0.01249 0.00245
N3 0.02525 -0.03436 -0.00090
N4 0.01131 -0.01550 -0.00001
N5 0.00812 0.02567 0.00034
N6 0.01298 -0.02055 0.00103
O1 0.05878 -0.65201 -0.04333
O2 0.08072 -0.16934 -0.01698
O3 -0.00861 0.00921 -0.00125
O4 -0.00192 -0.00540 0.00412
O5 -0.00832 0.00584 -0.00038
O6 -0.00668 0.00219 -0.00008
O7 -0.00593 -0.00748 -0.00009
O8 -0.00421 0.00653 -0.00037
O9 0.01254 -0.00299 0.00089
O10 -0.00297 0.00568 -0.00065
O11 0.01949 0.01172 0.00578
O12 -0.01493 0.01287 0.00265
O13 -0.00747 0.00856 -0.00102
O14 0.16626 -0.16853 -0.00505
O15 -0.00545 -0.01228 0.00658
O16 -0.00857 0.01945 0.00355
O17 0.00327 0.00784 -0.00055
O18 0.00113 0.01745 -0.00120
Mn1 0.02424 0.01370 -0.00426
Sn1 0.02768 -0.08909 -0.04477

N2 moved by 0.00000 0.00000 0.01500
N1 0.00427 -0.00272 0.00002
N2 -0.09014 0.07446 -0.38883
N3 0.00292 -0.00318 0.00033
N4 -0.00117 0.00008 0.00034
N5 0.00401 0.00128 0.00034
N6 0.00176 0.00166 0.00075
O1 -0.00128 0.00142 0.00010
O2 0.00185 0.00068 -0.00002
O3 -0.00241 0.00189 -0.00058
O4 -0.00023 -0.00027 -0.00071
O5 0.00082 0.00058 0.00104
O6 -0.00153 -0.00045 -0.00006
O7 -0.00380 -0.00282 -0.00053
O8 0.00005 -0.00233 0.00116
O9 0.04841 -0.03584 0.12965
O10 -0.00035 -0.00071 0.00062
O11 0.01636 -0.01013 0.11106
O12 -0.00137 -0.00036 -0.00029
O13 0.00100 0.00268 0.00005
O14 -0.00321 0.00195 0.00478
O15 0.00037 0.00070 -0.00137
O16 -0.00182 0.00433 -0.00017
O17 0.00486 -0.03116 0.12983
O18 0.00294 -0.00284 0.00298
Mn1 0.00418 -0.00546 0.00393
Sn1 0.01348 0.00648 0.00560

N2 moved by 0.00000 0.00000 -0.01500
N1 -0.00140 -0.00111 -0.00083
N2 0.08138 -0.07904 0.38943
N3 -0.00011 -0.00237 0.00037
N4 -0.00373 -0.00028 -0.00116
N5 -0.00063 0.00384 0.00038
N6 0.00042 0.00244 -0.00152
O1 -0.00019 -0.00028 0.00026
O2 0.00265 0.00119 -0.00069
O3 -0.00160 0.00121 -0.00014
O4 0.00206 -0.00089 0.00046
O5 0.00098 -0.00004 -0.00069
O6 -0.00040 -0.00051 -0.00020
O7 -0.00168 -0.00378 0.00045
O8 -0.00067 -0.00269 -0.00188
O9 -0.03854 0.03375 -0.12836
O10 -0.00005 -0.00109 -0.00028
O11 -0.01668 0.01207 -0.11098
O12 0.00082 -0.00162 0.00027
O13 0.00208 0.00283 0.00056
O14 -0.00315 -0.00204 -0.00410
O15 0.00169 -0.00021 0.00136
O16 -0.00116 0.00368 0.00009
O17 -0.00477 0.03839 -0.13127
O18 0.00035 -0.00257 -0.00230
Mn1 -0.00424 0.00539 -0.00256
Sn1 -0.01345 -0.00631 -0.00669

N2 moved by 0.01500 0.00000 0.00000
N1 -0.01950 0.01232 -0.00078
N2 -0.88136 0.15826 -0.08400
N3 0.02863 -0.00609 0.00028
N4 0.03687 0.00590 0.00078
N5 0.02461 0.00841 -0.00075
N6 0.00503 -0.02707 -0.00220
O1 0.00324 -0.00104 0.00067
O2 0.01796 -0.00139 -0.00798
O3 -0.00959 0.01239 -0.00236
O4 -0.01085 0.00059 0.00029
O5 -0.01641 0.00418 -0.00365
O6 -0.00822 -0.00004 -0.00003
O7 -0.01876 -0.00721 0.00295
O8 -0.00756 -0.00543 -0.00232
O9 0.41575 -0.15067 0.02363
O10 0.00298 0.00618 -0.00020
O11 0.19597 0.04390 0.00185
O12 -0.02010 0.00952 0.00089
O13 -0.01933 -0.00336 -0.00249
O14 0.00530 -0.01285 -0.00694
O15 -0.00929 -0.00467 0.00105
O16 -0.00602 0.01068 0.00223
O17 0.18667 -0.00982 0.01254
O18 0.00195 0.02233 -0.00523
Mn1 0.00448 -0.04378 0.02479
Sn1 0.09755 -0.02130 0.04699

N2 moved by -0.01500 0.00000 0.00000
N1 0.02249 -0.01629 -0.00005
N2 0.88670 -0.21138 0.08789
N3 -0.02602 0.00048 0.00038
N4 -0.04204 -0.00616 -0.00164
N5 -0.02139 -0.00316 0.00147
N6 -0.00320 0.03149 0.00143
O1 -0.00470 0.00238 -0.00031
O2 -0.01355 0.00316 0.00727
O3 0.00579 -0.00949 0.00165
O4 0.01278 -0.00180 -0.00056
O5 0.01842 -0.00362 0.00410
O6 0.00645 -0.00086 -0.00024
O7 0.01338 0.00057 -0.00300
O8 0.00693 0.00048 0.00156
O9 -0.44895 0.18023 -0.02940
O10 -0.00331 -0.00805 0.00053
O11 -0.16809 -0.02701 0.00079
O12 0.01960 -0.01161 -0.00103
O13 0.02243 0.00889 0.00309
O14 -0.01163 0.01292 0.00784
O15 0.01162 0.00513 -0.00114
O16 0.00310 -0.00264 -0.00225
O17 -0.18661 0.01780 -0.01316
O18 0.00138 -0.02778 0.00596
Mn1 -0.00466 0.04438 -0.02411
Sn1 -0.09695 0.02189 -0.04708

N2 moved by -0.00750 0.01299 0.00000
N1 0.02309 0.01002 0.00021
N2 0.62670 -1.20340 0.11125
N3 -0.00991 0.01720 0.00266
N4 -0.01786 -0.01796 -0.00028
N5 -0.01011 0.02166 -0.00004
N6 -0.02493 0.02451 -0.00163
O1 -0.00389 -0.00747 -0.00021
O2 -0.01472 -0.00563 0.00378
O3 0.01104 -0.01027 0.00229
O4 0.00972 -0.00595 -0.00031
O5 0.00785 0.00260 0.00397
O6 0.00321 -0.00556 -0.00085
O7 0.00257 -0.00837 -0.00123
O8 0.00344 0.00909 0.00158
O9 -0.41025 0.35593 -0.04341
O10 0.00970 0.00027 -0.00015
O11 -0.07089 0.14880 -0.02048
O12 0.00820 -0.00802 -0.00108
O13 0.01170 0.00799 0.00163
O14 -0.01020 0.00305 0.00047
O15 -0.00079 -0.01049 0.00152
O16 -0.00102 -0.00769 -0.00224
O17 -0.09196 0.67660 -0.03081
O18 0.01206 -0.00783 0.00299
Mn1 -0.01833 0.04793 -0.02307
Sn1 -0.04443 -0.02704 -0.00658

N2 moved by 0.00750 -0.01299 0.00000
N1 -0.02024 -0.01422 -0.00103
N2 -0.57752 1.24717 -0.10804
N3 0.01274 -0.02284 -0.00198
N4 0.01303 0.01766 -0.00059
N5 0.01324 -0.01680 0.00078
N6 0.02718 -0.02018 0.00088
O1 0.00245 0.00887 0.00058
O2 0.01918 0.00758 -0.00444
O3 -0.01493 0.01322 -0.00302
O4 -0.00780 0.00484 0.00004
O5 -0.00595 -0.00200 -0.00357
O6 -0.00518 0.00460 0.00057
O7 -0.00787 0.00191 0.00118
O8 -0.00407 -0.01401 -0.00233
O9 0.36378 -0.32150 0.03610
O10 -0.01020 -0.00219 0.00052
O11 0.07189 -0.14624 0.02074
O12 -0.00889 0.00605 0.00099
O13 -0.00875 -0.00252 -0.00103
O14 0.00387 -0.00304 0.00032
O15 0.00299 0.01113 -0.00161
O16 -0.00197 0.01563 0.00219
O17 0.08977 -0.75573 0.03535
O18 -0.00888 0.00222 -0.00234
Mn1 0.01799 -0.04756 0.02369
Sn1 0.04412 0.02786 0.00605

O1 moved by 0.00000 0.00000 0.01500
N1 -0.00176 0.05392 0.13555
N2 -0.00266 -0.00006 0.00029
N3 0.00156 -0.00732 0.00123
N4 -0.00152 -0.00047 -0.00037
N5 0.00129 0.00331 0.00081
N6 0.00128 0.00125 -0.00062
O1 0.00809 -0.07538 -0.06729
O2 0.00564 0.00274 -0.04402
O3 -0.00206 0.00177 -0.00042
O4 0.00164 -0.00080 0.00200
O5 0.00052 0.00051 0.00001
O6 -0.00023 -0.00004 0.00029
O7 -0.00237 -0.00320 -0.00017
O8 -0.00064 -0.00233 -0.00028
O9 0.00410 -0.00052 -0.00050
O10 -0.00001 -0.00061 0.00001
O11 -0.00095 0.00048 -0.00213
O12 -0.00167 0.00046 -0.00088
O13 0.00081 0.00299 0.00057
O14 -0.01050 0.01761 -0.02982
O15 0.00115 -0.00024 -0.00091
O16 -0.00478 0.00659 0.00925
O17 -0.00005 0.00119 0.00022
O18 0.00171 -0.00160 0.00040
Mn1 0.00106 0.00158 0.00118
Sn1 0.00033 -0.00186 -0.00441

O1 moved by 0.00000 0.00000 -0.01500
N1 0.00508 -0.04951 -0.13472
N2 -0.00364 0.00029 0.00044
N3 0.00135 0.00151 -0.00049
N4 -0.00318 0.00018 -0.00044
N5 0.00195 0.00207 -0.00009
N6 0.00081 0.00281 -0.00018
O1 -0.00994 0.06651 0.06515
O2 -0.00073 0.00002 0.04334
O3 -0.00192 0.00132 -0.00031
O4 0.00034 -0.00052 -0.00223
O5 0.00123 0.00010 0.00034
O6 -0.00175 -0.00090 -0.00057
O7 -0.00303 -0.00345 0.00011
O8 -0.00001 -0.00263 -0.00045
O9 0.00437 -0.00089 0.00046
O10 -0.00033 -0.00118 0.00034
O11 -0.00034 0.00104 0.00213
O12 0.00094 -0.00228 0.00086
O13 0.00216 0.00254 0.00003
O14 0.00388 -0.01682 0.03102
O15 0.00077 0.00053 0.00093
O16 0.00154 0.00164 -0.00907
O17 0.00018 0.00103 -0.00050
O18 0.00157 -0.00360 0.00018
Mn1 -0.00112 -0.00149 0.00000
Sn1 -0.00019 0.00164 0.00373

O1 moved by 0.01500 0.00000 0.00000
N1 0.18495 0.04335 -0.00041
N2 0.00085 -0.00124 -0.00019
N3 0.00164 0.00343 0.00013
N4 -0.00946 -0.00209 -0.00083
N5 -0.00221 -0.00040 0.00060
N6 -0.00352 0.00448 0.00004
O1 -0.20336 -0.05338 0.00905
O2 0.01019 0.11398 0.00208
O3 0.00186 -0.00083 -0.00014
O4 0.00316 -0.00105 0.00019
O5 0.00446 0.00017 0.00034
O6 -0.00178 -0.00182 0.00001
O7 -0.00025 -0.00206 -0.00054
O8 0.00160 -0.00184 -0.00010
O9 0.00176 0.00093 -0.00068
O10 0.00299 -0.00099 0.00017
O11 -0.00503 0.00004 -0.00174
O12 0.00092 -0.00251 -0.00017
O13 0.00732 0.00223 0.00116
O14 0.00610 -0.10961 -0.01914
O15 0.00280 0.00130 -0.00159
O16 0.00004 0.00033 -0.00365
O17 -0.00063 0.00119 -0.00005
O18 0.00208 -0.00602 0.00074
Mn1 -0.00953 0.00149 0.00603
Sn1 0.00304 0.01085 0.00870

O1 moved by -0.01500 0.00000 0.00000
N1 -0.18149 -0.04058 0.00008
N2 -0.00709 0.00149 0.00090
N3 0.00141 -0.00900 0.00059
N4 0.00482 0.00165 0.00003
N5 0.00561 0.00569 0.00012
N6 0.00565 -0.00030 -0.00085
O1 0.20091 0.05152 -0.00899
O2 -0.00507 -0.11439 -0.00288
O3 -0.00590 0.00392 -0.00059
O4 -0.00133 -0.00018 -0.00043
O5 -0.00271 0.00052 0.00000
O6 -0.00026 0.00083 -0.00027
O7 -0.00523 -0.00460 0.00049
O8 -0.00227 -0.00307 -0.00063
O9 0.00670 -0.00232 0.00064
O10 -0.00326 -0.00081 0.00018
O11 0.00368 0.00145 0.00169
O12 -0.00162 0.00065 0.00017
O13 -0.00433 0.00329 -0.00054
O14 -0.01270 0.10828 0.01965
O15 -0.00086 -0.00092 0.00158
O16 -0.00310 0.00772 0.00365
O17 0.00075 0.00101 -0.00022
O18 0.00118 0.00069 -0.00014
Mn1 0.00947 -0.00141 -0.00489
Sn1 -0.00298 -0.01117 -0.00934

O1 moved by -0.00750 0.01299 0.00000
N1 -0.04996 0.65496 0.04076
N2 -0.00655 -0.00814 0.00135
N3 0.01187 -0.01676 0.00030
N4 0.00191 -0.00361 -0.00018
N5 -0.00421 0.01485 0.00027
N6 0.00394 -0.01016 0.00037
O1 0.05855 -0.85002 -0.06237
O2 0.07372 0.03572 -0.00152
O3 -0.00511 0.00577 -0.00077
O4 0.00422 -0.00398 0.00031
O5 -0.00159 0.00348 -0.00014
O6 -0.00435 0.00016 -0.00054
O7 -0.00023 -0.00476 -0.00057
O8 -0.00103 0.00049 -0.00029
O9 0.00487 0.00063 -0.00071
O10 -0.00129 0.00257 -0.00017
O11 0.00352 0.00463 0.00236
O12 -0.00680 0.00508 0.00128
O13 -0.00358 0.00744 0.00006
O14 -0.07971 0.16319 0.03178
O15 -0.00116 -0.00647 0.00296
O16 -0.00634 0.01054 0.00314
O17 0.00023 0.00416 -0.00033
O18 0.00193 0.00790 -0.00053
Mn1 0.00078 0.00960 0.00348
Sn1 0.00633 -0.02731 -0.02029

O1 moved by 0.00750 -0.01299 0.00000
N1 0.04241 -0.73258 -0.04745
N2 0.00039 0.00854 -0.00067
N3 -0.00915 0.01131 0.00046
N4 -0.00676 0.00336 -0.00063
N5 0.00786 -0.00998 0.00045
N6 -0.00188 0.01454 -0.00119
O1 -0.05205 0.93207 0.06984
O2 -0.07013 -0.03307 0.00071
O3 0.00108 -0.00271 0.00004
O4 -0.00258 0.00292 -0.00059
O5 0.00343 -0.00285 0.00051
O6 0.00240 -0.00113 0.00025
O7 -0.00534 -0.00186 0.00054
O8 0.00040 -0.00546 -0.00043
O9 0.00355 -0.00204 0.00068
O10 0.00087 -0.00448 0.00053
O11 -0.00499 -0.00322 -0.00246
O12 0.00623 -0.00703 -0.00131
O13 0.00680 -0.00202 0.00059
O14 0.07682 -0.17156 -0.03269
O15 0.00317 0.00711 -0.00309
O16 0.00340 -0.00253 -0.00318
O17 -0.00011 -0.00201 0.00007
O18 0.00130 -0.01345 0.00115
Mn1 -0.00085 -0.00963 -0.00239
Sn1 -0.00630 0.02774 0.02027

O2 moved by 0.00000 0.00000 0.01500
N1 -0.01438 0.00794 0.12313
N2 -0.01069 0.00058 0.00068
N3 0.00137 -0.00512 0.00188
N4 -0.00141 0.00077 -0.00047
N5 0.00443 0.00340 0.00013
N6 0.00244 0.00132 -0.00133
O1 0.00146 0.00045 -0.04354
O2 0.05222 -0.01429 -0.08434
O3 -0.00334 0.00308 -0.00119
O4 -0.00057 -0.00029 -0.00140
O5 0.00045 0.00027 0.00012
O6 -0.00011 0.00064 -0.00073
O7 -0.00412 -0.00384 0.00099
O8 -0.00193 -0.00354 -0.00119
O9 0.00568 -0.00542 0.00644
O10 -0.00052 -0.00081 0.00027
O11 0.00152 0.00394 0.01635
O12 -0.00095 -0.00009 0.00001
O13 0.00040 0.00254 0.00045
O14 -0.02058 -0.00389 -0.02897
O15 0.00049 -0.00021 -0.00001
O16 -0.00043 0.00825 0.00350
O17 0.00141 0.00023 -0.00195
O18 0.00158 -0.00144 0.00033
Mn1 -0.01777 0.01004 0.01433
Sn1 0.00332 -0.00457 -0.00348

O2 moved by 0.00000 0.00000 -0.01500
N1 0.01256 -0.01482 -0.12392
N2 0.00456 -0.00011 0.00002
N3 0.00141 -0.00062 -0.00116
N4 -0.00318 -0.00101 -0.00033
N5 -0.00088 0.00184 0.00058
N6 -0.00029 0.00291 0.00051
O1 -0.00349 0.00017 0.04383
O2 -0.04100 0.01979 0.08312
O3 -0.00066 -0.00001 0.00046
O4 0.00230 -0.00090 0.00116
O5 0.00125 0.00032 0.00023
O6 -0.00177 -0.00153 0.00046
O7 -0.00144 -0.00284 -0.00103
O8 0.00120 -0.00146 0.00046
O9 0.00277 0.00388 -0.00638
O10 0.00015 -0.00103 0.00009
O11 -0.00267 -0.00284 -0.01649
O12 0.00031 -0.00177 -0.00003
O13 0.00253 0.00294 0.00014
O14 0.01359 0.00373 0.03009
O15 0.00142 0.00063 0.00002
O16 -0.00254 0.00005 -0.00349
O17 -0.00129 0.00185 0.00168
O18 0.00170 -0.00387 0.00026
Mn1 0.01691 -0.00975 -0.01310
Sn1 -0.00347 0.00438 0.00284

O2 moved by 0.01500 0.00000 0.00000
N1 0.43920 0.16394 -0.02138
N2 0.01243 -0.01037 -0.00006
N3 0.00715 0.00767 0.00002
N4 -0.01243 -0.00765 -0.00079
N5 -0.01498 -0.00321 0.00085
N6 -0.01213 0.00279 0.00010
O1 0.00644 0.08826 0.00334
O2 -0.63502 -0.25338 0.04658
O3 0.00731 -0.00478 0.00131
O4 0.00843 -0.00221 -0.00138
O5 0.00610 0.00187 0.00041
O6 -0.00612 -0.00535 -0.00032
O7 0.00674 -0.00002 -0.00175
O8 0.00902 0.00386 0.00164
O9 -0.00360 0.00962 -0.00637
O10 0.00354 -0.00049 0.00020
O11 -0.01005 -0.00058 -0.00399
O12 -0.00013 -0.00320 -0.00024
O13 0.01008 0.00463 0.00131
O14 0.16205 -0.00788 -0.02271
O15 0.00421 0.00198 -0.00275
O16 -0.00417 -0.00632 -0.00256
O17 -0.00261 0.00531 0.00018
O18 0.00281 -0.00848 0.00069
Mn1 0.00876 -0.00598 -0.01052
Sn1 0.00698 0.02991 0.01820

O2 moved by -0.01500 0.00000 0.00000
N1 -0.39354 -0.13758 0.01874
N2 -0.01908 0.01058 0.00073
N3 -0.00425 -0.01317 0.00070
N4 0.00767 0.00740 -0.00001
N5 0.01835 0.00830 -0.00014
N6 0.01416 0.00127 -0.00089
O1 -0.00882 -0.08665 -0.00303
O2 0.59147 0.22291 -0.04676
O3 -0.01135 0.00796 -0.00206
O4 -0.00662 0.00103 0.00110
O5 -0.00434 -0.00133 -0.00005
O6 0.00416 0.00436 0.00004
O7 -0.01214 -0.00661 0.00169
O8 -0.00966 -0.00886 -0.00237
O9 0.01213 -0.01112 0.00643
O10 -0.00389 -0.00131 0.00015
O11 0.00867 0.00224 0.00400
O12 -0.00051 0.00129 0.00022
O13 -0.00705 0.00084 -0.00070
O14 -0.16007 0.00813 0.02260
O15 -0.00224 -0.00152 0.00268
O16 0.00113 0.01429 0.00253
O17 0.00280 -0.00313 -0.00047
O18 0.00047 0.00330 -0.00010
Mn1 -0.01099 0.00695 0.01349
Sn1 -0.00648 -0.02961 -0.01850

O2 moved by -0.00750 0.01299 0.00000
N1 -0.07756 0.16774 0.01154
N2 -0.01308 -0.00227 0.00034
N3 0.00488 -0.00917 0.00071
N4 0.00110 -0.00185 -0.00031
N5 0.00545 0.00700 0.00026
N6 0.00552 -0.00495 0.00056
O1 0.09525 0.04860 -0.00022
O2 0.10311 -0.19765 -0.03899
O3 -0.00911 0.00825 -0.00193
O4 -0.00086 -0.00079 0.00040
O5 -0.00128 0.00137 0.00001
O6 -0.00107 0.00128 -0.00025
O7 -0.00499 -0.00437 0.00048
O8 -0.00264 -0.00219 -0.00103
O9 0.00722 -0.00302 0.00112
O10 -0.00141 0.00062 -0.00013
O11 0.00221 0.00534 0.00311
O12 -0.00301 0.00166 0.00051
O13 -0.00104 0.00320 0.00014
O14 -0.09506 -0.03547 0.01201
O15 -0.00039 -0.00207 0.00123
O16 -0.00123 0.01004 0.00215
O17 0.00144 0.00172 -0.00027
O18 0.00144 0.00944 -0.00051
Mn1 -0.02150 0.01404 0.01908
Sn1 0.00661 -0.01654 -0.01000

O2 moved by 0.00750 -0.01299 0.00000
N1 0.07748 -0.17418 -0.01224
N2 0.00661 0.00275 0.00038
N3 -0.00210 0.00353 -0.00001
N4 -0.00561 0.00171 -0.00048
N5 -0.00191 -0.00174 0.00044
N6 -0.00329 0.00912 -0.00140
O1 -0.09488 -0.04693 0.00062
O2 -0.09802 0.20083 0.03715
O3 0.00504 -0.00515 0.00120
O4 0.00261 -0.00040 -0.00064
O5 0.00297 -0.00082 0.00033
O6 -0.00083 -0.00219 -0.00001
O7 -0.00056 -0.00230 -0.00052
O8 0.00189 -0.00283 0.00030
O9 0.00135 0.00149 -0.00109
O10 0.00103 -0.00245 0.00050
O11 -0.00342 -0.00388 -0.00313
O12 0.00239 -0.00356 -0.00053
O13 0.00394 0.00227 0.00044
O14 0.09043 0.03652 -0.01143
O15 0.00230 0.00248 -0.00123
O16 -0.00173 -0.00188 -0.00217
O17 -0.00128 0.00038 -0.00001
O18 0.00183 -0.01494 0.00109
Mn1 0.02042 -0.01424 -0.01699
Sn1 -0.00667 0.01635 0.00943

O4 moved by 0.00000 0.00000 0.01500
N1 0.00503 -0.00474 0.00052
N2 -0.00265 0.00017 -0.00023
N3 0.00204 -0.00234 0.00042
N4 -0.00190 -0.00002 -0.00072
N5 -0.03502 0.00895 0.13146
N6 0.00040 0.00247 -0.00019
O1 -0.00043 0.00128 0.00228
O2 0.00102 0.00082 -0.00164
O3 -0.00164 0.00147 -0.00095
O4 0.05480 -0.01236 -0.06794
O5 0.00066 0.00033 0.00054
O6 -0.00122 -0.00063 -0.00016
O7 -0.02087 0.00121 -0.03801
O8 -0.00047 -0.00275 -0.00218
O9 0.00406 -0.00068 0.00022
O10 0.00013 -0.00058 0.00061
O11 -0.00068 0.00074 -0.00002
O12 -0.00045 -0.00101 0.00014
O13 0.00133 0.00275 -0.00030
O14 -0.00706 -0.00387 0.01421
O15 0.00444 0.00370 -0.03813
O16 -0.00163 0.00379 0.00009
O17 0.00000 0.00121 -0.00017
O18 0.00170 -0.00268 0.00031
Mn1 0.00056 -0.00048 -0.00089
Sn1 -0.00215 0.00321 0.00070

O4 moved by 0.00000 0.00000 -0.01500
N1 -0.00224 0.00079 -0.00129
N2 -0.00350 0.00010 0.00095
N3 0.00084 -0.00328 0.00028
N4 -0.00274 -0.00035 -0.00008
N5 0.03090 0.00056 -0.12970
N6 0.00153 0.00170 -0.00062
O1 -0.00105 -0.00012 -0.00194
O2 0.00349 0.00105 0.00092
O3 -0.00223 0.00154 0.00024
O4 -0.04379 0.00629 0.06580
O5 0.00106 0.00030 -0.00019
O6 -0.00074 -0.00031 -0.00011
O7 0.01448 -0.00769 0.03849
O8 -0.00020 -0.00215 0.00146
O9 0.00435 -0.00070 -0.00026
O10 -0.00038 -0.00119 -0.00024
O11 -0.00066 0.00073 0.00000
O12 -0.00018 -0.00087 -0.00016
O13 0.00167 0.00275 0.00088
O14 0.00057 0.00341 -0.01327
O15 -0.00305 -0.00260 0.03800
O16 -0.00139 0.00429 -0.00014
O17 0.00010 0.00099 -0.00011
O18 0.00161 -0.00261 0.00027
Mn1 -0.00042 0.00048 0.00187
Sn1 0.00194 -0.00314 -0.00102

O4 moved by 0.01500 0.00000 0.00000
N1 -0.01307 -0.00712 -0.00013
N2 -0.01502 0.00348 -0.00080
N3 -0.00423 -0.00218 0.00061
N4 -0.00667 0.00767 -0.00118
N5 0.70197 -0.28174 -0.03447
N6 0.01103 -0.00293 -0.00064
O1 0.00154 0.00584 0.00083
O2 0.00989 0.00331 -0.00181
O3 -0.00738 0.00632 -0.00174
O4 -0.88996 0.38297 0.05197
O5 0.00348 -0.00170 0.00030
O6 0.00247 -0.00092 -0.00001
O7 0.18901 -0.02365 -0.02420
O8 -0.00044 -0.00826 -0.00176
O9 0.01024 -0.00453 0.00126
O10 -0.00289 -0.00070 -0.00058
O11 0.00686 0.00346 0.00086
O12 0.00200 -0.00287 -0.00024
O13 0.00072 0.00130 0.00121
O14 0.00100 0.00496 -0.00312
O15 -0.00468 -0.08002 0.00561
O16 0.00292 0.00448 0.00060
O17 0.00357 0.00153 0.00013
O18 0.00039 -0.00049 0.00028
Mn1 -0.01786 0.00402 0.01247
Sn1 0.01507 -0.01230 -0.00543

O4 moved by -0.01500 0.00000 0.00000
N1 0.01546 0.00313 -0.00063
N2 0.00861 -0.00311 0.00149
N3 0.00700 -0.00334 0.00010
N4 0.00197 -0.00783 0.00036
N5 -0.62928 0.24433 0.03080
N6 -0.00866 0.00706 -0.00018
O1 -0.00295 -0.00460 -0.00047
O2 -0.00517 -0.00138 0.00106
O3 0.00328 -0.00316 0.00097
O4 0.81514 -0.33874 -0.04686
O5 -0.00170 0.00227 0.00005
O6 -0.00442 0.00000 -0.00025
O7 -0.18571 0.01532 0.02292
O8 -0.00024 0.00319 0.00099
O9 -0.00168 0.00303 -0.00126
O10 0.00242 -0.00115 0.00092
O11 -0.00825 -0.00208 -0.00089
O12 -0.00259 0.00092 0.00021
O13 0.00222 0.00417 -0.00061
O14 -0.00716 -0.00506 0.00374
O15 0.00567 0.07945 -0.00559
O16 -0.00584 0.00360 -0.00062
O17 -0.00341 0.00055 -0.00039
O18 0.00287 -0.00482 0.00031
Mn1 0.01746 -0.00392 -0.01109
Sn1 -0.01505 0.01213 0.00493

O4 moved by -0.00750 0.01299 0.00000
N1 0.00996 0.00646 -0.00105
N2 0.00375 -0.00624 0.00119
N3 0.00450 -0.00938 -0.00021
N4 0.00510 -0.00538 0.00028
N5 -0.53775 0.41169 0.02628
N6 -0.00932 0.00143 -0.00002
O1 -0.00221 -0.00567 -0.00027
O2 -0.00282 -0.00122 0.00062
O3 0.00327 -0.00137 0.00046
O4 0.70184 -0.50652 -0.03096
O5 -0.00186 0.00158 0.00016
O6 -0.00239 0.00282 -0.00020
O7 -0.08049 -0.03764 0.00800
O8 -0.00157 0.00090 -0.00033
O9 0.00029 0.00276 -0.00061
O10 0.00393 0.00059 0.00093
O11 0.00009 0.00243 -0.00031
O12 -0.00227 0.00287 0.00030
O13 -0.00015 0.00370 -0.00164
O14 -0.00301 -0.00456 -0.00193
O15 -0.07220 0.13105 -0.00846
O16 -0.00440 0.00778 0.00007
O17 -0.00193 0.00394 -0.00038
O18 0.00340 -0.00156 -0.00020
Mn1 0.01020 -0.00040 -0.00541
Sn1 -0.02398 -0.00012 0.01368

O4 moved by 0.00750 -0.01299 0.00000
N1 -0.00759 -0.01027 0.00027
N2 -0.01013 0.00664 -0.00050
N3 -0.00179 0.00394 0.00092
N4 -0.00997 0.00511 -0.00110
N5 0.61162 -0.43908 -0.02934
N6 0.01148 0.00279 -0.00080
O1 0.00079 0.00688 0.00063
O2 0.00752 0.00313 -0.00135
O3 -0.00726 0.00442 -0.00119
O4 -0.77557 0.54348 0.03467
O5 0.00366 -0.00099 0.00019
O6 0.00047 -0.00384 -0.00006
O7 0.07529 0.03211 -0.00813
O8 0.00095 -0.00587 -0.00038
O9 0.00822 -0.00421 0.00058
O10 -0.00433 -0.00243 -0.00059
O11 -0.00134 -0.00094 0.00029
O12 0.00170 -0.00487 -0.00033
O13 0.00322 0.00178 0.00231
O14 -0.00317 0.00455 0.00244
O15 0.07856 -0.13741 0.00859
O16 0.00138 0.00023 -0.00014
O17 0.00210 -0.00170 0.00011
O18 -0.00013 -0.00376 0.00079
Mn1 -0.01029 0.00038 0.00651
Sn1 0.02461 -0.00012 -0.01437

O7 moved by 0.00000 0.00000 0.01500
N1 0.00392 -0.00032 -0.00029
N2 -0.00022 0.00046 -0.00014
N3 0.00139 -0.00024 0.00022
N4 -0.00318 -0.00408 0.00189
N5 -0.03565 -0.00390 0.12895
N6 0.00120 0.00602 0.00093
O1 -0.00121 -0.00032 0.00005
O2 0.00063 0.00055 0.00064
O3 -0.00159 -0.00116 0.00311
O4 -0.02220 -0.00480 -0.03866
O5 0.00021 0.00142 -0.00030
O6 -0.00156 -0.00158 0.00011
O7 0.08653 0.01711 -0.08872
O8 0.00076 0.00409 0.00598
O9 0.00192 0.00107 -0.00137
O10 0.00034 -0.00469 0.00923
O11 -0.00291 -0.00013 0.00000
O12 -0.00011 -0.00237 0.00020
O13 0.00333 0.00397 -0.00034
O14 -0.00397 0.00025 -0.00159
O15 -0.01148 -0.02092 -0.02661
O16 -0.00280 0.00172 -0.00138
O17 -0.00063 0.00139 -0.00002
O18 0.00130 -0.00618 -0.00107
Mn1 -0.01709 0.00833 0.01613
Sn1 0.00306 0.00428 -0.00693

O7 moved by 0.00000 0.00000 -0.01500
N1 -0.00150 -0.00362 -0.00052
N2 -0.00616 -0.00020 0.00085
N3 0.00143 -0.00538 0.00048
N4 -0.00143 0.00408 -0.00273
N5 0.04353 0.01133 -0.12911
N6 0.00072 -0.00202 -0.00177
O1 -0.00018 0.00156 0.00032
O2 0.00407 0.00138 -0.00138
O3 -0.00235 0.00427 -0.00387
O4 0.02489 0.00376 0.03784
O5 0.00159 -0.00090 0.00066
O6 -0.00037 0.00064 -0.00038
O7 -0.09891 -0.02647 0.09127
O8 -0.00145 -0.00942 -0.00684
O9 0.00661 -0.00251 0.00136
O10 -0.00064 0.00318 -0.00909
O11 0.00170 0.00165 -0.00002
O12 -0.00049 0.00052 -0.00023
O13 -0.00048 0.00147 0.00089
O14 -0.00218 -0.00042 0.00213
O15 0.01400 0.02208 0.02604
O16 -0.00014 0.00638 0.00135
O17 0.00079 0.00081 -0.00025
O18 0.00202 0.00103 0.00164
Mn1 0.01812 -0.00866 -0.01535
Sn1 -0.00322 -0.00458 0.00672

O7 moved by 0.01500 0.00000 0.00000
N1 -0.01625 -0.00832 -0.00057
N2 -0.01914 -0.00305 -0.00070
N3 -0.00489 -0.01048 0.00023
N4 0.00375 0.01483 -0.00096
N5 0.45995 0.12251 -0.04832
N6 0.00890 -0.01354 -0.00010
O1 0.00178 0.00494 0.00051
O2 0.01168 0.00382 -0.00169
O3 -0.00698 0.01053 -0.00447
O4 0.18407 0.01668 -0.01729
O5 0.00169 -0.00321 0.00040
O6 0.00400 0.00384 -0.00006
O7 -0.67462 -0.20905 0.08981
O8 -0.00374 -0.01533 -0.00509
O9 0.01534 -0.00675 0.00268
O10 0.00054 0.00224 -0.00034
O11 0.00972 0.00508 0.00084
O12 0.00328 0.00417 0.00000
O13 -0.00569 0.00024 -0.00204
O14 0.00435 0.00006 -0.00302
O15 0.01751 0.09351 -0.01184
O16 0.00608 0.01204 0.00270
O17 0.00445 0.00060 0.00014
O18 0.00219 0.00598 -0.00063
Mn1 0.00749 -0.00540 -0.01513
Sn1 -0.01545 -0.02590 0.01499

O7 moved by -0.01500 0.00000 0.00000
N1 0.01900 0.00458 -0.00024
N2 0.01299 0.00345 0.00142
N3 0.00786 0.00492 0.00047
N4 -0.00845 -0.01528 0.00015
N5 -0.51365 -0.14591 0.05573
N6 -0.00641 0.01795 -0.00071
O1 -0.00320 -0.00383 -0.00015
O2 -0.00720 -0.00196 0.00099
O3 0.00295 -0.00741 0.00368
O4 -0.19063 -0.01969 0.01808
O5 0.00003 0.00386 -0.00005
O6 -0.00599 -0.00482 -0.00022
O7 0.73165 0.23453 -0.09600
O8 0.00310 0.01054 0.00442
O9 -0.00680 0.00524 -0.00269
O10 -0.00107 -0.00427 0.00079
O11 -0.01109 -0.00364 -0.00086
O12 -0.00393 -0.00597 0.00001
O13 0.00871 0.00529 0.00266
O14 -0.01062 -0.00031 0.00366
O15 -0.01484 -0.09415 0.01201
O16 -0.00907 -0.00398 -0.00275
O17 -0.00435 0.00146 -0.00041
O18 0.00104 -0.01142 0.00124
Mn1 -0.00549 0.00470 0.01430
Sn1 0.01543 0.02609 -0.01550

O7 moved by -0.00750 0.01299 0.00000
N1 0.00424 0.00210 -0.00093
N2 0.00150 -0.00529 0.00129
N3 0.00546 -0.00578 0.00001
N4 -0.00010 -0.00485 0.00034
N5 -0.09649 0.14557 0.00855
N6 -0.00766 -0.00115 -0.00091
O1 -0.00084 -0.00238 0.00013
O2 0.00047 0.00013 -0.00013
O3 0.00039 -0.00010 0.00066
O4 -0.11053 -0.05496 0.01265
O5 -0.00061 0.00135 0.00008
O6 -0.00199 -0.00019 -0.00006
O7 0.15626 -0.16376 -0.02704
O8 0.00014 0.00301 0.00290
O9 -0.00162 0.00458 -0.00134
O10 0.00311 0.00283 -0.00300
O11 -0.00028 0.00215 -0.00016
O12 -0.00177 0.00277 0.00050
O13 0.00162 0.00422 -0.00080
O14 -0.00240 -0.00261 -0.00015
O15 0.08025 0.05110 -0.01812
O16 -0.00309 0.00543 -0.00040
O17 -0.00143 0.00531 -0.00025
O18 0.00287 -0.00065 0.00010
Mn1 -0.01937 0.00994 0.01998
Sn1 -0.00816 0.00120 0.00612

O7 moved by 0.00750 -0.01299 0.00000
N1 -0.00176 -0.00606 0.00013
N2 -0.00783 0.00562 -0.00060
N3 -0.00271 0.00003 0.00067
N4 -0.00452 0.00467 -0.00115
N5 0.10332 -0.13877 -0.00823
N6 0.00989 0.00519 0.00007
O1 -0.00055 0.00362 0.00024
O2 0.00420 0.00180 -0.00060
O3 -0.00441 0.00325 -0.00144
O4 0.11049 0.05244 -0.01274
O5 0.00237 -0.00077 0.00027
O6 0.00008 -0.00072 -0.00020
O7 -0.16283 0.15683 0.02795
O8 -0.00083 -0.00809 -0.00370
O9 0.01021 -0.00609 0.00132
O10 -0.00348 -0.00461 0.00331
O11 -0.00101 -0.00067 0.00014
O12 0.00116 -0.00463 -0.00053
O13 0.00131 0.00125 0.00138
O14 -0.00380 0.00246 0.00075
O15 -0.07943 -0.05085 0.01822
O16 0.00024 0.00271 0.00037
O17 0.00156 -0.00309 -0.00001
O18 0.00041 -0.00457 0.00047
Mn1 0.02002 -0.00956 -0.01969
Sn1 0.00789 -0.00145 -0.00638

O11 moved by 0.00000 0.00000 0.01500
N1 0.00877 -0.00445 0.00112
N2 -0.00192 -0.02271 0.11096
N3 -0.00126 -0.00308 -0.00101
N4 -0.00509 -0.00001 -0.00067
N5 0.00060 0.00206 0.00009
N6 0.00041 0.01040 0.00387
O1 -0.00241 0.00245 -0.00194
O2 -0.00173 0.00244 0.01613
O3 -0.00047 -0.00079 -0.00037
O4 0.00182 -0.00041 -0.00014
O5 0.00221 -0.00026 -0.00068
O6 -0.00065 -0.00040 0.00002
O7 -0.00186 -0.00299 -0.00002
O8 0.00020 -0.00253 -0.00034
O9 0.03472 0.00288 -0.02600
O10 -0.00166 -0.00362 -0.00074
O11 -0.08885 0.03981 -0.12132
O12 0.00132 -0.00077 -0.00055
O13 0.00303 0.00258 0.00139
O14 -0.00297 0.00458 0.00733
O15 0.00061 0.00017 -0.00055
O16 -0.00098 0.00375 0.00019
O17 0.00328 0.00958 -0.03815
O18 0.00236 -0.01521 0.00701
Mn1 -0.00134 0.00416 -0.00298
Sn1 0.05185 -0.02769 0.04737

O11 moved by 0.00000 0.00000 -0.01500
N1 -0.00632 0.00036 -0.00193
N2 -0.00293 0.02429 -0.11113
N3 0.00406 -0.00253 0.00171
N4 0.00023 -0.00025 -0.00015
N5 0.00267 0.00309 0.00065
N6 0.00174 -0.00594 -0.00462
O1 0.00102 -0.00113 0.00232
O2 0.00626 -0.00015 -0.01671
O3 -0.00344 0.00376 -0.00035
O4 0.00007 -0.00074 -0.00013
O5 -0.00037 0.00084 0.00106
O6 -0.00128 -0.00055 -0.00029
O7 -0.00356 -0.00363 -0.00004
O8 -0.00084 -0.00246 -0.00038
O9 -0.02547 -0.00433 0.02665
O10 0.00122 0.00170 0.00110
O11 0.08197 -0.03955 0.12038
O12 -0.00192 -0.00121 0.00050
O13 0.00001 0.00294 -0.00081
O14 -0.00322 -0.00457 -0.00659
O15 0.00153 0.00031 0.00050
O16 -0.00201 0.00433 -0.00024
O17 -0.00258 -0.00673 0.03798
O18 0.00089 0.00937 -0.00627
Mn1 0.00137 -0.00404 0.00396
Sn1 -0.04912 0.02677 -0.04717

O11 moved by 0.01500 0.00000 0.00000
N1 0.02639 -0.01094 -0.00109
N2 0.16545 0.01493 0.01598
N3 -0.01843 -0.00320 0.00028
N4 -0.02171 -0.00107 -0.00118
N5 -0.00867 -0.01352 0.00145
N6 0.00613 0.01547 0.00144
O1 -0.00511 0.00300 -0.00013
O2 -0.00714 -0.00133 0.00170
O3 -0.00150 -0.00179 0.00023
O4 0.00849 0.00468 -0.00015
O5 0.00939 -0.00230 0.00201
O6 0.00339 0.00022 -0.00013
O7 0.00769 0.00313 -0.00233
O8 0.00328 -0.00223 0.00067
O9 0.17392 -0.00405 0.02454
O10 -0.00527 -0.00601 0.00041
O11 -0.43016 -0.08315 -0.08642
O12 0.01819 -0.00901 0.00023
O13 0.01184 0.00472 0.00189
O14 -0.00975 0.01255 0.01083
O15 0.01420 0.01130 -0.00069
O16 0.00245 -0.00132 -0.00138
O17 0.00744 0.08759 -0.00478
O18 0.00002 -0.01813 0.00328
Mn1 -0.00149 0.01865 -0.00993
Sn1 0.05093 -0.01824 0.04328

O11 moved by -0.01500 0.00000 0.00000
N1 -0.02307 0.00716 0.00028
N2 -0.19863 -0.03065 -0.01713
N3 0.02112 -0.00223 0.00041
N4 0.01697 0.00088 0.00035
N5 0.01206 0.01855 -0.00074
N6 -0.00406 -0.01133 -0.00225
O1 0.00360 -0.00179 0.00048
O2 0.01158 0.00298 -0.00249
O3 -0.00247 0.00487 -0.00096
O4 -0.00662 -0.00569 -0.00013
O5 -0.00761 0.00289 -0.00167
O6 -0.00530 -0.00120 -0.00014
O7 -0.01312 -0.00973 0.00228
O8 -0.00393 -0.00278 -0.00141
O9 -0.17308 0.00204 -0.02547
O10 0.00490 0.00419 -0.00007
O11 0.45658 0.10395 0.08456
O12 -0.01851 0.00667 -0.00035
O13 -0.00894 0.00079 -0.00135
O14 0.00329 -0.01233 -0.00984
O15 -0.01179 -0.01056 0.00054
O16 -0.00542 0.00918 0.00132
O17 -0.00629 -0.08577 0.00442
O18 0.00316 0.01284 -0.00257
Mn1 0.00130 -0.01877 0.01107
Sn1 -0.04574 0.01580 -0.03913

O11 moved by -0.00750 0.01299 0.00000
N1 -0.00902 -0.00748 0.00018
N2 -0.06343 0.15457 -0.01745
N3 0.01367 -0.00771 -0.00032
N4 0.00222 0.00231 -0.00029
N5 0.00342 0.00056 0.00037
N6 0.00337 -0.00665 -0.00202
O1 0.00084 0.00302 0.00009
O2 0.00572 0.00592 0.00154
O3 -0.00386 0.00414 -0.00082
O4 -0.00044 -0.00008 -0.00012
O5 -0.00107 0.00059 -0.00035
O6 -0.00331 0.00031 0.00000
O7 -0.00414 -0.00294 0.00036
O8 -0.00122 -0.00410 -0.00077
O9 -0.09247 -0.03797 -0.01280
O10 0.00012 0.00135 0.00037
O11 0.13973 -0.20589 0.07561
O12 -0.01609 0.00470 -0.00048
O13 -0.00188 0.00214 -0.00067
O14 -0.00094 -0.00057 0.00170
O15 0.00408 0.00128 -0.00103
O16 -0.00395 0.01257 0.00113
O17 0.07983 0.04147 0.00353
O18 0.00100 0.00671 -0.00309
Mn1 0.00343 -0.00904 0.00477
Sn1 -0.05563 0.04073 -0.04941

O11 moved by 0.00750 -0.01299 0.00000
N1 0.01197 0.00340 -0.00097
N2 0.05741 -0.15309 0.01829
N3 -0.01102 0.00217 0.00100
N4 -0.00712 -0.00259 -0.00054
N5 -0.00022 0.00445 0.00037
N6 -0.00120 0.01103 0.00123
O1 -0.00230 -0.00173 0.00027
O2 -0.00120 -0.00404 -0.00223
O3 -0.00010 -0.00113 0.00010
O4 0.00231 -0.00104 -0.00014
O5 0.00291 -0.00001 0.00072
O6 0.00141 -0.00127 -0.00026
O7 -0.00129 -0.00368 -0.00041
O8 0.00060 -0.00088 0.00005
O9 0.09958 0.03554 0.01269
O10 -0.00055 -0.00325 -0.00001
O11 -0.14171 0.20729 -0.07855
O12 0.01586 -0.00686 0.00045
O13 0.00494 0.00337 0.00125
O14 -0.00541 0.00065 -0.00084
O15 -0.00187 -0.00079 0.00098
O16 0.00098 -0.00454 -0.00120
O17 -0.08120 -0.03956 -0.00396
O18 0.00221 -0.01231 0.00384
Mn1 -0.00347 0.00919 -0.00379
Sn1 0.05846 -0.04037 0.05165

O13 moved by 0.00000 0.00000 0.01500
N1 -0.00207 -0.00233 -0.00166
N2 -0.00582 0.00007 0.00010
N3 0.00444 -0.00745 0.00297
N4 0.00014 -0.01615 0.11132
N5 0.00175 0.01096 0.00477
N6 0.00041 0.00074 -0.00070
O1 0.00014 0.00078 0.00045
O2 0.00329 0.00135 -0.00021
O3 -0.00161 0.00218 -0.00031
O4 0.00180 -0.00232 -0.00071
O5 0.03266 0.00406 -0.03057
O6 -0.00315 0.00453 0.01344
O7 -0.00503 -0.00590 -0.00065
O8 0.01110 0.01654 -0.03010
O9 0.00530 -0.00113 -0.00140
O10 0.00020 -0.00019 0.00029
O11 0.00093 0.00054 0.00109
O12 0.00020 0.00265 0.00656
O13 -0.09346 0.02675 -0.12399
O14 -0.00104 -0.00009 -0.00034
O15 0.00224 -0.01220 0.00686
O16 -0.00197 0.00806 -0.00189
O17 0.00056 0.00137 -0.00012
O18 0.00123 -0.00218 -0.00034
Mn1 -0.00183 -0.00341 -0.00346
Sn1 0.04956 -0.02728 0.04859

O13 moved by 0.00000 0.00000 -0.01500
N1 0.00474 -0.00155 0.00086
N2 -0.00024 0.00023 0.00061
N3 -0.00141 0.00209 -0.00231
N4 -0.00652 0.01458 -0.11138
N5 0.00160 -0.00601 -0.00412
N6 0.00177 0.00355 -0.00013
O1 -0.00156 0.00041 -0.00008
O2 0.00128 0.00054 -0.00052
O3 -0.00240 0.00080 -0.00038
O4 -0.00002 0.00119 0.00047
O5 -0.03178 -0.00353 0.03027
O6 0.00122 -0.00592 -0.01404
O7 -0.00034 -0.00068 0.00058
O8 -0.01233 -0.02223 0.02895
O9 0.00306 -0.00026 0.00132
O10 -0.00059 -0.00167 0.00007
O11 -0.00231 0.00088 -0.00110
O12 -0.00088 -0.00474 -0.00672
O13 0.10249 -0.02017 0.12633
O14 -0.00525 0.00000 0.00097
O15 -0.00030 0.01314 -0.00706
O16 -0.00107 -0.00018 0.00183
O17 -0.00046 0.00082 -0.00016
O18 0.00183 -0.00324 0.00097
Mn1 0.00191 0.00361 0.00470
Sn1 -0.05247 0.02830 -0.04991

O13 moved by 0.01500 0.00000 0.00000
N1 -0.01979 -0.00373 0.00038
N2 -0.02401 -0.00013 -0.00018
N3 0.02377 -0.01498 -0.00018
N4 0.22689 0.04539 0.02483
N5 0.00786 0.01687 0.00210
N6 -0.00647 -0.01342 0.00052
O1 0.00511 -0.00194 -0.00049
O2 0.01085 0.00303 -0.00143
O3 0.00396 0.01005 -0.00137
O4 0.00017 -0.00300 -0.00030
O5 0.18889 0.00897 0.01916
O6 -0.00482 -0.00069 -0.00131
O7 -0.00993 -0.00731 0.00188
O8 0.01445 0.08995 0.00490
O9 0.01436 -0.00387 0.00328
O10 0.00653 0.00604 -0.00073
O11 0.00978 0.00278 0.00153
O12 -0.00647 0.01162 0.01007
O13 -0.50100 -0.10845 -0.09755
O14 0.01595 -0.00843 0.00005
O15 -0.00063 -0.01507 0.00385
O16 -0.00399 0.00965 0.00071
O17 0.00315 0.00145 -0.00013
O18 0.01439 0.00933 -0.00072
Mn1 -0.01044 -0.01798 -0.00911
Sn1 0.04143 -0.01617 0.04024

O13 moved by -0.01500 0.00000 0.00000
N1 0.02254 -0.00030 -0.00117
N2 0.01774 0.00036 0.00090
N3 -0.02166 0.00922 0.00088
N4 -0.19931 -0.02899 -0.02248
N5 -0.00445 -0.01156 -0.00138
N6 0.00851 0.01780 -0.00132
O1 -0.00655 0.00331 0.00086
O2 -0.00628 -0.00111 0.00071
O3 -0.00793 -0.00724 0.00068
O4 0.00167 0.00176 0.00004
O5 -0.17925 -0.00732 -0.01788
O6 0.00314 0.00000 0.00118
O7 0.00446 0.00064 -0.00192
O8 -0.01593 -0.09436 -0.00558
O9 -0.00590 0.00249 -0.00331
O10 -0.00691 -0.00791 0.00108
O11 -0.01099 -0.00133 -0.00149
O12 0.00605 -0.01394 -0.01049
O13 0.47037 0.09358 0.09860
O14 -0.02250 0.00870 0.00066
O15 0.00267 0.01543 -0.00395
O16 0.00110 -0.00156 -0.00076
O17 -0.00303 0.00078 -0.00015
O18 -0.01159 -0.01500 0.00147
Mn1 0.01044 0.01795 0.01023
Sn1 -0.04643 0.01855 -0.04541

O13 moved by -0.00750 0.01299 0.00000
N1 0.01343 -0.00625 -0.00143
N2 0.00212 0.00248 0.00057
N3 -0.00952 -0.00858 0.00161
N4 -0.06235 0.14578 -0.01510
N5 0.00254 -0.00599 -0.00137
N6 0.00330 0.00045 -0.00036
O1 -0.00410 0.00640 0.00072
O2 -0.00037 0.00133 0.00000
O3 -0.00295 0.00226 -0.00042
O4 0.00004 0.00085 -0.00004
O5 -0.10413 -0.04166 -0.01107
O6 0.00298 0.00463 0.00490
O7 -0.00129 -0.00109 0.00010
O8 0.07783 0.03770 0.01159
O9 0.00238 -0.00108 -0.00039
O10 -0.00095 -0.00087 0.00025
O11 -0.00419 0.00006 -0.00092
O12 0.00192 -0.00166 0.00058
O13 0.15730 -0.19335 0.07104
O14 -0.01889 0.00608 0.00001
O15 0.00041 0.00936 -0.00412
O16 0.00037 0.00742 0.00013
O17 -0.00048 -0.00065 -0.00010
O18 0.00403 -0.00167 -0.00068
Mn1 -0.00318 0.00042 -0.00190
Sn1 -0.05626 0.03759 -0.05361

O13 moved by 0.00750 -0.01299 0.00000
N1 -0.01062 0.00230 0.00062
N2 -0.00815 -0.00215 0.00016
N3 0.01198 0.00318 -0.00097
N4 0.05710 -0.14722 0.01412
N5 0.00078 0.01103 0.00206
N6 -0.00107 0.00403 -0.00047
O1 0.00265 -0.00516 -0.00034
O2 0.00492 0.00058 -0.00072
O3 -0.00100 0.00069 -0.00030
O4 0.00178 -0.00202 -0.00021
O5 0.10743 0.04324 0.01157
O6 -0.00484 -0.00558 -0.00522
O7 -0.00410 -0.00550 -0.00016
O8 -0.07726 -0.04263 -0.01211
O9 0.00598 -0.00031 0.00033
O10 0.00057 -0.00102 0.00011
O11 0.00279 0.00138 0.00090
O12 -0.00243 -0.00054 -0.00089
O13 -0.15347 0.19903 -0.06758
O14 0.01222 -0.00596 0.00061
O15 0.00159 -0.00867 0.00393
O16 -0.00332 0.00054 -0.00018
O17 0.00057 0.00282 -0.00018
O18 -0.00109 -0.00378 0.00134
Mn1 0.00333 -0.00025 0.00312
Sn1 0.05364 -0.03805 0.05049

Mn1 moved by 0.01274 0.00000 0.00792
N1 0.03708 -0.00222 -0.00567
N2 0.01353 -0.02229 0.00568
N3 -0.00218 0.04532 0.00435
N4 0.00023 0.05281 0.00135
N5 0.03224 0.00987 -0.00365
N6 0.01053 -0.02982 0.00516
O1 -0.00587 0.00027 0.00144
O2 0.00446 -0.00746 -0.00803
O3 -0.00424 -0.00620 0.00689
O4 -0.00795 0.00075 -0.00044
O5 0.00914 -0.01364 0.00115
O6 -0.00875 -0.01519 -0.00145
O7 -0.00506 -0.01187 -0.00653
O8 0.02761 -0.00245 0.02070
O9 -0.00060 -0.01170 0.00968
O10 -0.00024 0.00579 -0.00109
O11 -0.00736 0.00288 -0.00301
O12 0.01094 -0.01615 -0.00430
O13 -0.01248 -0.01005 -0.00341
O14 -0.01541 0.00725 0.00152
O15 -0.00496 -0.00661 0.00176
O16 0.02520 0.00639 0.02283
O17 -0.00348 0.01146 -0.00072
O18 0.00191 0.01322 -0.00365
Mn1 -0.10875 0.00020 -0.05092
Sn1 0.01448 -0.00061 0.01038

Mn1 moved by -0.01274 0.00000 -0.00792
N1 -0.03455 -0.00189 0.00470
N2 -0.02005 0.02243 -0.00489
N3 0.00512 -0.05065 -0.00348
N4 -0.00506 -0.05339 -0.00227
N5 -0.02873 -0.00447 0.00448
N6 -0.00802 0.03423 -0.00605
O1 0.00450 0.00108 -0.00104
O2 0.00038 0.00930 0.00693
O3 0.00025 0.00971 -0.00776
O4 0.00961 -0.00195 0.00018
O5 -0.00741 0.01435 -0.00081
O6 0.00682 0.01424 0.00113
O7 -0.00054 0.00519 0.00674
O8 -0.03006 -0.00448 -0.02308
O9 0.00911 0.00961 -0.00939
O10 -0.00027 -0.00774 0.00147
O11 0.00609 -0.00134 0.00296
O12 -0.01149 0.01411 0.00425
O13 0.01548 0.01553 0.00406
O14 0.00930 -0.00745 -0.00093
O15 0.00686 0.00692 -0.00176
O16 -0.02683 0.00352 -0.02125
O17 0.00368 -0.00933 0.00044
O18 0.00130 -0.01850 0.00423
Mn1 0.10898 0.00029 0.05197
Sn1 -0.01450 0.00064 -0.01081

Sn1 moved by 0.01274 0.00000 0.00792
N1 -0.02913 -0.01954 -0.00518
N2 0.10369 0.01532 0.01466
N3 -0.03397 -0.02364 -0.00685
N4 0.09863 0.02251 0.01544
N5 -0.00309 0.04252 0.00260
N6 -0.00378 0.04026 0.00099
O1 0.00656 -0.00128 -0.00174
O2 0.01761 0.01037 0.00082
O3 0.00896 -0.00960 -0.00016
O4 0.01095 -0.01004 -0.00142
O5 -0.03264 0.00638 -0.00341
O6 0.01685 0.01026 0.00357
O7 -0.00772 -0.01024 -0.00096
O8 -0.02051 -0.02408 -0.00683
O9 -0.03530 0.01538 -0.00816
O10 -0.00249 -0.00762 -0.00080
O11 0.05796 -0.04809 0.06477
O12 0.01847 0.02573 0.02375
O13 0.06561 -0.04998 0.07290
O14 0.01191 0.02788 0.02486
O15 0.02809 -0.00255 -0.01661
O16 0.00623 0.00474 -0.00171
O17 -0.01738 -0.00931 -0.00111
O18 0.02560 -0.00617 -0.01573
Mn1 0.01450 0.00072 0.01115
Sn1 -0.30564 0.00002 -0.16484

Sn1 moved by -0.01274 0.00000 -0.00792
N1 0.03238 0.01549 0.00440
N2 -0.11112 -0.01416 -0.01471
N3 0.03615 0.01822 0.00751
N4 -0.10233 -0.02352 -0.01548
N5 0.00635 -0.03763 -0.00186
N6 0.00598 -0.03571 -0.00183
O1 -0.00808 0.00260 0.00211
O2 -0.01320 -0.00860 -0.00161
O3 -0.01286 0.01257 -0.00053
O4 -0.00917 0.00889 0.00114
O5 0.03463 -0.00571 0.00368
O6 -0.01859 -0.01110 -0.00374
O7 0.00241 0.00373 0.00091
O8 0.01957 0.01910 0.00598
O9 0.04362 -0.01694 0.00823
O10 0.00198 0.00562 0.00115
O11 -0.06774 0.05299 -0.07102
O12 -0.01866 -0.02737 -0.02333
O13 -0.05431 0.05217 -0.06588
O14 -0.01865 -0.02829 -0.02469
O15 -0.02666 0.00302 0.01638
O16 -0.00913 0.00319 0.00165
O17 0.01777 0.01132 0.00092
O18 -0.02175 0.00084 0.01645
Mn1 -0.01448 -0.00053 -0.01003
Sn1 0.30588 -0.00024 0.16424
```

### The modes' shifts

Each relaxed mode's eigenvector was applied to the two cells' dynamical matrices, which gives its frequency in each to first order and keeps the modes paired. The bulk modulus from the two cells is 0.6192/0.02400 = 25.8 GPa. For the highest mode the slope is (1648.72 − 1645.41)/0.6192 = 5.34 cm⁻¹ per GPa, and its Grüneisen parameter, the modulus times the slope over the frequency, is 25.8 × 5.34/1647.1 = 0.08. An error bar is half the difference between the slopes from squeezing and from stretching, so it holds both the noise and the curvature.

| cm⁻¹ | Symmetry | Squeezed | Stretched | Slope (cm⁻¹ per GPa) | Grüneisen parameter | Kinetic energy and motion |
| --- | --- | --- | --- | --- | --- | --- |
| 69.52 | E | 72.37 | 67.10 | 8.50 ± 0.58 | 3.16 | O 83%; shifts NO₃ groups |
| 76.35 | A | 78.83 | 74.32 | 7.27 ± 0.61 | 2.46 | O 66%, Mn 25% |
| 77.71 | E | 80.31 | 75.48 | 7.80 ± 0.49 | 2.59 | O 80%; shifts NO₃ groups |
| 88.78 | A | 90.16 | 87.70 | 3.98 ± 0.43 | 1.16 | O 49%, Sn 29% |
| 107.18 | A | 109.48 | 105.30 | 6.76 ± 0.57 | 1.63 | O 85%; turns NO₃ groups |
| 109.66 | E | 110.94 | 108.56 | 3.84 ± 0.24 | 0.90 | O 74% |
| 118.91 | E | 122.04 | 116.31 | 9.27 ± 0.72 | 2.01 | O 87%; turns NO₃ groups |
| 120.08 | A | 123.18 | 117.33 | 9.45 ± 0.41 | 2.03 | O 82% |
| 132.80 | A | 134.64 | 131.30 | 5.40 ± 0.46 | 1.05 | O 83% |
| 135.12 | E | 137.28 | 133.19 | 6.60 ± 0.25 | 1.26 | O 69%, Mn 21% |
| 153.55 | A | 156.48 | 150.89 | 9.04 ± 0.28 | 1.52 | O 80%; shifts NO₃ groups |
| 159.36 | E | 161.08 | 157.80 | 5.29 ± 0.19 | 0.86 | O 73%, Sn 16% |
| 165.27 | A | 168.69 | 162.13 | 10.59 ± 0.31 | 1.65 | O 77%, N 18%; shifts NO₃ groups |
| 173.19 | E | 176.64 | 170.05 | 10.63 ± 0.35 | 1.58 | O 71%, Mn 19% |
| 194.93 | E | 196.50 | 193.55 | 4.77 ± 0.24 | 0.63 | O 77% |
| 205.77 | A | 208.76 | 203.04 | 9.23 ± 0.29 | 1.16 | O 86%; turns NO₃ groups |
| 208.07 | E | 211.56 | 204.82 | 10.88 ± 0.23 | 1.35 | O 85%; turns NO₃ groups |
| 223.86 | A | 227.10 | 220.83 | 10.12 ± 0.20 | 1.17 | O 93%; turns NO₃ groups |
| 227.36 | E | 230.95 | 223.99 | 11.25 ± 0.17 | 1.28 | O 85% |
| 261.01 | A | 264.18 | 257.99 | 10.00 ± 0.07 | 0.99 | O 65%, Mn 24%; stretches Mn–O |
| 278.83 | E | 282.43 | 275.29 | 11.52 ± 0.09 | 1.07 | O 66%, Mn 23%; stretches Mn–O |
| 283.42 | A | 286.79 | 280.17 | 10.70 ± 0.02 | 0.97 | O 83%; shifts NO₃ groups, stretching Mn–O |
| 339.34 | E | 342.66 | 336.18 | 10.46 ± 0.10 | 0.80 | O 91%; turns NO₃ groups, stretching Sn–O |
| 364.51 | A | 367.74 | 361.42 | 10.21 ± 0.08 | 0.72 | O 91%; turns NO₃ groups, stretching Sn–O |
| 372.28 | A | 374.88 | 369.76 | 8.28 ± 0.01 | 0.57 | O 72%, Sn 22%; turns NO₃ groups, stretching Sn–O |
| 384.03 | E | 386.78 | 381.36 | 8.74 ± 0.01 | 0.59 | O 73%, Sn 20%; stretches Sn–O |
| 698.04 | A | 698.61 | 697.41 | 1.95 ± 0.13 | 0.07 | O 90%; bends NO₃ groups |
| 704.51 | E | 705.35 | 703.60 | 2.83 ± 0.13 | 0.10 | O 89%; bends NO₃ groups |
| 705.07 | A | 705.55 | 704.55 | 1.62 ± 0.10 | 0.06 | O 88%; bends NO₃ groups |
| 710.02 | E | 710.18 | 709.80 | 0.62 ± 0.10 | 0.02 | O 90%; bends NO₃ groups |
| 726.80 | E | 727.29 | 726.21 | 1.75 ± 0.21 | 0.06 | O 90%; bends NO₃ groups |
| 726.95 | A | 727.53 | 726.25 | 2.07 ± 0.22 | 0.07 | O 90%; bends NO₃ groups |
| 740.71 | A | 741.01 | 740.38 | 1.03 ± 0.07 | 0.04 | O 91%; bends NO₃ groups |
| 742.20 | E | 742.53 | 741.84 | 1.12 ± 0.08 | 0.04 | O 92%; bends NO₃ groups |
| 797.08 | A | 797.71 | 796.52 | 1.93 ± 0.10 | 0.06 | N 67%, O 33%; bends NO₃ groups |
| 797.62 | A | 797.96 | 797.33 | 1.02 ± 0.07 | 0.03 | N 68%, O 32%; bends NO₃ groups |
| 799.23 | E | 799.86 | 798.65 | 1.95 ± 0.07 | 0.06 | N 67%, O 33%; bends NO₃ groups |
| 800.07 | E | 800.54 | 799.65 | 1.44 ± 0.07 | 0.05 | N 66%, O 33%; bends NO₃ groups |
| 965.78 | E | 966.40 | 964.86 | 2.48 ± 0.52 | 0.07 | O 68%, N 32%; stretches N–O |
| 974.65 | A | 975.29 | 973.75 | 2.49 ± 0.46 | 0.07 | O 70%, N 30%; stretches N–O |
| 994.51 | E | 995.52 | 993.36 | 3.50 ± 0.30 | 0.09 | O 76%, N 24%; stretches N–O |
| 1031.91 | A | 1032.89 | 1030.75 | 3.45 ± 0.36 | 0.09 | O 86%; stretches N–O |
| 1241.95 | A | 1242.64 | 1240.92 | 2.78 ± 0.59 | 0.06 | N 52%, O 48%; stretches N–O out of phase |
| 1243.35 | E | 1244.65 | 1241.78 | 4.64 ± 0.51 | 0.10 | N 57%, O 43%; stretches N–O out of phase |
| 1262.22 | E | 1263.18 | 1260.88 | 3.72 ± 0.67 | 0.08 | O 52%, N 48%; stretches N–O out of phase |
| 1329.58 | A | 1330.57 | 1328.28 | 3.69 ± 0.57 | 0.07 | N 59%, O 41%; stretches N–O out of phase |
| 1591.56 | A | 1592.45 | 1590.54 | 3.08 ± 0.24 | 0.05 | N 65%, O 35%; stretches N–O out of phase |
| 1593.33 | E | 1594.41 | 1592.16 | 3.62 ± 0.20 | 0.06 | N 65%, O 35%; stretches N–O out of phase |
| 1608.10 | E | 1609.27 | 1606.80 | 4.00 ± 0.27 | 0.06 | N 66%, O 34%; stretches N–O out of phase |
| 1647.13 | A | 1648.72 | 1645.41 | 5.34 ± 0.28 | 0.08 | N 67%, O 33%; stretches N–O out of phase |

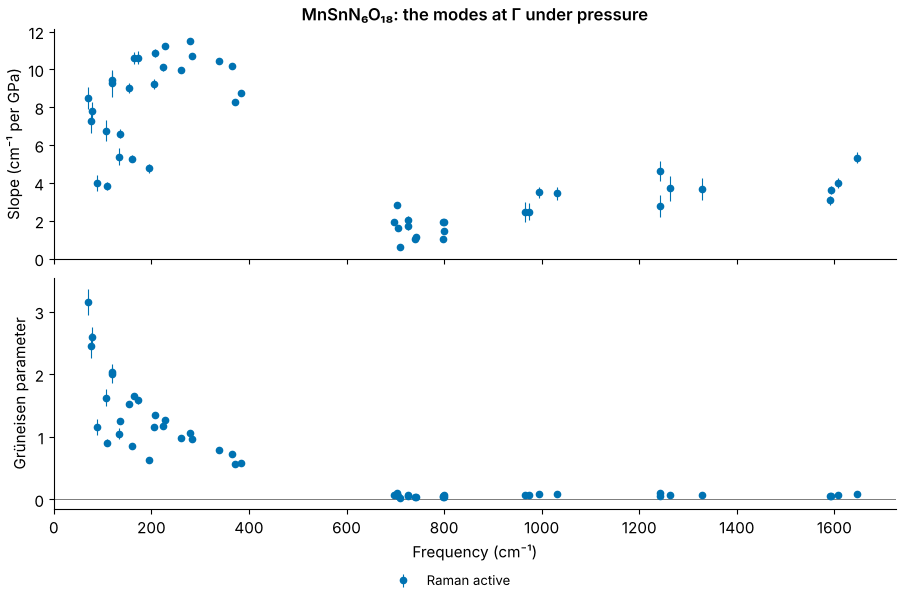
The slope with pressure (top) and the Grüneisen parameter (bottom) of each mode at Γ of polymorph S1 of MnSnN6O18. An error bar is half the difference between the slopes from squeezing and from stretching.

The error bars are numerical, and rounded up. They leave out the functional's own error, which is usually the larger, and all effects of temperature.


```
Our DFT code, r²SCAN+rVV10+U with spin, the forces in the squeezed cell: 26 atoms (P3 at rest), 5×4×4 k-points, 500 eV, 4 s (median of 53 runs) on one NVIDIA H100 GPU
Our DFT code, r²SCAN+rVV10+U with spin, the forces in the stretched cell: 26 atoms (P3 at rest), 5×4×4 k-points, 500 eV, 4 s (median of 53 runs) on one NVIDIA H100 GPU
```

## The linear electro-optic effect: polymorph S1 of MnSnN6O18

The modes are from r²SCAN+rVV10 with a Hubbard U of 3.92 eV on Mn, and the response to a field from HSE06, in our DFT code. The log of the vibrations tells of the spins and the U.

A field changes the inverse of ε∞ by r times the field, which is the linear electro-optic effect. In a field too fast for the crystal to change its shape, r has two parts. The electrons' is −4d/n⁴ along a principal axis, from the second-harmonic tensor d that was calculated for the second harmonics, in HSE06. In pm/V, with the light's pairs xx, yy, zz, yz, xz and xy as rows and the field along x, y and z as columns, it is:

```
-0.096  -0.100   0.174
 0.096   0.100   0.174
 0.000   0.000   0.119
 0.000   0.244   0.000
 0.244   0.000   0.000
-0.100   0.096   0.000
```

The ions' part comes from modes that both carry a dipole p and have a Raman tensor R. A field E moves the mode by p·E/ω², which changes ε∞ by 4πR/V times that. The dipoles and tensors are those calculated for the infrared and Raman spectra. The tensors are from frozen modes in HSE06, in version 0.2.0. Each mode gives the following to r₄₁, the largest entry of the whole, and to its own largest entry, in pm/V:

| cm⁻¹ | Symmetry | Size of p (e/√amu) | Size of R (Å²/√amu) | To r₄₁ | Its largest |
| --- | --- | --- | --- | --- | --- |
| 69.5 | E | 0.0425 | 0.534 | 0.1539 | 0.2355 |
| 76.4 | A | 0.1477 | 0.174 | 0.0000 | 0.3843 |
| 77.7 | E | 0.0538 | 0.556 | 0.1022 | 0.3016 |
| 88.8 | A | 0.0583 | 0.024 | 0.0000 | 0.0239 |
| 107.2 | A | 0.0495 | 0.027 | 0.0000 | 0.0274 |
| 109.7 | E | 0.0491 | 0.446 | 0.0043 | 0.0658 |
| 118.9 | E | 0.0412 | 0.158 | -0.0188 | 0.0188 |
| 120.1 | A | 0.0594 | 0.065 | 0.0000 | 0.0231 |
| 132.8 | A | 0.2035 | 0.323 | 0.0000 | 0.3427 |
| 135.1 | E | 0.1810 | 0.462 | 0.0491 | 0.2389 |
| 153.6 | A | 0.1580 | 0.367 | 0.0000 | 0.2191 |
| 159.4 | E | 0.2574 | 0.672 | -0.2240 | 0.2240 |
| 165.3 | A | 0.0879 | 0.338 | 0.0000 | 0.0973 |
| 173.2 | E | 0.2160 | 0.683 | 0.2315 | 0.2315 |
| 194.9 | E | 0.4531 | 0.793 | -0.4309 | 0.4309 |
| 205.8 | A | 0.1384 | 0.709 | 0.0000 | 0.2126 |
| 208.1 | E | 0.3146 | 1.255 | 0.4655 | 0.4655 |
| 223.9 | A | 0.0028 | 0.438 | 0.0000 | 0.0022 |
| 227.4 | E | 0.2382 | 1.417 | -0.1694 | 0.3803 |
| 261.0 | A | 0.3848 | 0.255 | 0.0000 | 0.2899 |
| 278.8 | E | 0.6131 | 0.774 | 0.2581 | 0.2581 |
| 283.4 | A | 0.2050 | 0.562 | 0.0000 | 0.1986 |
| 339.3 | E | 0.2795 | 1.154 | -0.0445 | 0.1421 |
| 364.5 | A | 0.0053 | 2.680 | 0.0000 | 0.0116 |
| 372.3 | A | 0.3010 | 0.179 | 0.0000 | 0.0357 |
| 384.0 | E | 0.5247 | 0.206 | -0.0371 | 0.0371 |
| 698.0 | A | 0.0560 | 1.224 | 0.0000 | 0.0122 |
| 704.5 | E | 0.3960 | 1.123 | 0.0132 | 0.0393 |
| 705.1 | A | 0.0120 | 0.434 | 0.0000 | 0.0009 |
| 710.0 | E | 0.2225 | 0.953 | -0.0015 | 0.0188 |
| 726.8 | E | 0.2591 | 1.682 | 0.0131 | 0.0308 |
| 726.9 | A | 0.1317 | 1.106 | 0.0000 | 0.0269 |
| 740.7 | A | 0.0686 | 1.589 | 0.0000 | 0.0172 |
| 742.2 | E | 0.2628 | 0.871 | -0.0030 | 0.0163 |
| 797.1 | A | 0.1910 | 1.030 | 0.0000 | 0.0311 |
| 797.6 | A | 0.3319 | 0.634 | 0.0000 | 0.0408 |
| 799.2 | E | 0.0880 | 0.879 | -0.0010 | 0.0050 |
| 800.1 | E | 0.0720 | 0.314 | 0.0022 | 0.0022 |
| 965.8 | E | 1.2477 | 1.799 | -0.0874 | 0.0874 |
| 974.7 | A | 0.3923 | 0.808 | 0.0000 | 0.0302 |
| 994.5 | E | 1.2525 | 1.113 | -0.0172 | 0.0764 |
| 1031.9 | A | 0.1133 | 3.840 | 0.0000 | 0.0369 |
| 1241.9 | A | 0.5470 | 0.084 | 0.0000 | 0.0043 |
| 1243.3 | E | 1.8631 | 1.768 | 0.0818 | 0.0818 |
| 1262.2 | E | 1.5008 | 1.904 | 0.0430 | 0.0651 |
| 1329.6 | A | 0.0075 | 5.244 | 0.0000 | 0.0020 |
| 1591.6 | A | 0.0745 | 1.658 | 0.0000 | 0.0044 |
| 1593.3 | E | 1.8678 | 1.398 | -0.0032 | 0.0411 |
| 1608.1 | E | 0.7217 | 3.039 | -0.0176 | 0.0264 |
| 1647.1 | A | 0.0557 | 1.873 | 0.0000 | 0.0035 |

Together with the electrons' part, the tensor at zero strain is:

```
 0.053   0.076  -0.131
-0.053  -0.076  -0.131
 0.000   0.000   0.290
 0.363   0.105   0.000
 0.105  -0.363   0.000
 0.076  -0.053   0.000
```

So r₄₁ is 0.000 from the electrons plus 0.363 from the ions, or 0.363 pm/V. The estimate for d gives an error of 0.002, an error of 0.126 Å² in each atom's Raman slopes 0.084, the tests of the frequencies 0.001 and the error of ε∞ 0.001, which is 0.084 in quadrature. A slow field also strains the crystal, which adds a part that isn't included. The light's frequency is taken as zero.

The entries depend on the axes, which are the Cartesian ones of the relaxed cell. Over all directions the largest coefficient is 0.431, with the light polarised along (-0.69, 0.21, 0.70) and the field along (0.01, 0.99, 0.17).

The error bars are numerical, and rounded up. They leave out the functional's own error, which is usually the larger, and all effects of temperature.

## Thermal expansion and heat capacity of polymorph S1

The phonons here are calculated in the learned interatomic potential that was used for the structure search.

A harmonic crystal doesn't expand. A real one does because its frequencies change with strain, so that straining it can lower the phonons' free energy at the cost of some elastic energy. Two routes are taken. The first expands to first order about the static structure, which gives every direction. The second finds the least of the free energy over several volumes, which also gives the bulk modulus against temperature, but it keeps the static shape of the cell at each volume. Neither includes the change of frequency that the phonons' own amplitudes bring.

### Polymorph S1

The structure (P3, 26 atoms) was taken from DFT and relaxed again in the learned potential, since phonons need a structure at rest in the forces that are used. Its volume went from 11.335 to 11.466 Å³ per atom, a change of 1.2%, and the furthest that an atom moved within the cell was 0.042 Å. The conventional cell is then a = 8.197, b = 8.197 and c = 5.123 Å, with α = 90.0°, β = 90.0° and γ = 120.0°.

The force constants come from moving each of the 26 atoms of the primitive cell by ±0.02 Å along three axes, in a supercell of 3588 atoms whose shortest repeat is 35.5 Å. On a mesh of 10×8×8 wave vectors, which avoids Γ, the frequencies reach 49.76 THz and average 17.24 THz. The lowest is 0.25 THz, so none is imaginary.

The mesh's modes are spread as follows, per atom of the crystal. Each mode is divided among the elements by their shares of its kinetic energy.

| Frequency (THz) | All | N | O | Mn | Sn |
| --- | --- | --- | --- | --- | --- |
| 0.00 to 1.66 | 0.0595 | 0.0085 | 0.0321 | 0.0054 | 0.0134 |
| 1.66 to 3.32 | 0.3820 | 0.0458 | 0.2741 | 0.0276 | 0.0345 |
| 3.32 to 4.98 | 0.3900 | 0.0378 | 0.3077 | 0.0297 | 0.0148 |
| 4.98 to 6.64 | 0.3203 | 0.0277 | 0.2581 | 0.0117 | 0.0228 |
| 6.64 to 8.29 | 0.1195 | 0.0120 | 0.0926 | 0.0138 | 0.0010 |
| 8.29 to 9.95 | 0.1133 | 0.0126 | 0.0762 | 0.0232 | 0.0013 |
| 9.95 to 11.61 | 0.1281 | 0.0085 | 0.1138 | 0.0023 | 0.0035 |
| 11.61 to 13.27 | 0.1026 | 0.0065 | 0.0728 | 0.0010 | 0.0223 |
| 19.91 to 21.56 | 0.2308 | 0.0235 | 0.2066 | 0.0003 | 0.0004 |
| 21.56 to 23.22 | 0.2308 | 0.0247 | 0.2051 | 0.0000 | 0.0009 |
| 23.22 to 24.88 | 0.2308 | 0.1533 | 0.0771 | 0.0000 | 0.0003 |
| 28.20 to 29.86 | 0.0763 | 0.0197 | 0.0566 | 0.0001 | 0.0000 |
| 29.86 to 31.52 | 0.1544 | 0.0266 | 0.1277 | 0.0001 | 0.0000 |
| 36.49 to 38.15 | 0.0692 | 0.0396 | 0.0296 | 0.0000 | 0.0000 |
| 38.15 to 39.81 | 0.1210 | 0.0690 | 0.0519 | 0.0000 | 0.0001 |
| 39.81 to 41.47 | 0.0405 | 0.0243 | 0.0162 | 0.0000 | 0.0000 |
| 46.45 to 48.11 | 0.0314 | 0.0206 | 0.0108 | 0.0000 | 0.0000 |
| 48.11 to 49.77 | 0.1994 | 0.1314 | 0.0679 | 0.0000 | 0.0000 |

#### Heat capacity and entropy

With x = hν/kT, a mode adds k·x²eˣ/(eˣ − 1)² to the heat capacity, k[x/(eˣ − 1) − ln(1 − e⁻ˣ)] to the entropy, and hν/2 + kT ln(1 − e⁻ˣ) to the free energy. These are averaged over the mesh, and given per atom. The mean square frequency is 507.10 THz², which corresponds to a Debye temperature of (h/k)·√(5⟨ν²⟩/3) = 1395 K.

| T (K) | Free energy (meV) | Energy (meV) | Entropy (k) | Cv (k) | Cv (J/(g K)) |
| --- | --- | --- | --- | --- | --- |
| 0 | 106.95 | 106.95 | 0.0000 | 0.0000 | 0.0000 |
| 30 | 106.90 | 107.10 | 0.0755 | 0.1928 | 0.0764 |
| 40 | 106.81 | 107.32 | 0.1495 | 0.3290 | 0.1303 |
| 50 | 106.64 | 107.66 | 0.2375 | 0.4636 | 0.1837 |
| 75 | 105.87 | 108.99 | 0.4826 | 0.7519 | 0.2979 |
| 100 | 104.56 | 110.85 | 0.7298 | 0.9657 | 0.3826 |
| 125 | 102.73 | 113.11 | 0.9633 | 1.1263 | 0.4462 |
| 150 | 100.42 | 115.68 | 1.1804 | 1.2551 | 0.4972 |
| 200 | 94.48 | 121.56 | 1.5716 | 1.4681 | 0.5816 |
| 250 | 86.94 | 128.29 | 1.9194 | 1.6527 | 0.6547 |
| 300 | 77.98 | 135.77 | 2.2355 | 1.8169 | 0.7198 |
| 350 | 67.71 | 143.92 | 2.5267 | 1.9617 | 0.7772 |
| 400 | 56.24 | 152.65 | 2.7971 | 2.0880 | 0.8272 |
| 450 | 43.64 | 161.89 | 3.0495 | 2.1973 | 0.8705 |
| 500 | 29.98 | 171.57 | 3.2860 | 2.2914 | 0.9078 |
| 600 | −0.23 | 191.99 | 3.7178 | 2.4419 | 0.9674 |
| 700 | −33.96 | 213.54 | 4.1030 | 2.5535 | 1.0116 |
| 800 | −70.84 | 235.92 | 4.4497 | 2.6370 | 1.0447 |
| 900 | −110.56 | 258.93 | 4.7641 | 2.7004 | 1.0698 |
| 1000 | −152.87 | 282.42 | 5.0513 | 2.7493 | 1.0892 |

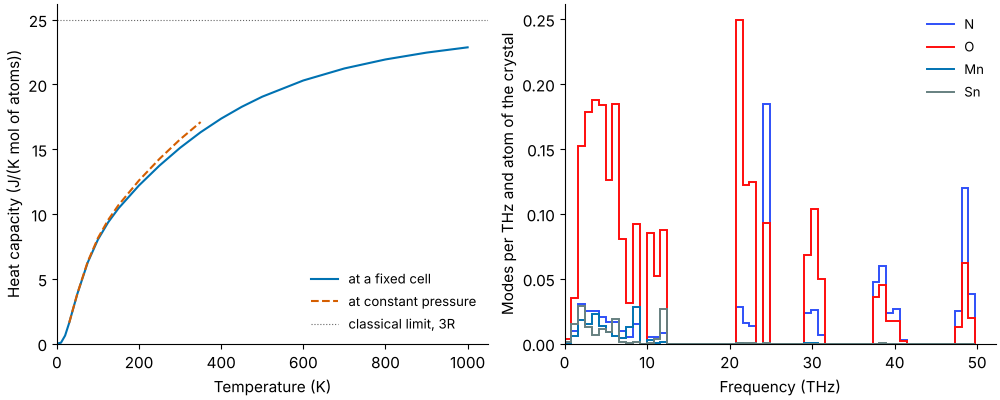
The lattice's heat capacity in S1 (left), and the density of the phonons from which it comes, divided among the elements by their shares of each mode's kinetic energy (right). The curve at constant pressure ends before the strain from warming passes 1.7% in the mean or 3% in one direction.

#### Stiffness

The cell was strained by ±0.6% in each of the six Voigt directions, with shears as engineering strains, and its atoms were relaxed each time. x, y and z are the Cartesian axes in which the conventional cell's unit vectors are a = (1.000, 0.000, 0.000), b = (−0.500, 0.866, 0.000), c = (0.000, 0.000, 1.000). Stresses are in GPa, and positive in tension.

| Strain | xx | yy | zz | yz | xz | xy | Energy (meV/atom) | Largest shift (Å) |
| --- | --- | --- | --- | --- | --- | --- | --- | --- |
| +xx | 0.358 | 0.107 | 0.081 | 0.008 | −0.010 | 0.000 | 0.078 | 0.021 |
| −xx | −0.388 | −0.114 | −0.086 | −0.009 | 0.010 | 0.000 | 0.082 | 0.021 |
| +yy | 0.107 | 0.358 | 0.081 | −0.008 | 0.010 | 0.000 | 0.078 | 0.020 |
| −yy | −0.114 | −0.388 | −0.086 | 0.009 | −0.010 | 0.000 | 0.082 | 0.019 |
| +zz | 0.082 | 0.082 | 0.183 | 0.000 | 0.000 | 0.000 | 0.038 | 0.010 |
| −zz | −0.086 | −0.086 | −0.197 | 0.000 | 0.000 | 0.000 | 0.040 | 0.009 |
| +yz | 0.008 | −0.008 | −0.001 | 0.099 | 0.000 | 0.011 | 0.019 | 0.010 |
| −yz | −0.008 | 0.008 | −0.001 | −0.099 | 0.000 | −0.010 | 0.019 | 0.010 |
| +xz | −0.011 | 0.010 | −0.001 | 0.000 | 0.099 | 0.008 | 0.019 | 0.011 |
| −xz | 0.010 | −0.010 | −0.001 | 0.000 | −0.099 | −0.008 | 0.019 | 0.011 |
| +xy | −0.003 | −0.002 | −0.001 | 0.010 | 0.008 | 0.131 | 0.026 | 0.015 |
| −xy | −0.003 | −0.002 | −0.001 | −0.010 | −0.008 | −0.131 | 0.026 | 0.015 |

Each column of the stiffness is the difference between two such stresses over 0.012. So C₁₁ = (0.358 − (−0.388))/0.012 = 62.2 GPa. Making the matrix symmetric and giving it the relaxed structure's symmetry changes no entry by more than 0.1 GPa.

| C (GPa) | xx | yy | zz | yz | xz | xy |
| --- | --- | --- | --- | --- | --- | --- |
| xx | 62.2 | 18.4 | 13.9 | 1.4 | −1.7 | 0.0 |
| yy | 18.4 | 62.2 | 13.9 | −1.4 | 1.7 | 0.0 |
| zz | 13.9 | 13.9 | 31.7 | 0.0 | 0.0 | 0.0 |
| yz | 1.4 | −1.4 | 0.0 | 16.5 | 0.0 | 1.7 |
| xz | −1.7 | 1.7 | 0.0 | 0.0 | 16.5 | 1.4 |
| xy | 0.0 | 0.0 | 0.0 | 1.7 | 1.4 | 21.9 |

Its least eigenvalue is 15.7 GPa, so it resists every strain. Its inverse is the compliance S, and one over the sum of S's upper left nine entries is the static bulk modulus under even pressure, 24.6 GPa.

#### Grüneisen parameters

The force constants were calculated again in each of the twelve strained cells. A mode with eigenvector e and angular frequency ω then has γᵢ = −⟨e|∂D/∂εᵢ|e⟩/(2ω²) = −∂ln ω/∂εᵢ, where D is the dynamical matrix, and its volume parameter is the mean of γ along x, y and z. The optical modes at Γ are these. Each tensor is given the relaxed structure's symmetry, since a supercell can have less. Modes within 0.005 THz share their mean. No separate long-range electric term is added to the phonons, so the splitting of longitudinal from transverse optical modes is missing at Γ and rough near it.

| Mode | THz | Mostly | γ xx | γ yy | γ zz | γ volume |
| --- | --- | --- | --- | --- | --- | --- |
| 4 | 1.93 | O 83% | 0.12 | 0.12 | 5.20 | 1.81 |
| 5 | 1.94 | O 83% | 0.12 | 0.12 | 5.20 | 1.81 |
| 6 | 2.20 | O 71% | 1.29 | 1.29 | 3.26 | 1.95 |
| 7 | 2.23 | O 81% | −0.11 | −0.11 | 4.17 | 1.31 |
| 8 | 2.23 | O 81% | −0.11 | −0.11 | 4.17 | 1.31 |
| 9 | 2.67 | O 55% | 1.14 | 1.14 | 1.23 | 1.17 |
| 10 | 3.18 | O 79% | 1.57 | 1.57 | 1.09 | 1.41 |
| 11 | 3.29 | O 80% | 1.11 | 1.11 | 1.03 | 1.08 |
| 12 | 3.30 | O 80% | 1.08 | 1.08 | 0.85 | 1.00 |
| 13 | 3.50 | O 84% | 0.29 | 0.29 | 3.29 | 1.29 |
| 14 | 3.51 | O 84% | 0.36 | 0.36 | 3.19 | 1.30 |
| 15 | 3.54 | O 83% | 1.72 | 1.72 | 2.64 | 2.03 |
| 16 | 4.00 | O 78% | 1.15 | 1.15 | 0.26 | 0.85 |
| 17 | 4.06 | O 71% | 1.13 | 1.13 | 1.15 | 1.14 |
| 18 | 4.07 | O 71% | 1.13 | 1.13 | 1.15 | 1.14 |
| 19 | 4.60 | O 82% | 1.71 | 1.71 | 1.95 | 1.79 |
| 20 | 4.86 | O 75% | 0.73 | 0.73 | 1.03 | 0.83 |
| 21 | 4.86 | O 75% | 0.73 | 0.73 | 1.03 | 0.83 |
| 22 | 4.93 | O 75% | 1.19 | 1.19 | 1.34 | 1.24 |
| 23 | 5.14 | O 67% | 0.83 | 0.83 | 1.64 | 1.10 |
| 24 | 5.14 | O 67% | 0.83 | 0.83 | 1.64 | 1.10 |
| 25 | 5.90 | O 79% | 0.31 | 0.31 | 0.97 | 0.53 |
| 26 | 5.90 | O 79% | 0.31 | 0.31 | 0.97 | 0.53 |
| 27 | 6.15 | O 80% | 0.82 | 0.82 | 1.65 | 1.10 |
| 28 | 6.15 | O 80% | 0.82 | 0.82 | 1.65 | 1.10 |
| 29 | 6.18 | O 85% | 0.86 | 0.86 | 1.34 | 1.02 |
| 30 | 6.69 | O 92% | 0.85 | 0.85 | 1.27 | 0.99 |
| 31 | 6.83 | O 83% | 1.26 | 1.26 | 1.20 | 1.24 |
| 32 | 6.83 | O 83% | 1.24 | 1.24 | 1.18 | 1.22 |
| 33 | 7.84 | O 65% | 1.29 | 1.29 | 0.63 | 1.07 |
| 34 | 8.40 | O 64% | 0.99 | 0.99 | 1.10 | 1.03 |
| 35 | 8.40 | O 64% | 0.99 | 0.99 | 1.10 | 1.03 |
| 36 | 8.57 | O 83% | 0.95 | 0.95 | 0.98 | 0.96 |
| 37 | 10.34 | O 91% | 0.58 | 0.58 | 0.88 | 0.68 |
| 38 | 10.34 | O 91% | 0.58 | 0.58 | 0.88 | 0.68 |
| 39 | 11.21 | O 87% | 0.58 | 0.58 | 0.93 | 0.70 |
| 40 | 11.47 | O 74% | 0.41 | 0.41 | 0.37 | 0.40 |
| 41 | 11.83 | O 73% | 0.40 | 0.40 | 0.59 | 0.47 |
| 42 | 11.84 | O 73% | 0.40 | 0.40 | 0.59 | 0.47 |
| 43 | 20.94 | O 89% | 0.20 | 0.20 | 0.06 | 0.15 |
| 44 | 21.11 | O 88% | 0.24 | 0.24 | 0.06 | 0.18 |
| 45 | 21.11 | O 88% | 0.24 | 0.24 | 0.06 | 0.18 |
| 46 | 21.22 | O 90% | 0.08 | 0.08 | −0.01 | 0.05 |
| 47 | 21.42 | O 91% | 0.08 | 0.08 | −0.07 | 0.03 |
| 48 | 21.42 | O 91% | 0.08 | 0.08 | −0.07 | 0.03 |
| 49 | 22.07 | O 89% | 0.12 | 0.12 | 0.00 | 0.08 |
| 50 | 22.08 | O 89% | 0.12 | 0.12 | 0.00 | 0.08 |
| 51 | 22.16 | O 87% | 0.10 | 0.10 | 0.03 | 0.07 |
| 52 | 22.55 | O 90% | 0.07 | 0.07 | 0.02 | 0.05 |
| 53 | 22.55 | O 90% | 0.07 | 0.07 | 0.02 | 0.05 |
| 54 | 22.57 | O 89% | 0.03 | 0.03 | 0.05 | 0.04 |
| 55 | 24.18 | N 67% | 0.08 | 0.08 | 0.04 | 0.06 |
| 56 | 24.22 | N 67% | 0.09 | 0.09 | 0.07 | 0.08 |
| 57 | 24.26 | N 66% | 0.10 | 0.10 | 0.06 | 0.09 |
| 58 | 24.26 | N 66% | 0.10 | 0.10 | 0.06 | 0.09 |
| 59 | 24.29 | N 66% | 0.09 | 0.09 | 0.06 | 0.08 |
| 60 | 24.29 | N 66% | 0.09 | 0.09 | 0.06 | 0.08 |
| 61 | 29.63 | O 75% | 0.09 | 0.09 | 0.04 | 0.08 |
| 62 | 29.64 | O 75% | 0.09 | 0.09 | 0.05 | 0.07 |
| 63 | 29.81 | O 76% | 0.15 | 0.15 | 0.00 | 0.10 |
| 64 | 30.14 | O 80% | 0.15 | 0.15 | 0.04 | 0.11 |
| 65 | 30.15 | O 80% | 0.15 | 0.15 | 0.04 | 0.11 |
| 66 | 31.35 | O 90% | 0.10 | 0.10 | 0.06 | 0.08 |
| 67 | 37.95 | N 56% | 0.15 | 0.15 | −0.01 | 0.09 |
| 68 | 38.10 | N 60% | 0.13 | 0.13 | 0.07 | 0.11 |
| 69 | 38.11 | N 60% | 0.13 | 0.13 | 0.07 | 0.11 |
| 70 | 38.55 | N 53% | 0.12 | 0.12 | 0.05 | 0.10 |
| 71 | 38.56 | N 53% | 0.12 | 0.12 | 0.05 | 0.10 |
| 72 | 40.71 | N 61% | 0.08 | 0.08 | 0.08 | 0.08 |
| 73 | 48.11 | N 66% | 0.09 | 0.09 | 0.02 | 0.07 |
| 74 | 48.17 | N 65% | 0.08 | 0.08 | 0.05 | 0.07 |
| 75 | 48.17 | N 65% | 0.08 | 0.08 | 0.05 | 0.07 |
| 76 | 48.62 | N 66% | 0.08 | 0.08 | 0.06 | 0.07 |
| 77 | 48.62 | N 66% | 0.08 | 0.08 | 0.06 | 0.07 |
| 78 | 49.78 | N 67% | 0.08 | 0.08 | 0.08 | 0.08 |

Over the whole mesh, with the branches numbered by frequency at each wave vector:

| Branch | Range (THz) | Mean γ | Its standard deviation | Heat capacity at 300 K (k) | Mostly |
| --- | --- | --- | --- | --- | --- |
| 1 | 0.25 to 1.75 | 2.03 | 0.51 | 0.996 | O 53% |
| 2 | 0.31 to 1.98 | 2.09 | 0.47 | 0.995 | O 54% |
| 3 | 0.53 to 2.11 | 2.16 | 0.47 | 0.993 | O 61% |
| 4 | 1.72 to 2.28 | 2.23 | 0.39 | 0.991 | O 71% |
| 5 | 1.86 to 2.44 | 2.14 | 0.32 | 0.990 | O 68% |
| 6 | 1.99 to 2.55 | 1.95 | 0.28 | 0.989 | O 69% |
| 7 | 2.23 to 2.81 | 1.85 | 0.28 | 0.987 | O 73% |
| 8 | 2.28 to 2.98 | 1.70 | 0.26 | 0.985 | O 75% |
| 9 | 2.59 to 3.05 | 1.65 | 0.31 | 0.984 | O 73% |
| 10 | 2.87 to 3.27 | 1.45 | 0.27 | 0.980 | O 79% |
| 11 | 3.04 to 3.36 | 1.55 | 0.17 | 0.978 | O 82% |
| 12 | 3.19 to 3.47 | 1.50 | 0.24 | 0.977 | O 78% |
| 13 | 3.24 to 3.53 | 1.62 | 0.21 | 0.975 | O 81% |
| 14 | 3.48 to 3.83 | 1.25 | 0.15 | 0.972 | O 81% |
| 15 | 3.58 to 4.00 | 1.14 | 0.18 | 0.970 | O 77% |
| 16 | 3.78 to 4.27 | 1.04 | 0.15 | 0.967 | O 76% |
| 17 | 3.96 to 4.32 | 0.91 | 0.18 | 0.964 | O 75% |
| 18 | 3.98 to 4.44 | 0.96 | 0.17 | 0.962 | O 76% |
| 19 | 4.38 to 4.61 | 1.30 | 0.26 | 0.959 | O 81% |
| 20 | 4.46 to 4.82 | 1.35 | 0.39 | 0.956 | O 82% |
| 21 | 4.56 to 4.87 | 1.14 | 0.23 | 0.953 | O 80% |
| 22 | 4.77 to 5.05 | 1.11 | 0.24 | 0.949 | O 79% |
| 23 | 4.94 to 5.26 | 0.91 | 0.14 | 0.947 | O 76% |
| 24 | 5.02 to 5.38 | 0.88 | 0.11 | 0.944 | O 75% |
| 25 | 5.57 to 5.88 | 0.76 | 0.09 | 0.932 | O 84% |
| 26 | 5.63 to 5.96 | 0.86 | 0.08 | 0.930 | O 85% |
| 27 | 5.79 to 6.14 | 0.74 | 0.13 | 0.928 | O 84% |
| 28 | 6.08 to 6.45 | 0.83 | 0.07 | 0.921 | O 76% |
| 29 | 6.12 to 6.58 | 0.80 | 0.06 | 0.917 | O 77% |
| 30 | 6.47 to 6.68 | 0.98 | 0.04 | 0.912 | O 88% |
| 31 | 6.61 to 6.92 | 1.20 | 0.05 | 0.908 | O 85% |
| 32 | 6.67 to 7.28 | 1.09 | 0.12 | 0.902 | O 83% |
| 33 | 7.65 to 8.24 | 1.10 | 0.08 | 0.876 | O 64% |
| 34 | 8.22 to 8.48 | 0.95 | 0.06 | 0.863 | O 73% |
| 35 | 8.44 to 8.68 | 0.99 | 0.05 | 0.858 | O 68% |
| 36 | 8.62 to 9.05 | 0.97 | 0.04 | 0.849 | O 61% |
| 37 | 10.24 to 10.42 | 0.63 | 0.02 | 0.800 | O 92% |
| 38 | 10.31 to 10.52 | 0.66 | 0.02 | 0.797 | O 91% |
| 39 | 11.05 to 11.24 | 0.60 | 0.05 | 0.772 | O 88% |
| 40 | 11.43 to 11.80 | 0.43 | 0.03 | 0.755 | O 73% |
| 41 | 11.70 to 11.98 | 0.46 | 0.01 | 0.748 | O 72% |
| 42 | 11.85 to 12.07 | 0.46 | 0.01 | 0.744 | O 70% |
| 43 | 20.93 to 20.97 | 0.16 | 0.00 | 0.423 | O 89% |
| 44 | 21.10 to 21.15 | 0.18 | 0.00 | 0.417 | O 88% |
| 45 | 21.12 to 21.18 | 0.19 | 0.00 | 0.416 | O 88% |
| 46 | 21.19 to 21.23 | 0.05 | 0.00 | 0.414 | O 90% |
| 47 | 21.41 to 21.46 | 0.03 | 0.00 | 0.407 | O 91% |
| 48 | 21.42 to 21.47 | 0.03 | 0.00 | 0.407 | O 91% |
| 49 | 22.04 to 22.09 | 0.07 | 0.00 | 0.388 | O 89% |
| 50 | 22.08 to 22.15 | 0.08 | 0.00 | 0.386 | O 88% |
| 51 | 22.14 to 22.19 | 0.08 | 0.00 | 0.384 | O 87% |
| 52 | 22.53 to 22.55 | 0.05 | 0.00 | 0.373 | O 90% |
| 53 | 22.54 to 22.58 | 0.05 | 0.00 | 0.372 | O 90% |
| 54 | 22.57 to 22.60 | 0.04 | 0.00 | 0.372 | O 90% |
| 55 | 24.16 to 24.22 | 0.08 | 0.01 | 0.326 | N 67% |
| 56 | 24.21 to 24.25 | 0.08 | 0.00 | 0.325 | N 66% |
| 57 | 24.24 to 24.27 | 0.08 | 0.01 | 0.324 | N 66% |
| 58 | 24.26 to 24.31 | 0.09 | 0.01 | 0.323 | N 66% |
| 59 | 24.27 to 24.33 | 0.08 | 0.00 | 0.323 | N 66% |
| 60 | 24.28 to 24.39 | 0.08 | 0.00 | 0.322 | N 66% |
| 61 | 29.36 to 29.63 | 0.08 | 0.00 | 0.202 | O 73% |
| 62 | 29.51 to 29.93 | 0.09 | 0.01 | 0.198 | O 75% |
| 63 | 29.84 to 30.15 | 0.10 | 0.00 | 0.193 | O 78% |
| 64 | 30.13 to 30.53 | 0.11 | 0.00 | 0.188 | O 81% |
| 65 | 30.20 to 30.82 | 0.10 | 0.00 | 0.183 | O 83% |
| 66 | 31.00 to 31.34 | 0.08 | 0.00 | 0.172 | O 89% |
| 67 | 37.69 to 38.04 | 0.11 | 0.01 | 0.086 | N 57% |
| 68 | 37.90 to 38.31 | 0.11 | 0.01 | 0.084 | N 58% |
| 69 | 38.18 to 38.53 | 0.11 | 0.02 | 0.082 | N 57% |
| 70 | 38.50 to 38.95 | 0.10 | 0.01 | 0.079 | N 56% |
| 71 | 38.68 to 40.07 | 0.07 | 0.00 | 0.073 | N 58% |
| 72 | 39.68 to 40.69 | 0.07 | 0.00 | 0.067 | N 60% |
| 73 | 48.01 to 48.18 | 0.07 | 0.00 | 0.027 | N 66% |
| 74 | 48.06 to 48.22 | 0.07 | 0.00 | 0.027 | N 66% |
| 75 | 48.25 to 48.55 | 0.07 | 0.00 | 0.026 | N 66% |
| 76 | 48.37 to 49.00 | 0.07 | 0.00 | 0.025 | N 66% |
| 77 | 48.45 to 49.45 | 0.07 | 0.00 | 0.024 | N 66% |
| 78 | 48.71 to 49.76 | 0.08 | 0.00 | 0.023 | N 66% |

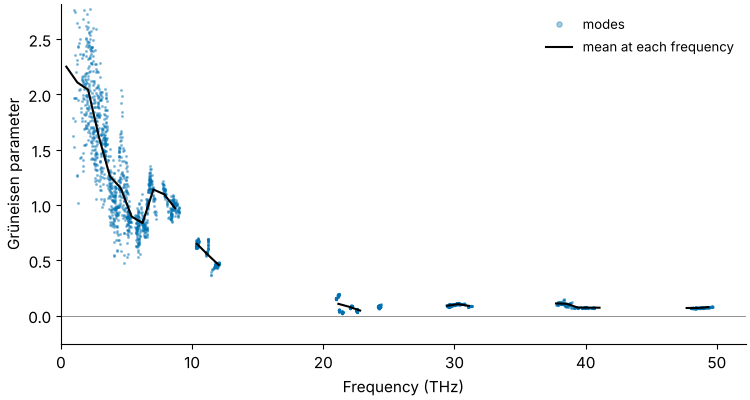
The volume Grüneisen parameters of 2,500 modes of S1 picked at random from the mesh, of which 10 lie outside the plot. A positive one softens as the crystal swells. Modes with a negative one hold 0.0% of the heat capacity at 300 K.

#### Expansion to first order

Warming at a fixed cell builds up a thermal pressure, positive in compression, whose slope with temperature is Σ c·γᵢ/V over the modes, where c is a mode's heat capacity. Letting the cell yield turns that into α = S·Σ c·γ/V. At 300 K, Cv = 1.8169 k per atom and V = 11.466 Å³ per atom, so Cv/V = 2.1878 MPa/K.

| Direction | γ, weighted by heat capacity | Thermal pressure's slope (MPa/K) | α (10⁻⁶/K) |
| --- | --- | --- | --- |
| xx | 0.823 | 1.801 | 6.21 |
| yy | 0.823 | 1.801 | 6.21 |
| zz | 1.432 | 3.133 | 93.34 |
| yz | 0.000 | 0.000 | 0.00 |
| xz | 0.000 | 0.000 | 0.00 |
| xy | 0.000 | 0.000 | 0.00 |

The first three add up to a volume coefficient of 105.7×10⁻⁶/K, and the shears are engineering strains. The tensor's principal values are 6.2, 6.2, 93.3×10⁻⁶/K. Zero-point motion alone swells the static cell by 1.49% in volume. The heat capacity at constant pressure adds T·V·α·C·α, which is 0.0784 k per atom at 300 K.

| T (K) | γ = αBV/Cv | α along a (10⁻⁶/K) | along b | along c | α volume | Volume over the static one (%) | Cp (J/(K mol of atoms)) |
| --- | --- | --- | --- | --- | --- | --- | --- |
| 30 | 2.219 | 0.58 | 0.58 | 19.83 | 20.98 | 1.506 | 1.606 |
| 40 | 2.069 | 0.87 | 0.87 | 31.65 | 33.38 | 1.534 | 2.745 |
| 50 | 1.947 | 1.23 | 1.23 | 41.83 | 44.28 | 1.572 | 3.875 |
| 75 | 1.751 | 2.23 | 2.23 | 60.10 | 64.55 | 1.710 | 6.315 |
| 100 | 1.637 | 3.13 | 3.13 | 71.28 | 77.55 | 1.889 | 8.150 |
| 125 | 1.559 | 3.85 | 3.85 | 78.40 | 86.10 | 2.095 | 9.549 |
| 150 | 1.494 | 4.41 | 4.41 | 83.12 | 91.93 | 2.318 | 10.687 |
| 200 | 1.376 | 5.21 | 5.21 | 88.67 | 99.09 | 2.797 | 12.593 |
| 250 | 1.273 | 5.77 | 5.77 | 91.62 | 103.16 | 3.303 | 14.261 |
| 300 | 1.187 | 6.21 | 6.21 | 93.34 | 105.75 | 3.826 | 15.759 |
| 350 | 1.118 | 6.55 | 6.55 | 94.42 | 107.52 | 4.360 | 17.094 |

Under 30 K the mesh is too coarse for the few modes that count. By 400 K the strain from warming has passed 1.7% in the mean or 3% in one direction, and a theory of first order gives no value.

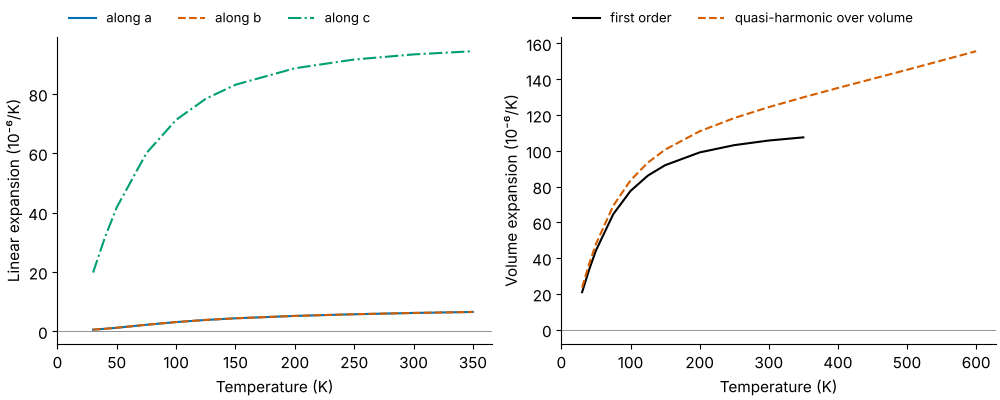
The coefficients of thermal expansion of S1, along the conventional cell's axes to first order (left) and of its volume (right). The first-order curves end before the strain from warming passes 1.7% in the mean or 3% in one direction. The quasi-harmonic curve ends where its least free energy leaves the volumes in the fit, or at 1,000 K.

#### The quasi-harmonic approximation over volume

At each of these volumes the cell's shape and the atoms were relaxed in the static potential, and the phonons were calculated again. Energies are in meV per atom, the static one being measured from the static minimum.

| Change (%) | Volume (Å³/atom) | Static energy | Static pressure (GPa) | Lowest mode (THz) | Mean (THz) | Phonons' free energy at 0 K | 300 K | 600 K | 900 K | In the fit |
| --- | --- | --- | --- | --- | --- | --- | --- | --- | --- | --- |
| −3.5 | 11.065 | 1.19 | 0.998 | 0.27 | 17.400 | 107.94 | 80.42 | 4.28 | −103.91 | yes |
| −2.0 | 11.237 | 0.37 | 0.534 | 0.26 | 17.329 | 107.50 | 79.35 | 2.31 | −106.81 | yes |
| −1.0 | 11.351 | 0.09 | 0.256 | 0.26 | 17.284 | 107.22 | 78.66 | 1.03 | −108.69 | yes |
| 0.0 | 11.466 | 0.00 | 0.000 | 0.24 | 17.241 | 106.95 | 77.98 | −0.23 | −110.56 | yes |
| 1.0 | 11.581 | 0.09 | −0.235 | 0.24 | 17.200 | 106.70 | 77.31 | −1.47 | −112.39 | yes |
| 2.0 | 11.695 | 0.33 | −0.452 | 0.23 | 17.160 | 106.45 | 76.67 | −2.68 | −114.17 | yes |
| 3.5 | 11.867 | 0.98 | −0.745 | 0.22 | 17.105 | 106.11 | 75.73 | −4.44 | −116.77 | yes |
| 5.0 | 12.039 | 1.92 | −1.004 | 0.21 | 17.052 | 105.78 | 74.80 | −6.18 | −119.34 | yes |
| 7.0 | 12.269 | 3.58 | −1.303 | 0.20 | 16.986 | 105.37 | 73.60 | −8.44 | −122.69 | yes |
| 9.5 | 12.555 | 6.19 | −1.613 | 0.17 | 16.910 | 104.90 | 72.13 | −11.23 | −126.82 | yes |

The static energy is fitted by a third-order Birch–Murnaghan curve, which gives the calculated pressures within 0.01 GPa, and the phonons' free energy by a parabola, which misses it at 300 K by at most 0.017 meV per atom. Their sum F is least at the equilibrium volume. There B = V·∂²F/∂V², α = (∂s/∂V)/B with s the entropy, and Cp = Cv + T·V·B·α².

| T (K) | Volume (Å³/atom) | B (GPa) | α volume (10⁻⁶/K) | The same to first order | Cp (J/(K mol of atoms)) |
| --- | --- | --- | --- | --- | --- |
| 0 | 11.6381 | 23.4 | 0.0 | 0.0 | 0.000 |
| 50 | 11.6489 | 23.2 | 47.9 | 44.3 | 4.006 |
| 75 | 11.6664 | 22.9 | 69.3 | 64.6 | 6.447 |
| 100 | 11.6888 | 22.6 | 83.5 | 77.6 | 8.272 |
| 125 | 11.7145 | 22.3 | 93.4 | 86.1 | 9.657 |
| 150 | 11.7432 | 21.9 | 100.6 | 91.9 | 10.784 |
| 200 | 11.8058 | 21.2 | 110.9 | 99.1 | 12.676 |
| 250 | 11.8736 | 20.5 | 118.3 | 103.2 | 14.343 |
| 300 | 11.9459 | 19.8 | 124.4 | 105.7 | 15.850 |
| 350 | 12.0219 | 19.1 | 129.9 | 107.5 | 17.203 |
| 400 | 12.1020 | 18.4 | 135.1 | none | 18.411 |
| 450 | 12.1855 | 17.7 | 140.2 | none | 19.485 |
| 500 | 12.2727 | 17.0 | 145.3 | none | 20.441 |
| 600 | 12.4590 | 15.6 | 155.7 | none | 22.064 |

By 700 K the least free energy has left the volumes in the fit, and no value is given.

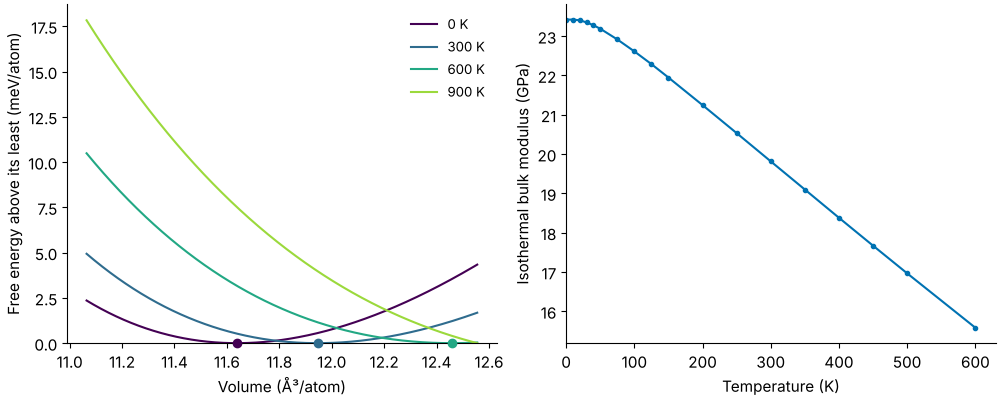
The fitted quasi-harmonic free energy of S1 against volume, each curve measured from its own lowest value, with a dot on each minimum that lies inside the range (left). The bulk modulus is the curvature at the minimum (right).

#### Error bars

The first-order calculation was repeated with a supercell of 1716 atoms, a mesh of 8×6×6 and strains of ±1.0%. Its lowest mode is 0.30 THz. At 300 K the two runs give the following.

| Run | α along a (10⁻⁶/K) | along b | along c | α volume | γ = αBV/Cv | Static B (GPa) | Cp (J/(K mol of atoms)) | Entropy (J/(K mol of atoms)) |
| --- | --- | --- | --- | --- | --- | --- | --- | --- |
| Main | 6.21 | 6.21 | 93.34 | 105.75 | 1.19 | 24.55 | 15.76 | 18.59 |
| Repeated | 6.27 | 6.27 | 93.12 | 105.67 | 1.19 | 24.59 | 15.76 | 18.59 |

The fit over volume was repeated without an outer volume.

| Fit | B (GPa) | α volume (10⁻⁶/K) |
| --- | --- | --- |
| All volumes | 19.81 | 124.42 |
| Without the smallest | 19.69 | 125.15 |
| Without the largest | 20.02 | 122.31 |

The potential was tested against r²SCAN+rVV10 (with parallel spins, and U = 2.20 eV on Mn, from the calculation of U) in a cell of 26 atoms of S1, at rest and with every atom moved at random by about 0.06 Å along each axis, one way and then the opposite way. The part of the forces that changes sign is harmonic, and the part that keeps its sign is anharmonic.

| Part | DFT's rms force (eV/Å) | The potential's over DFT's, by least squares | Rms miss |
| --- | --- | --- | --- |
| Harmonic | 2.5688 | 0.99 | 4% |
| Anharmonic | 0.6890 | 0.94 | 10% |

Scaling each set of constants to match DFT gives a further row. The expansion goes as the cubic constants over the square of the harmonic ones, γ as their plain ratio, B as the harmonic ones, and the entropy as −1.5R times their logarithm.

| Value | Source | Arithmetic | Change |
| --- | --- | --- | --- |
| Volume expansion, first order (10⁻⁶/K) | supercell, mesh and strain | 105.67 − 105.75 | −0.08 |
| Volume expansion, first order (10⁻⁶/K) | the two theories | 124.42 − 105.75 | 18.67 |
| Volume expansion, first order (10⁻⁶/K) | the potential against DFT | 105.75 × (0.99²/0.94 − 1) | 4.51 |
| Volume expansion, quasi-harmonic over volume (10⁻⁶/K) | the two theories | 105.75 − 124.42 | −18.67 |
| Volume expansion, quasi-harmonic over volume (10⁻⁶/K) | the fit's range | 122.31 − 124.42 | −2.11 |
| Volume expansion, quasi-harmonic over volume (10⁻⁶/K) | the potential against DFT | 124.42 × (0.99²/0.94 − 1) | 5.31 |
| Grüneisen parameter, αBV/Cv | supercell, mesh and strain | 1.19 − 1.19 | 0.00 |
| Grüneisen parameter, αBV/Cv | the two theories | 18.67 × 0.0112, which is BV/Cv in 10⁶ K | 0.21 |
| Grüneisen parameter, αBV/Cv | the potential against DFT | 1.19 × (0.99/0.94 − 1) | 0.06 |
| Cp (J/(K mol of atoms)) | supercell, mesh and strain | 15.76 − 15.76 | 0.00 |
| Cp (J/(K mol of atoms)) | the expansion's bar | 2 × 19.21/105.75 × 0.65, which is Cp − Cv | 0.24 |
| Vibrational entropy (J/(K mol of atoms)) | supercell, mesh and strain | 18.59 − 18.59 | 0.00 |
| Vibrational entropy (J/(K mol of atoms)) | the potential against DFT | 1.5R × ln 0.99 | −0.13 |
| Static bulk modulus (GPa) | supercell, mesh and strain | 24.59 − 24.55 | 0.04 |
| Static bulk modulus (GPa) | the potential against DFT | 24.55 × (1/0.99 − 1) | 0.25 |
| Bulk modulus, quasi-harmonic over volume (GPa) | the fit's range | 20.02 − 19.81 | 0.21 |
| Bulk modulus, quasi-harmonic over volume (GPa) | the potential against DFT | 19.81 × (1/0.99 − 1) | 0.20 |

A value's bar is the root of the sum of the squares of its changes, and at least one in the last place that is printed.

### The polymorph's values

| At 300 K | Value | Error bar | The bar covers |
| --- | --- | --- | --- |
| Volume expansion, first order (10⁻⁶/K) | 105.7 | ±19.2 | supercell, mesh and strain; the two theories; the potential against DFT |
| Volume expansion, quasi-harmonic over volume (10⁻⁶/K) | 124.4 | ±19.5 | the two theories; the fit's range; the potential against DFT |
| Grüneisen parameter, αBV/Cv | 1.19 | ±0.22 | supercell, mesh and strain; the two theories; the potential against DFT |
| Cp (J/(K mol of atoms)) | 15.76 | ±0.24 | supercell, mesh and strain; the expansion's bar |
| Vibrational entropy (J/(K mol of atoms)) | 18.59 | ±0.13 | supercell, mesh and strain; the potential against DFT |
| Static bulk modulus (GPa) | 24.6 | ±0.3 | supercell, mesh and strain; the potential against DFT |
| Bulk modulus, quasi-harmonic over volume (GPa) | 19.8 | ±0.3 | the fit's range; the potential against DFT |
| Cp (J/(g K)) | 0.751 | ±0.011 | supercell, mesh and strain; the expansion's bar |
| Debye temperature of the hot limit, from the mean square frequency (K) | 1395 | not calculated | nothing |

The linear expansion of S1 at 300 K, to first order and in 10⁻⁶/K, is:

| Run | Along a | Along b | Along c | Least principal value | Middle | Greatest |
| --- | --- | --- | --- | --- | --- | --- |
| Main | 6.2 | 6.2 | 93.3 | 6.2 | 6.2 | 93.3 |
| Repeated with other settings | 6.3 | 6.3 | 93.1 | 6.3 | 6.3 | 93.1 |

As a test, six supercells were drawn from the harmonic phonons' own distribution of displacements, with zero-point motion. This is the rms force that the harmonic constants miss in them, as a share of the whole, at the first of 100, 300 and 600 K where it passes 40%. The test's supercell is smaller than the phonons', and has harmonic constants of its own. A large share need not shift an element's mean frequency much.

| T (K) | All atoms of S1 | N | O | Mn | Sn |
| --- | --- | --- | --- | --- | --- |
| 600 | 48% | 35% | 56% | 45% | 31% |

No bar covers anharmonicity beyond the quasi-harmonic level or the functional's error. The test against DFT enters only as overall ratios of the forces in a fixed cell, and strains nothing, so the potential's error can be far over these bars, most of all in the bulk modulus. The potential has no spins, so magnetic order, its heat capacity and its coupling to the lattice are left out. In S1 48% of the rms force at 600 K isn't harmonic, so its values at that temperature and above are rough. No separate long-range electric term is added to the phonons, so the splitting of longitudinal from transverse optical modes is missing at Γ and rough near it. Values above room temperature assume that the phase survives.

## Optical properties of MnSnN6O18 in polymorph S1

It is one ordered structure, in space group P3.

#### Set-up

The cell has 26 atoms, and these vectors in Å, which fix the axes x, y and z and all fractional coordinates: a₁ = (0.0000, 0.0000, 5.0794); a₂ = (8.1850, 0.0000, 0.0000); a₃ = (-4.0925, 7.0884, 0.0000). The ground state is that of r²SCAN+rVV10 in VASP, at 600 eV on a 5×4×4 mesh, with 167 valence electrons. A Hubbard U − J of 2.2 eV on the d shell of Mn is added, as calculated in VASP for this composition, chosen within the range tried to match HSE06's moment, and the structure is kept as it was relaxed, without a U and with the relaxation's own spins. The spins are parallel, as in the relaxation, which need not be the lowest order.

(This output is printed above, under “Charges and bonding of MnSnN6O18 in polymorph S1”.)

Its density was then held while many empty bands were found on other meshes. ε₂ is the sum of the squared dipoles of all the vertical transitions at each energy, integrated by tetrahedra, and ε₁ follows from it by the Kramers–Kronig relation. This treats electrons and holes as independent, so it has no excitons, no local fields and no transitions that need a phonon. These are the optical run's main settings.

```
ENCUT = 600
NBANDS = 183
ISMEAR = -5
SIGMA = 0.03
ISPIN = 2
LDAU = True
LDAUL = -1 -1 2 -1
LDAUU = 0.0 0.0 2.2 0.0
METAGGA = R2SCAN
LUSE_VDW = True
BPARAM = 11.95
CPARAM = 0.0093
ICHARG = 11
LOPTICS = True
OMEGAMAX = 120
NEDOS = 12001
CSHIFT = 1e-06
```

#### Convergence

On the 4×3×3 mesh VASP's real part begins with the static tensor:

```
  frequency dependent      REAL DIELECTRIC FUNCTION (independent particle, no local field effects) density-density
     E(ev)        X           Y           Z          XY          YZ          ZX
    0.000000    3.793850    3.793850    2.183084    0.000000   -0.000000    0.000000
```

On the 6×4×4 mesh VASP's real part begins with the static tensor:

```
  frequency dependent      REAL DIELECTRIC FUNCTION (independent particle, no local field effects) density-density
     E(ev)        X           Y           Z          XY          YZ          ZX
    0.000000    3.822645    3.822645    2.201066    0.000000   -0.000000   -0.000000
```

| Mesh | Distinct points | Bands | Complete to (eV) | Least direct gap (eV) | ε₁(0) along x | Along y | Along z | Mean |
| --- | --- | --- | --- | --- | --- | --- | --- | --- |
| 4×3×3 | 11 | 184 | 27.14 | 2.486 | 3.794 | 3.794 | 2.183 | 3.257 |
| 6×4×4 | 20 | 192 | 28.51 | 2.485 | 3.823 | 3.823 | 2.201 | 3.282 |

A run is complete up to its top band's lowest level, measured from the valence top. VASP rounds the number of bands up to suit its processors, so two meshes can have unlike numbers. The finer mesh is the one used from here on. As a check, the static limit was also summed directly from the dipoles at the mesh's points, as ε = 1 + (8π e²/V) Σ w r²/ΔE, where r² is the squared dipole as a mean over x, y and z, with e² = 14.400 eV Å, V = 294.70 Å³ and w each point's weight with its spins. That gives 3.270, against 3.282 from VASP. Up to 25 eV, where both runs are complete, this sum is 3.166 on the coarser mesh and 3.166 on the finer. The table shows how this sum and the oscillator strengths build up with the transitions' energy.

| Up to (eV) | ε₁(0) so far | Electrons' worth of strength |
| --- | --- | --- |
| 3 | 1.025 | 0.04 |
| 4 | 1.107 | 0.26 |
| 5 | 1.325 | 1.28 |
| 6 | 1.776 | 4.20 |
| 7 | 2.066 | 6.78 |
| 8 | 2.127 | 7.50 |
| 9 | 2.195 | 8.54 |
| 10 | 2.282 | 10.25 |
| 12 | 2.431 | 14.03 |
| 14 | 2.554 | 18.48 |
| 16 | 2.724 | 26.61 |
| 18 | 2.873 | 35.78 |
| 20 | 3.003 | 45.84 |
| 22 | 3.093 | 54.25 |
| 24 | 3.145 | 60.09 |
| 26 | 3.182 | 64.95 |
| 28 | 3.207 | 68.82 |
| 30 | 3.226 | 72.17 |
| all | 3.270 | 86.05 |

A complete set of bands would give about the cell's 167 electrons, so 81 are missing, all in transitions above 28.51 eV. One electron's strength at the energy ΔE adds (4π e² ħ²/mV)/ΔE² = 4.68 eV²/ΔE² to the static permittivity. So the permittivity here is too low, by at most 81 × 4.68/28.51² = 0.47, and by less as far as those transitions lie higher.

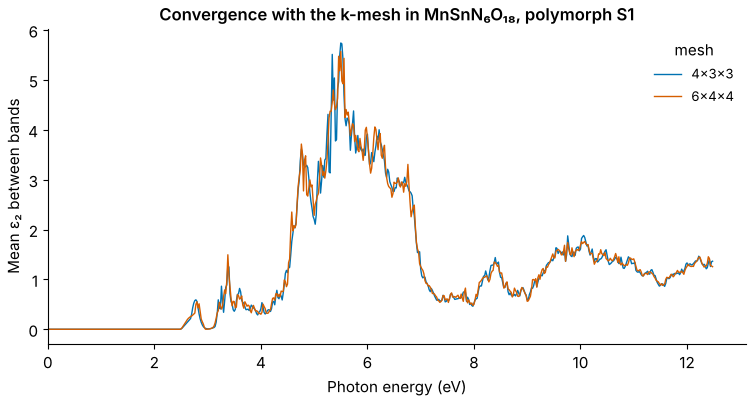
The mean ε₂ of transitions between bands on each k-mesh, as calculated, with no shift and no further smoothing.

#### The gap

The band edges were sought on the finer mesh and in a further run at the held density, at Γ and at the points where the band edges lay without a U. These are VASP's levels in eV round the gap, where the edges and the least direct gap lie.

```
 spin component 1
 k-point     3 :       0.3333    0.0000    0.0000
  band No.  band energies     occupation
     85       1.6921      1.00000
     86       1.7218      1.00000
     87       4.2131      0.00000
     88       4.7562      0.00000
 spin component 2
 k-point     3 :       0.0000    0.0000    0.0000
  band No.  band energies     occupation
     80       0.8520      1.00000
     81       0.8521      1.00000
     82       4.1334      0.00000
     83       5.0753      0.00000
 spin component 1
 k-point     1 :       0.1667    0.0000    0.0000
  band No.  band energies     occupation
     85       1.6873      1.00000
     86       1.7173      1.00000
     87       4.2027      0.00000
     88       4.9976      0.00000
```

So r²SCAN+rVV10+U has the valence top at (0.333, 0, 0), spin 1 and the conduction bottom at Γ, spin 2, and its gap is 4.1334 − 1.7218 = 2.412 eV. The least direct gap is 2.485 eV, at (0.167, 0, 0), spin 1.

A semilocal functional tends to make gaps too narrow, so the levels were calculated again in the hybrid HSE06, with no U. A gap needs fewer k-points than a spectrum does. It was run at 500 eV on a 3×2×2 mesh, with the points where the band edges lay without a U added at no weight where the mesh lacks them. r²SCAN+U was run first with the same settings and no rVV10, to give the starting orbitals and a gap to compare with.

```
 spin component 1
 k-point     1 :       0.0000    0.0000    0.0000
  band No.  band energies     occupation
     85       1.7000      1.00000
     86       1.7000      1.00000
     87       4.2112      0.00000
     88       5.2065      0.00000
 k-point     2 :       0.3333    0.0000    0.0000
  band No.  band energies     occupation
     85       1.6920      1.00000
     86       1.7219      1.00000
     87       4.2277      0.00000
     88       4.7723      0.00000
 k-point     3 :       0.0000    0.5000    0.0000
  band No.  band energies     occupation
     85       1.6153      1.00000
     86       1.6901      1.00000
     87       4.4992      0.00000
     88       4.7998      0.00000
 k-point     4 :       0.3333    0.5000    0.0000
  band No.  band energies     occupation
     85       1.5930      1.00000
     86       1.6706      1.00000
     87       4.5097      0.00000
     88       4.8737      0.00000
 k-point     5 :       0.4000    0.0000    0.0000
  band No.  band energies     occupation
     85       1.6986      1.00000
     86       1.7187      1.00000
     87       4.2320      0.00000
     88       4.7172      0.00000
 spin component 2
 k-point     1 :       0.0000    0.0000    0.0000
  band No.  band energies     occupation
     80       0.8579      1.00000
     81       0.8579      1.00000
     82       4.1478      0.00000
     83       5.0816      0.00000
 k-point     2 :       0.3333    0.0000    0.0000
  band No.  band energies     occupation
     80       0.8226      1.00000
     81       0.8789      1.00000
     82       4.2225      0.00000
     83       4.7400      0.00000
 k-point     3 :       0.0000    0.5000    0.0000
  band No.  band energies     occupation
     80       0.7058      1.00000
     81       0.7581      1.00000
     82       4.4945      0.00000
     83       4.7476      0.00000
 k-point     4 :       0.3333    0.5000    0.0000
  band No.  band energies     occupation
     80       0.6558      1.00000
     81       0.7908      1.00000
     82       4.4678      0.00000
     83       4.8201      0.00000
 k-point     5 :       0.4000    0.0000    0.0000
  band No.  band energies     occupation
     80       0.8356      1.00000
     81       0.8721      1.00000
     82       4.2456      0.00000
     83       4.6655      0.00000
```

Its gap is 4.1478 − 1.7219 = 2.426 eV, and its least direct gap among these few points 2.506 eV. The hybrid then took these settings and cycles.

```
ENCUT = 500
NBANDS = 96
ISPIN = 2
GGA = PE
LHFCALC = True
HFSCREEN = 0.20787
PRECFOCK = Fast
```

```
       N       E                     dE             d eps       ncg     rms          rms(c)
DAV:   1    -0.219306052743E+03   -0.21931E+03   -0.22575E+00  2560   0.159E+01    0.989E-01
DAV:   2    -0.219356642725E+03   -0.50590E-01   -0.34698E-01  3840   0.397E+00    0.808E-01
DAV:   3    -0.219355939087E+03    0.70364E-03   -0.21406E-02  3824   0.918E-01    0.574E-01
DAV:   4    -0.219355067514E+03    0.87157E-03   -0.42461E-03  3328   0.432E-01    0.410E-01
DAV:   5    -0.219354626024E+03    0.44149E-03   -0.39421E-04  1408   0.259E-01    0.299E-01
DAV:   6    -0.219354351097E+03    0.27493E-03   -0.30583E-04  1440   0.252E-01    0.219E-01
DAV:   7    -0.219354223077E+03    0.12802E-03   -0.25254E-04  1440   0.261E-01
   1 F= -.21935422E+03 E0= -.21935422E+03  d E =-.540472E-59  mag=     5.0000
```

These are its levels at every point that was run.

```
 spin component 1
 k-point     1 :       0.0000    0.0000    0.0000
  band No.  band energies     occupation
     85       0.9801      1.00000
     86       0.9802      1.00000
     87       4.6665      0.00000
     88       5.8055      0.00000
 k-point     2 :       0.3333    0.0000    0.0000
  band No.  band energies     occupation
     85       0.9736      1.00000
     86       1.0012      1.00000
     87       4.6698      0.00000
     88       5.3160      0.00000
 k-point     3 :       0.0000    0.5000    0.0000
  band No.  band energies     occupation
     85       0.9189      1.00000
     86       0.9804      1.00000
     87       4.9645      0.00000
     88       5.3583      0.00000
 k-point     4 :       0.3333    0.5000    0.0000
  band No.  band energies     occupation
     85       0.9073      1.00000
     86       0.9660      1.00000
     87       4.9556      0.00000
     88       5.4358      0.00000
 k-point     5 :       0.4000    0.0000    0.0000
  band No.  band energies     occupation
     85       0.9799      1.00000
     86       0.9986      1.00000
     87       4.6708      0.00000
     88       5.2610      0.00000
 spin component 2
 k-point     1 :       0.0000    0.0000    0.0000
  band No.  band energies     occupation
     80      -0.1109      1.00000
     81      -0.1109      1.00000
     82       4.5929      0.00000
     83       5.6419      0.00000
 k-point     2 :       0.3333    0.0000    0.0000
  band No.  band energies     occupation
     80      -0.1497      1.00000
     81      -0.0903      1.00000
     82       4.6613      0.00000
     83       5.2584      0.00000
 k-point     3 :       0.0000    0.5000    0.0000
  band No.  band energies     occupation
     80      -0.2669      1.00000
     81      -0.2147      1.00000
     82       4.9552      0.00000
     83       5.2833      0.00000
 k-point     4 :       0.3333    0.5000    0.0000
  band No.  band energies     occupation
     80      -0.3231      1.00000
     81      -0.1802      1.00000
     82       4.9119      0.00000
     83       5.3577      0.00000
 k-point     5 :       0.4000    0.0000    0.0000
  band No.  band energies     occupation
     80      -0.1364      1.00000
     81      -0.0976      1.00000
     82       4.6813      0.00000
     83       5.1840      0.00000
```

The valence top lies at (0.333, 0, 0) in spin 1 and the conduction bottom at Γ in spin 2, so the gap is 4.5929 − 1.0012 = 3.592 eV. Among these points the least direct gap is 3.669 eV, at (0.333, 0, 0). At the same settings the hybrid thus changes the gap by +1.166 eV. Those settings, with no rVV10, a lower cutoff and fewer points, take the gap from r²SCAN+rVV10+U's 2.412 to 2.426 eV, which no error bar here covers. Against the gap of the spectrum's own bands, HSE06's lies 3.5917 − 2.4116 = 1.1801 eV higher. Moving all their empty levels up by that puts their least direct gap at 2.485 + 1.180 = 3.67 eV.

These are the gaps within each spin, from the levels of those two runs.

| Spin | r²SCAN+U (eV) | HSE06 (eV) | Change |
| --- | --- | --- | --- |
| 1 | 2.489 | 3.665 | +1.176 |
| 2 | 3.269 | 4.684 | +1.415 |

So one shift doesn't suit every transition. The table of error bars also has the values with all of them moved by 1.415 eV, which shows what that could do to the permittivity and index, and doesn't apply to the edge.

For an error bar both were run again on a 2×2×2 mesh. First r²SCAN+U, then HSE06:

```
 spin component 1
 k-point     5 :       0.4000    0.0000    0.0000
  band No.  band energies     occupation
     85       1.6986      1.00000
     86       1.7188      1.00000
     87       4.2320      0.00000
     88       4.7172      0.00000
 spin component 2
 k-point     1 :       0.0000    0.0000    0.0000
  band No.  band energies     occupation
     80       0.8579      1.00000
     81       0.8579      1.00000
     82       4.1478      0.00000
     83       5.0816      0.00000
```

```
 spin component 1
 k-point     5 :       0.4000    0.0000    0.0000
  band No.  band energies     occupation
     85       0.9791      1.00000
     86       0.9978      1.00000
     87       4.6707      0.00000
     88       5.2608      0.00000
 spin component 2
 k-point     1 :       0.0000    0.0000    0.0000
  band No.  band energies     occupation
     80      -0.1111      1.00000
     81      -0.1111      1.00000
     82       4.5931      0.00000
     83       5.6417      0.00000
```

Here the gaps are 4.1478 − 1.7188 = 2.429 eV and 4.5931 − 0.9978 = 3.595 eV, so the hybrid's change is +1.166 eV. HSE06's gaps on the two meshes differ by |3.5917 − 3.5953| = 0.0036 eV.

Spin–orbit coupling was left out, since without a U no p, d or f shell of arsenic or a heavier element makes up 5% of either band edge.

#### Which transitions are allowed

A transition's oscillator strength along an axis is f = ΔE |r|² / (ħ²/2m), with r the dipole between its two states, read from VASP's file WAVEDER. It is added up over degenerate levels, for one spin. ħ²/2m is 3.810 eV Å². Here and below, physical constants are CODATA's. V1 is the highest filled band and C1 the lowest empty one. Here a transition counts as allowed if f reaches 0.05 along some axis, as forbidden if it stays under 0.001, and as weak in between. These are the lowest at the points of the further run, among those from at most the 11 highest filled bands to at most the 7 lowest empty ones, with r²SCAN+rVV10+U's own energies.

At (0.167, 0, 0):

| ΔE (eV) | Spin | From | To | r² along x, y, z (Å²) | f along x | f along y | f along z | Kind |
| --- | --- | --- | --- | --- | --- | --- | --- | --- |
| 2.485 | 1 | V1 (O p 49% and Mn d 47%) | C1 (O p 42%, N p 37% and Sn s 12%) | 0.0252, 0.0253, 0.0000 | 0.0165 | 0.0165 | 0.0000 | weak |
| 2.515 | 1 | V2 (Mn d 49% and O p 47%) | C1 (O p 42%, N p 37% and Sn s 12%) | 0.0270, 0.0269, 0.0000 | 0.0178 | 0.0178 | 0.0000 | weak |
| 3.280 | 1 | V1 (O p 49% and Mn d 47%) | C2 (O p 53% and N p 35%) | 0.0127, 0.0128, 0.0000 | 0.0110 | 0.0110 | 0.0000 | weak |
| 3.281 | 2 | V1 (O p 98%) | C1 (O p 41%, N p 38% and Sn s 11%) | 0.0060, 0.0060, 0.0000 | 0.0051 | 0.0051 | 0.0000 | weak |
| 3.310 | 1 | V2 (Mn d 49% and O p 47%) | C2 (O p 53% and N p 35%) | 0.0364, 0.0363, 0.0000 | 0.0316 | 0.0316 | 0.0000 | weak |
| 3.336 | 2 | V2 (O p 97%) | C1 (O p 41%, N p 38% and Sn s 11%) | 0.0062, 0.0062, 0.0000 | 0.0054 | 0.0054 | 0.0000 | weak |
| 3.358 | 1 | V3 (O p 97%) | C1 (O p 42%, N p 37% and Sn s 12%) | 0.0045, 0.0045, 0.0000 | 0.0040 | 0.0040 | 0.0000 | weak |
| 3.414 | 2 | V3 (O p 97%) | C1 (O p 41%, N p 38% and Sn s 11%) | 0.0041, 0.0041, 0.0000 | 0.0037 | 0.0037 | 0.0000 | weak |
| 3.429 | 1 | V1 (O p 49% and Mn d 47%) | C3 (O p 53% and N p 40%) | 0.0000, 0.0000, 0.0379 | 0.0000 | 0.0000 | 0.0341 | weak |
| 3.437 | 1 | V4 (O p 97%) | C1 (O p 42%, N p 37% and Sn s 12%) | 0.0149, 0.0149, 0.0000 | 0.0134 | 0.0134 | 0.0000 | weak |
| 3.446 | 1 | V1 (O p 49% and Mn d 47%) | C4 (O p 53% and N p 41%) | 0.0390, 0.0390, 0.0000 | 0.0353 | 0.0353 | 0.0000 | weak |
| 3.459 | 1 | V2 (Mn d 49% and O p 47%) | C3 (O p 53% and N p 40%) | 0.0519, 0.0519, 0.0000 | 0.0471 | 0.0471 | 0.0000 | weak |

At (0.4, 0, 0):

| ΔE (eV) | Spin | From | To | r² along x, y, z (Å²) | f along x | f along y | f along z | Kind |
| --- | --- | --- | --- | --- | --- | --- | --- | --- |
| 2.498 | 1 | V1 (O p 49% and Mn d 48%) | C1 (O p 44%, N p 32% and Sn s 14%) | 0.0625, 0.0627, 0.0000 | 0.0410 | 0.0411 | 0.0000 | weak |
| 2.518 | 1 | V2 (Mn d 49% and O p 47%) | C1 (O p 44%, N p 32% and Sn s 14%) | 0.0629, 0.0628, 0.0000 | 0.0416 | 0.0415 | 0.0000 | weak |
| 2.983 | 1 | V1 (O p 49% and Mn d 48%) | C2 (O p 47% and N p 43%) | 0.0035, 0.0035, 0.0000 | 0.0027 | 0.0027 | 0.0000 | weak |
| 3.003 | 1 | V2 (Mn d 49% and O p 47%) | C2 (O p 47% and N p 43%) | 0.0115, 0.0115, 0.0000 | 0.0091 | 0.0090 | 0.0000 | weak |
| 3.357 | 1 | V1 (O p 49% and Mn d 48%) | C3 (O p 53% and N p 41%) | 0.0000, 0.0000, 0.0454 | 0.0000 | 0.0000 | 0.0400 | weak |
| 3.361 | 1 | V1 (O p 49% and Mn d 48%) | C4 (O p 52% and N p 41%) | 0.0676, 0.0676, 0.0000 | 0.0596 | 0.0596 | 0.0000 | allowed |
| 3.365 | 2 | V1 (O p 97%) | C1 (O p 44%, N p 33% and Sn s 14%) | 0.0071, 0.0071, 0.0000 | 0.0063 | 0.0063 | 0.0000 | weak |
| 3.377 | 1 | V2 (Mn d 49% and O p 47%) | C3 (O p 53% and N p 41%) | 0.0719, 0.0719, 0.0000 | 0.0638 | 0.0638 | 0.0000 | allowed |
| 3.381 | 1 | V2 (Mn d 49% and O p 47%) | C4 (O p 52% and N p 41%) | 0.0000, 0.0000, 0.0396 | 0.0000 | 0.0000 | 0.0352 | weak |
| 3.401 | 2 | V2 (O p 97%) | C1 (O p 44%, N p 33% and Sn s 14%) | 0.0038, 0.0038, 0.0000 | 0.0034 | 0.0034 | 0.0000 | weak |
| 3.426 | 1 | V3 (O p 93%) | C1 (O p 44%, N p 32% and Sn s 14%) | 0.0154, 0.0154, 0.0000 | 0.0139 | 0.0139 | 0.0000 | weak |
| 3.501 | 1 | V4 (O p 95%) | C1 (O p 44%, N p 32% and Sn s 14%) | 0.0145, 0.0145, 0.0000 | 0.0133 | 0.0134 | 0.0000 | weak |

At Γ:

| ΔE (eV) | Spin | From | To | r² along x, y, z (Å²) | f along x | f along y | f along z | Kind |
| --- | --- | --- | --- | --- | --- | --- | --- | --- |
| 2.498 | 1 | V1+2 (O p 48% and Mn d 48%) | C1 (O p 41%, N p 38% and Sn s 12%) | 0.0267, 0.0267, 0.0000 | 0.0175 | 0.0175 | 0.0000 | weak |
| 3.281 | 2 | V1+2 (O p 98%) | C1 (N p 40%, O p 40% and Sn s 11%) | 0.0102, 0.0102, 0.0000 | 0.0088 | 0.0088 | 0.0000 | weak |
| 3.376 | 1 | V3+4 (O p 97%) | C1 (O p 41%, N p 38% and Sn s 12%) | 0.0163, 0.0163, 0.0000 | 0.0145 | 0.0145 | 0.0000 | weak |
| 3.425 | 2 | V3+4 (O p 96%) | C1 (N p 40%, O p 40% and Sn s 11%) | 0.0085, 0.0085, 0.0000 | 0.0077 | 0.0077 | 0.0000 | weak |
| 3.500 | 1 | V1+2 (O p 48% and Mn d 48%) | C2+3 (O p 54% and N p 41%) | 0.0758, 0.0757, 0.0570 | 0.0697 | 0.0696 | 0.0524 | allowed |
| 3.555 | 1 | V1+2 (O p 48% and Mn d 48%) | C4 (O p 62% and N p 34%) | 0.0759, 0.0760, 0.0000 | 0.0708 | 0.0709 | 0.0000 | allowed |
| 3.599 | 1 | V1+2 (O p 48% and Mn d 48%) | C5+6 (O p 53% and N p 39%) | 0.0143, 0.0142, 0.0095 | 0.0135 | 0.0135 | 0.0090 | weak |
| 3.782 | 1 | V5+6 (O p 68% and Mn d 28%) | C1 (O p 41%, N p 38% and Sn s 12%) | 0.0132, 0.0132, 0.0000 | 0.0131 | 0.0132 | 0.0000 | weak |
| 3.792 | 1 | V1+2 (O p 48% and Mn d 48%) | C7 (O p 39%, Sn s 22%, N p 17% and O s 14%) | 0.0328, 0.0328, 0.0000 | 0.0326 | 0.0326 | 0.0000 | weak |
| 3.809 | 1 | V7 (O p 51% and Mn d 47%) | C1 (O p 41%, N p 38% and Sn s 12%) | 0.0000, 0.0000, 0.0012 | 0.0000 | 0.0000 | 0.0012 | weak |
| 3.911 | 2 | V5 (O p 97%) | C1 (N p 40%, O p 40% and Sn s 11%) | 0.0000, 0.0000, 0.0330 | 0.0000 | 0.0000 | 0.0338 | weak |
| 4.041 | 1 | V8 (O p 90%) | C1 (O p 41%, N p 38% and Sn s 12%) | 0.0000, 0.0000, 0.0486 | 0.0000 | 0.0000 | 0.0515 | allowed |

The lowest transition, at (0.167, 0, 0), goes from O p 49% and Mn d 47% to O p 42%, N p 37% and Sn s 12%. It is weak, with f = 0.017 along y. The lowest allowed one at the points listed lies 0.876 eV higher, at (0.4, 0, 0).

#### The spectrum

These are rows of VASP's imaginary part, every 0.1 eV and then every 0.5, on the 6×4×4 mesh, from just under the gap, before any shift.

```
  frequency dependent IMAGINARY DIELECTRIC FUNCTION (independent particle, no local field effects) density-density
     E(ev)      X         Y         Z        XY        YZ        ZX
    2.200000    0.000000    0.000000    0.000000    0.000000    0.000000    0.000000
    2.300000    0.000000    0.000000    0.000000    0.000000    0.000000    0.000000
    2.400000    0.000000    0.000000    0.000000    0.000000    0.000000    0.000000
    2.500000    0.009094    0.009094    0.001459   -0.000000   -0.000000   -0.000000
    2.600000    0.224241    0.224241    0.042336    0.000000   -0.000000    0.000000
    2.700000    0.321668    0.321668    0.142247    0.000000    0.000000    0.000000
    2.800000    0.677630    0.677630    0.328849    0.000000    0.000000    0.000000
    2.900000    0.138051    0.138051    0.160490    0.000000    0.000000   -0.000000
    3.000000    0.003146    0.003146    0.000248    0.000000   -0.000000   -0.000000
    3.100000    0.047944    0.047944    0.007187    0.000000   -0.000000   -0.000000
    3.200000    0.443655    0.443655    0.220423    0.000000   -0.000000   -0.000000
    3.300000    0.823786    0.823786    0.544135    0.000000    0.000000    0.000000
    3.400000    1.436150    1.436150    0.356471    0.000000    0.000000    0.000000
    3.500000    0.695740    0.695740    0.182271    0.000000   -0.000000   -0.000000
    3.600000    0.840860    0.840860    0.140356    0.000000    0.000000   -0.000000
    3.700000    0.773196    0.773196    0.085169    0.000000   -0.000000    0.000000
    3.800000    0.538776    0.538776    0.068176    0.000000    0.000000    0.000000
    3.900000    0.532516    0.532516    0.063191   -0.000000   -0.000000    0.000000
    4.000000    0.356569    0.356569    0.182490    0.000000   -0.000000   -0.000000
    4.100000    0.356594    0.356594    0.162914    0.000000   -0.000000   -0.000000
    4.200000    0.715133    0.715133    0.153054    0.000000   -0.000000   -0.000000
    4.300000    1.023970    1.023970    0.140457    0.000000    0.000000   -0.000000
    4.400000    1.035274    1.035274    0.198795    0.000000    0.000000    0.000000
    4.500000    1.213650    1.213650    0.247141    0.000000    0.000000   -0.000000
    4.600000    2.746323    2.746323    0.446315    0.000000    0.000000   -0.000000
    4.700000    4.056966    4.056966    0.491034    0.000000    0.000000   -0.000000
    4.800000    3.828832    3.828832    0.494230   -0.000000   -0.000000    0.000000
    4.900000    3.693606    3.693606    0.523091    0.000000    0.000000    0.000000
    5.000000    3.125427    3.125427    0.471334    0.000000    0.000000    0.000000
    5.100000    4.265946    4.265946    0.488699    0.000000   -0.000000    0.000000
    5.200000    4.140233    4.140233    0.495864    0.000000   -0.000000   -0.000000
    5.300000    6.233613    6.233613    0.644876    0.000000   -0.000000    0.000000
    5.400000    6.200094    6.200094    0.926497    0.000000    0.000000    0.000000
    5.500000    7.898964    7.898964    1.303352    0.000000    0.000000   -0.000000
    5.600000    6.574307    6.574307    0.881730    0.000000    0.000000    0.000000
    5.700000    5.643764    5.643764    0.689138    0.000000   -0.000000    0.000000
    5.800000    5.263317    5.263317    0.737090    0.000000    0.000000    0.000000
    5.900000    5.152561    5.152561    0.563384    0.000000   -0.000000    0.000000
    6.000000    5.509906    5.509906    0.587759    0.000000   -0.000000    0.000000
    6.100000    5.024420    5.024420    0.578230    0.000000    0.000000    0.000000
    6.200000    5.147001    5.147001    0.433671    0.000000    0.000000    0.000000
    6.300000    5.133271    5.133271    0.577870    0.000000    0.000000   -0.000000
    6.400000    4.085121    4.085121    0.479215    0.000000   -0.000000    0.000000
    6.500000    4.136288    4.136288    0.581590    0.000000   -0.000000   -0.000000
    6.600000    3.984612    3.984612    0.618221    0.000000   -0.000000   -0.000000
    6.700000    4.159474    4.159474    0.935255    0.000000   -0.000000    0.000000
    6.800000    3.642672    3.642672    0.508867    0.000000   -0.000000   -0.000000
    6.900000    2.800776    2.800776    0.639078    0.000000   -0.000000    0.000000
    7.000000    1.561646    1.561646    0.619375    0.000000    0.000000   -0.000000
    7.100000    1.124480    1.124480    0.495419    0.000000    0.000000   -0.000000
    7.200000    0.954895    0.954895    0.527924    0.000000    0.000000    0.000000
    7.300000    0.769422    0.769422    0.356190    0.000000    0.000000   -0.000000
    7.400000    0.653716    0.653716    0.426574    0.000000   -0.000000    0.000000
    7.500000    0.669516    0.669516    0.517221    0.000000    0.000000   -0.000000
    7.600000    0.676204    0.676204    0.534304    0.000000    0.000000    0.000000
    7.700000    0.827158    0.827158    0.453159    0.000000    0.000000    0.000000
    7.800000    0.612325    0.612325    0.345601    0.000000    0.000000    0.000000
    7.900000    0.622858    0.622858    0.505100    0.000000   -0.000000    0.000000
    8.000000    0.602371    0.602371    0.274692    0.000000   -0.000000    0.000000
    8.100000    1.184441    1.184441    0.499470    0.000000   -0.000000    0.000000
    8.200000    1.301518    1.301518    0.543487    0.000000    0.000000    0.000000
    8.300000    1.294319    1.294319    0.365576    0.000000   -0.000000    0.000000
    8.400000    1.706265    1.706265    0.606647    0.000000   -0.000000    0.000000
    8.500000    1.531437    1.531437    0.333896    0.000000    0.000000   -0.000000
    8.600000    1.251524    1.251524    0.244149    0.000000   -0.000000    0.000000
    8.700000    0.914631    0.914631    0.411335    0.000000    0.000000   -0.000000
    8.800000    0.991987    0.991987    0.332377    0.000000    0.000000    0.000000
    8.900000    1.120984    1.120984    0.289257    0.000000    0.000000   -0.000000
    9.000000    0.674742    0.674742    0.248379    0.000000   -0.000000   -0.000000
    9.100000    1.388831    1.388831    0.375215    0.000000    0.000000   -0.000000
    9.200000    1.207726    1.207726    0.609073    0.000000   -0.000000   -0.000000
    9.300000    1.573594    1.573594    0.626282    0.000000    0.000000    0.000000
    9.400000    1.659284    1.659284    0.543342   -0.000000    0.000000   -0.000000
    9.500000    1.807827    1.807827    0.638233    0.000000    0.000000    0.000000
    9.600000    2.047965    2.047965    0.701836    0.000000    0.000000    0.000000
    9.700000    2.166441    2.166441    0.889370    0.000000    0.000000    0.000000
    9.800000    1.835929    1.835929    0.886727    0.000000    0.000000    0.000000
    9.900000    1.993995    1.993995    0.675545    0.000000    0.000000    0.000000
   10.000000    2.153355    2.153355    0.783282    0.000000   -0.000000    0.000000
   10.100000    2.270568    2.270568    0.576195    0.000000    0.000000    0.000000
   10.200000    1.884055    1.884055    0.770932    0.000000    0.000000    0.000000
   10.300000    1.786688    1.786688    0.488058    0.000000    0.000000   -0.000000
   10.400000    1.974482    1.974482    0.510083    0.000000    0.000000   -0.000000
   10.500000    1.815143    1.815143    0.520893    0.000000    0.000000   -0.000000
   10.600000    1.814527    1.814527    0.496009    0.000000    0.000000   -0.000000
   10.700000    1.708303    1.708303    0.560707    0.000000   -0.000000    0.000000
   10.800000    1.712810    1.712810    0.461884    0.000000   -0.000000    0.000000
   10.900000    1.694158    1.694158    0.562313    0.000000   -0.000000    0.000000
   11.000000    1.772747    1.772747    0.737500    0.000000    0.000000   -0.000000
   11.100000    1.370825    1.370825    0.782244    0.000000    0.000000   -0.000000
   11.200000    1.239218    1.239218    0.854001    0.000000    0.000000   -0.000000
   11.300000    1.276086    1.276086    0.866069    0.000000    0.000000   -0.000000
   11.400000    1.117850    1.117850    0.862609    0.000000    0.000000    0.000000
   11.500000    0.954561    0.954561    0.727490    0.000000    0.000000    0.000000
   11.600000    1.099309    1.099309    0.831330    0.000000   -0.000000    0.000000
   11.700000    1.142500    1.142500    1.013662    0.000000    0.000000   -0.000000
   11.800000    1.235587    1.235587    0.946443    0.000000   -0.000000    0.000000
   11.900000    1.265155    1.265155    0.988339    0.000000    0.000000    0.000000
   12.000000    1.431594    1.431594    0.891652    0.000000    0.000000    0.000000
   12.100000    1.390707    1.390707    1.019579    0.000000    0.000000    0.000000
   12.200000    1.476818    1.476818    1.273588    0.000000    0.000000    0.000000
   12.300000    1.332807    1.332807    1.225873    0.000000    0.000000    0.000000
   12.400000    1.540052    1.540052    1.307100    0.000000    0.000000   -0.000000
   12.500000    1.186364    1.186364    1.248067    0.000000   -0.000000    0.000000
   13.000000    1.278292    1.278292    1.099799    0.000000   -0.000000    0.000000
   13.500000    1.538083    1.538083    0.926755    0.000000   -0.000000   -0.000000
   14.000000    1.410046    1.410046    2.838315    0.000000   -0.000000   -0.000000
   14.500000    1.670229    1.670229    1.443978    0.000000   -0.000000    0.000000
   15.000000    2.367437    2.367437    1.783377    0.000000    0.000000    0.000000
   15.500000    2.066993    2.066993    1.703992    0.000000   -0.000000    0.000000
   16.000000    2.594515    2.594515    1.355690    0.000000    0.000000   -0.000000
   16.500000    2.195932    2.195932    1.252256    0.000000   -0.000000   -0.000000
   17.000000    2.315746    2.315746    1.329195    0.000000    0.000000   -0.000000
   17.500000    2.129757    2.129757    1.557475    0.000000   -0.000000    0.000000
   18.000000    2.246590    2.246590    1.725886   -0.000000    0.000000    0.000000
   18.500000    2.244097    2.244097    1.807653    0.000000    0.000000   -0.000000
   19.000000    1.948390    1.948390    1.635654    0.000000    0.000000    0.000000
   19.500000    2.118888    2.118888    1.570575    0.000000   -0.000000   -0.000000
   20.000000    1.879764    1.879764    1.640631    0.000000   -0.000000    0.000000
   20.500000    1.643582    1.643582    1.678733    0.000000    0.000000    0.000000
   21.000000    1.474566    1.474566    1.337286    0.000000    0.000000   -0.000000
   21.500000    1.345048    1.345048    1.229817   -0.000000   -0.000000   -0.000000
   22.000000    1.040829    1.040829    1.164128    0.000000   -0.000000    0.000000
   22.500000    0.844548    0.844548    1.064822    0.000000    0.000000    0.000000
   23.000000    0.950709    0.950709    0.942650    0.000000    0.000000   -0.000000
   23.500000    0.908630    0.908630    0.942006    0.000000    0.000000   -0.000000
```

Every transition under 30 eV was moved up by the 1.180 eV that brings the gap to HSE06's, with its dipole kept, and ε₁ was found again. That takes the mean static permittivity from 3.28 to 2.99, with principal values from 2.09 to 3.44.

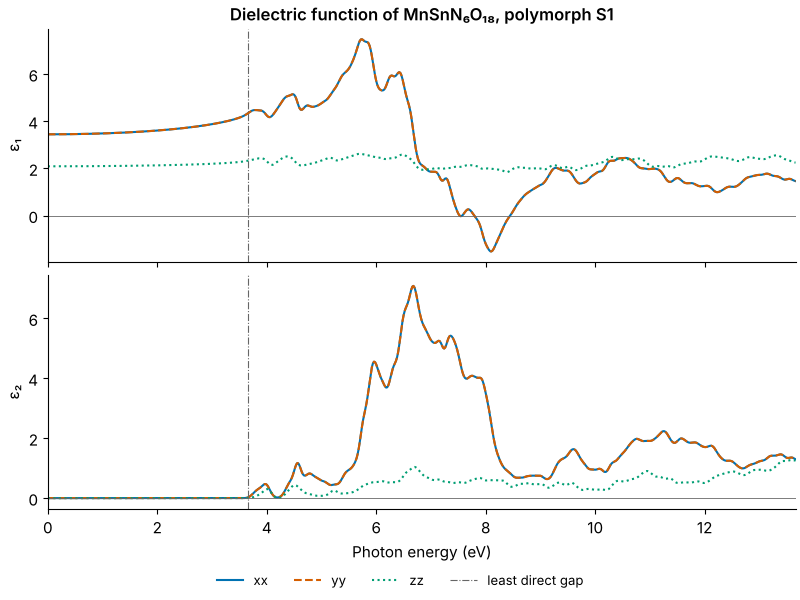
The real (top) and imaginary (bottom) diagonal parts of the dielectric tensor from independent transitions in r²SCAN+rVV10+U, moved up by 1.18 eV to HSE06's gap, smoothed by 0.05 eV.

The table gives the tensor that results, in the axes above, each value as a mean over 0.02 eV. The complex index is n + ik = √ε, the absorption coefficient is α = 4πk/λ, and the reflectance face on is |(√ε − 1)/(√ε + 1)|². In the table n, k and α are those of the mean of the tensor's diagonal, and R is the mean over its three principal polarisations.

| Energy (eV) | ε₁ xx | ε₁ yy | ε₁ zz | ε₂ xx | ε₂ yy | ε₂ zz | n | k | α (1/µm) | R (%) |
| --- | --- | --- | --- | --- | --- | --- | --- | --- | --- | --- |
| 0.0 | 3.44 | 3.44 | 2.09 | 0.00 | 0.00 | 0.00 | 1.730 | 0.000 | 0.00 | 7.1 |
| 0.5 | 3.45 | 3.45 | 2.09 | 0.00 | 0.00 | 0.00 | 1.732 | 0.000 | 0.00 | 7.1 |
| 1.0 | 3.48 | 3.48 | 2.10 | 0.00 | 0.00 | 0.00 | 1.738 | 0.000 | 0.00 | 7.2 |
| 1.5 | 3.53 | 3.53 | 2.11 | 0.00 | 0.00 | 0.00 | 1.748 | 0.000 | 0.00 | 7.3 |
| 2.0 | 3.60 | 3.60 | 2.13 | 0.00 | 0.00 | 0.00 | 1.764 | 0.000 | 0.00 | 7.6 |
| 2.5 | 3.71 | 3.71 | 2.15 | 0.00 | 0.00 | 0.00 | 1.787 | 0.000 | 0.00 | 7.9 |
| 2.7 | 3.77 | 3.77 | 2.17 | 0.00 | 0.00 | 0.00 | 1.799 | 0.000 | 0.00 | 8.0 |
| 2.8 | 3.80 | 3.80 | 2.18 | 0.00 | 0.00 | 0.00 | 1.805 | 0.000 | 0.00 | 8.1 |
| 2.9 | 3.84 | 3.84 | 2.18 | 0.00 | 0.00 | 0.00 | 1.813 | 0.000 | 0.00 | 8.2 |
| 3.0 | 3.87 | 3.87 | 2.19 | 0.00 | 0.00 | 0.00 | 1.820 | 0.000 | 0.00 | 8.3 |
| 3.1 | 3.92 | 3.92 | 2.21 | 0.00 | 0.00 | 0.00 | 1.829 | 0.000 | 0.00 | 8.5 |
| 3.2 | 3.96 | 3.96 | 2.22 | 0.00 | 0.00 | 0.00 | 1.839 | 0.000 | 0.00 | 8.6 |
| 3.3 | 4.01 | 4.01 | 2.23 | 0.00 | 0.00 | 0.00 | 1.849 | 0.000 | 0.00 | 8.8 |
| 3.4 | 4.07 | 4.07 | 2.25 | 0.00 | 0.00 | 0.00 | 1.862 | 0.000 | 0.00 | 8.9 |
| 3.5 | 4.15 | 4.15 | 2.27 | 0.00 | 0.00 | 0.00 | 1.877 | 0.000 | 0.00 | 9.1 |
| 3.6 | 4.24 | 4.24 | 2.30 | 0.00 | 0.00 | 0.00 | 1.896 | 0.000 | 0.00 | 9.4 |
| 3.7 | 4.43 | 4.43 | 2.35 | 0.04 | 0.04 | 0.01 | 1.933 | 0.008 | 0.29 | 9.9 |
| 3.8 | 4.49 | 4.49 | 2.40 | 0.27 | 0.27 | 0.05 | 1.948 | 0.050 | 1.92 | 10.2 |
| 3.9 | 4.46 | 4.46 | 2.43 | 0.34 | 0.34 | 0.16 | 1.946 | 0.073 | 2.87 | 10.2 |
| 4.0 | 4.18 | 4.18 | 2.38 | 0.50 | 0.50 | 0.29 | 1.896 | 0.113 | 4.59 | 9.6 |
| 4.1 | 4.21 | 4.21 | 2.09 | 0.11 | 0.11 | 0.10 | 1.871 | 0.028 | 1.15 | 9.0 |
| 4.2 | 4.56 | 4.56 | 2.30 | 0.01 | 0.01 | 0.00 | 1.950 | 0.001 | 0.05 | 10.1 |
| 4.3 | 4.93 | 4.93 | 2.47 | 0.08 | 0.08 | 0.03 | 2.027 | 0.016 | 0.68 | 11.2 |
| 4.4 | 5.06 | 5.06 | 2.50 | 0.68 | 0.68 | 0.26 | 2.056 | 0.131 | 5.84 | 11.8 |
| 4.5 | 5.21 | 5.21 | 2.33 | 0.89 | 0.89 | 0.58 | 2.070 | 0.190 | 8.69 | 12.1 |
| 4.6 | 4.16 | 4.16 | 2.09 | 1.11 | 1.11 | 0.31 | 1.877 | 0.225 | 10.48 | 9.6 |
| 4.7 | 4.62 | 4.62 | 2.12 | 0.58 | 0.58 | 0.12 | 1.949 | 0.110 | 5.26 | 10.2 |
| 4.8 | 4.64 | 4.64 | 2.19 | 0.87 | 0.87 | 0.14 | 1.962 | 0.159 | 7.74 | 10.5 |
| 4.9 | 4.62 | 4.62 | 2.25 | 0.73 | 0.73 | 0.07 | 1.961 | 0.130 | 6.45 | 10.4 |
| 5.0 | 4.80 | 4.80 | 2.33 | 0.46 | 0.46 | 0.06 | 1.996 | 0.083 | 4.20 | 10.8 |
| 5.1 | 4.90 | 4.90 | 2.43 | 0.52 | 0.52 | 0.06 | 2.021 | 0.092 | 4.75 | 11.2 |
| 5.2 | 5.32 | 5.32 | 2.54 | 0.40 | 0.40 | 0.22 | 2.097 | 0.081 | 4.24 | 12.2 |
| 5.3 | 5.56 | 5.56 | 2.32 | 0.40 | 0.40 | 0.16 | 2.118 | 0.075 | 4.05 | 12.4 |
| 5.4 | 6.04 | 6.04 | 2.42 | 0.84 | 0.84 | 0.17 | 2.203 | 0.140 | 7.68 | 13.6 |
| 5.5 | 6.15 | 6.15 | 2.48 | 0.89 | 0.89 | 0.17 | 2.225 | 0.147 | 8.18 | 14.0 |
| 5.6 | 6.77 | 6.77 | 2.57 | 1.04 | 1.04 | 0.21 | 2.322 | 0.164 | 9.29 | 15.2 |
| 5.7 | 7.68 | 7.68 | 2.65 | 1.79 | 1.79 | 0.42 | 2.465 | 0.270 | 15.61 | 17.2 |
| 5.8 | 7.15 | 7.15 | 2.57 | 2.88 | 2.88 | 0.47 | 2.410 | 0.431 | 25.31 | 17.2 |
| 5.9 | 7.24 | 7.24 | 2.54 | 4.33 | 4.33 | 0.52 | 2.461 | 0.621 | 37.15 | 18.9 |
| 6.0 | 5.96 | 5.96 | 2.48 | 4.82 | 4.82 | 0.53 | 2.310 | 0.734 | 44.66 | 18.4 |
| 6.1 | 5.38 | 5.38 | 2.46 | 4.18 | 4.18 | 0.62 | 2.206 | 0.679 | 41.95 | 16.9 |
| 6.2 | 5.74 | 5.74 | 2.41 | 3.51 | 3.51 | 0.49 | 2.225 | 0.563 | 35.37 | 16.0 |
| 6.3 | 6.05 | 6.05 | 2.39 | 4.81 | 4.81 | 0.68 | 2.319 | 0.740 | 47.25 | 18.4 |
| 6.4 | 6.19 | 6.19 | 2.51 | 4.52 | 4.52 | 0.49 | 2.329 | 0.681 | 44.21 | 18.1 |
| 6.5 | 5.56 | 5.56 | 2.64 | 6.18 | 6.18 | 0.75 | 2.337 | 0.935 | 61.63 | 20.7 |
| 6.6 | 4.86 | 4.86 | 2.38 | 6.25 | 6.25 | 0.89 | 2.242 | 0.996 | 66.60 | 20.4 |
| 6.7 | 2.87 | 2.87 | 2.13 | 6.94 | 6.94 | 1.07 | 2.032 | 1.226 | 83.28 | 22.2 |
| 6.8 | 2.24 | 2.24 | 2.00 | 6.01 | 6.01 | 0.86 | 1.866 | 1.151 | 79.31 | 20.3 |
| 6.9 | 2.14 | 2.14 | 1.96 | 5.84 | 5.84 | 0.68 | 1.830 | 1.126 | 78.75 | 19.8 |
| 7.0 | 1.83 | 1.83 | 1.89 | 5.10 | 5.10 | 0.59 | 1.717 | 1.048 | 74.32 | 18.2 |
| 7.1 | 1.90 | 1.90 | 2.07 | 4.78 | 4.78 | 0.60 | 1.712 | 0.989 | 71.18 | 17.5 |
| 7.2 | 1.04 | 1.04 | 1.94 | 5.09 | 5.09 | 0.58 | 1.607 | 1.116 | 81.44 | 19.5 |
| 7.3 | 1.95 | 1.95 | 2.04 | 5.49 | 5.49 | 0.54 | 1.776 | 1.082 | 80.05 | 19.1 |
| 7.4 | 0.89 | 0.89 | 2.08 | 5.52 | 5.52 | 0.46 | 1.632 | 1.174 | 88.07 | 20.8 |
| 7.5 | -0.06 | -0.06 | 2.06 | 5.24 | 5.24 | 0.59 | 1.481 | 1.245 | 94.63 | 22.6 |
| 7.6 | 0.09 | 0.09 | 2.09 | 4.02 | 4.02 | 0.48 | 1.358 | 1.044 | 80.45 | 19.5 |
| 7.7 | 0.30 | 0.30 | 2.15 | 4.09 | 4.09 | 0.60 | 1.411 | 1.038 | 80.97 | 19.1 |
| 7.8 | 0.00 | 0.00 | 2.11 | 3.97 | 3.97 | 0.61 | 1.350 | 1.057 | 83.54 | 19.8 |
| 7.9 | -0.25 | -0.25 | 1.99 | 3.94 | 3.94 | 0.72 | 1.305 | 1.099 | 87.96 | 20.8 |
| 8.0 | -1.25 | -1.25 | 2.03 | 3.11 | 3.11 | 0.55 | 1.026 | 1.099 | 89.15 | 25.2 |
| 8.1 | -1.74 | -1.74 | 1.94 | 2.31 | 2.31 | 0.62 | 0.808 | 1.078 | 88.54 | 30.5 |
| 8.2 | -1.07 | -1.07 | 1.97 | 1.52 | 1.52 | 0.61 | 0.762 | 0.797 | 66.22 | 27.2 |
| 8.3 | -0.61 | -0.61 | 2.00 | 1.08 | 1.08 | 0.59 | 0.781 | 0.590 | 49.61 | 23.4 |
| 8.4 | -0.13 | -0.13 | 1.78 | 0.90 | 0.90 | 0.35 | 0.830 | 0.431 | 36.71 | 14.8 |
| 8.5 | 0.14 | 0.14 | 1.99 | 0.70 | 0.70 | 0.34 | 0.926 | 0.315 | 27.11 | 10.0 |
| 8.6 | 0.59 | 0.59 | 2.10 | 0.73 | 0.73 | 0.56 | 1.091 | 0.309 | 26.96 | 4.8 |
| 8.7 | 0.86 | 0.86 | 2.01 | 0.61 | 0.61 | 0.39 | 1.141 | 0.236 | 20.80 | 2.7 |
| 8.8 | 1.03 | 1.03 | 1.95 | 0.71 | 0.71 | 0.53 | 1.188 | 0.274 | 24.40 | 2.9 |
| 8.9 | 1.13 | 1.13 | 2.01 | 0.72 | 0.72 | 0.46 | 1.220 | 0.260 | 23.48 | 2.9 |
| 9.0 | 1.41 | 1.41 | 2.07 | 0.85 | 0.85 | 0.52 | 1.309 | 0.283 | 25.85 | 3.6 |
| 9.1 | 1.49 | 1.49 | 1.88 | 0.61 | 0.61 | 0.41 | 1.290 | 0.209 | 19.29 | 2.5 |
| 9.2 | 1.93 | 1.93 | 2.20 | 0.71 | 0.71 | 0.35 | 1.436 | 0.204 | 19.04 | 4.0 |
| 9.3 | 2.01 | 2.01 | 2.14 | 1.17 | 1.17 | 0.53 | 1.469 | 0.325 | 30.64 | 5.4 |
| 9.4 | 1.93 | 1.93 | 1.96 | 1.35 | 1.35 | 0.48 | 1.440 | 0.368 | 35.05 | 5.7 |
| 9.5 | 1.98 | 1.98 | 2.12 | 1.47 | 1.47 | 0.43 | 1.474 | 0.380 | 36.56 | 6.3 |
| 9.6 | 1.65 | 1.65 | 1.87 | 1.70 | 1.70 | 0.54 | 1.396 | 0.471 | 45.78 | 6.8 |
| 9.7 | 1.30 | 1.30 | 1.95 | 1.51 | 1.51 | 0.36 | 1.305 | 0.433 | 42.54 | 6.2 |
| 9.8 | 1.37 | 1.37 | 2.08 | 1.30 | 1.30 | 0.25 | 1.318 | 0.360 | 35.78 | 5.3 |
| 9.9 | 1.62 | 1.62 | 2.07 | 0.83 | 0.83 | 0.28 | 1.351 | 0.240 | 24.06 | 3.6 |
| 10.0 | 1.72 | 1.72 | 2.15 | 0.85 | 0.85 | 0.30 | 1.386 | 0.240 | 24.28 | 3.9 |
| 10.1 | 1.82 | 1.82 | 2.25 | 1.05 | 1.05 | 0.32 | 1.429 | 0.283 | 28.99 | 4.8 |
| 10.2 | 2.15 | 2.15 | 2.30 | 0.74 | 0.74 | 0.23 | 1.495 | 0.191 | 19.72 | 4.6 |
| 10.3 | 2.27 | 2.27 | 2.52 | 1.30 | 1.30 | 0.39 | 1.567 | 0.319 | 33.27 | 6.7 |
| 10.4 | 2.38 | 2.38 | 2.39 | 1.31 | 1.31 | 0.65 | 1.582 | 0.346 | 36.42 | 6.9 |
| 10.5 | 2.38 | 2.38 | 2.30 | 1.42 | 1.42 | 0.52 | 1.574 | 0.355 | 37.81 | 6.9 |
| 10.6 | 2.46 | 2.46 | 2.41 | 1.70 | 1.70 | 0.60 | 1.616 | 0.412 | 44.21 | 8.1 |
| 10.7 | 2.34 | 2.34 | 2.37 | 1.83 | 1.83 | 0.64 | 1.598 | 0.448 | 48.57 | 8.3 |
| 10.8 | 1.95 | 1.95 | 2.44 | 1.98 | 1.98 | 0.70 | 1.539 | 0.505 | 55.28 | 8.8 |
| 10.9 | 1.94 | 1.94 | 2.35 | 1.66 | 1.66 | 0.77 | 1.510 | 0.452 | 49.90 | 7.5 |
| 11.0 | 2.00 | 2.00 | 2.13 | 1.81 | 1.81 | 0.85 | 1.512 | 0.493 | 54.92 | 7.9 |
| 11.1 | 2.00 | 2.00 | 2.11 | 2.04 | 2.04 | 0.68 | 1.519 | 0.522 | 58.69 | 8.6 |
| 11.2 | 1.93 | 1.93 | 2.01 | 2.24 | 2.24 | 0.79 | 1.514 | 0.580 | 65.81 | 9.3 |
| 11.3 | 1.50 | 1.50 | 2.15 | 2.25 | 2.25 | 0.58 | 1.436 | 0.589 | 67.45 | 9.5 |
| 11.4 | 1.42 | 1.42 | 1.96 | 1.91 | 1.91 | 0.73 | 1.381 | 0.551 | 63.65 | 8.2 |
| 11.5 | 1.70 | 1.70 | 2.12 | 1.85 | 1.85 | 0.47 | 1.440 | 0.481 | 56.07 | 7.6 |
| 11.6 | 1.41 | 1.41 | 2.21 | 2.00 | 2.00 | 0.52 | 1.400 | 0.537 | 63.09 | 8.6 |
| 11.7 | 1.38 | 1.38 | 2.20 | 1.80 | 1.80 | 0.50 | 1.379 | 0.497 | 58.95 | 7.8 |
| 11.8 | 1.41 | 1.41 | 2.32 | 1.84 | 1.84 | 0.52 | 1.401 | 0.500 | 59.80 | 8.1 |
| 11.9 | 1.24 | 1.24 | 2.27 | 1.89 | 1.89 | 0.58 | 1.365 | 0.532 | 64.20 | 8.5 |
| 12.0 | 1.24 | 1.24 | 2.38 | 1.67 | 1.67 | 0.47 | 1.357 | 0.469 | 57.02 | 7.6 |
| 12.1 | 1.28 | 1.28 | 2.51 | 1.84 | 1.84 | 0.60 | 1.397 | 0.510 | 62.59 | 8.6 |
| 12.2 | 0.92 | 0.92 | 2.48 | 1.64 | 1.64 | 0.76 | 1.306 | 0.515 | 63.70 | 8.5 |
| 12.3 | 1.05 | 1.05 | 2.45 | 1.38 | 1.38 | 0.84 | 1.313 | 0.455 | 56.75 | 6.9 |
| 12.4 | 1.21 | 1.21 | 2.44 | 1.24 | 1.24 | 0.89 | 1.340 | 0.418 | 52.55 | 6.0 |
| 12.5 | 1.20 | 1.20 | 2.40 | 1.26 | 1.26 | 0.90 | 1.336 | 0.427 | 54.16 | 6.1 |
| 12.6 | 1.24 | 1.24 | 2.30 | 1.05 | 1.05 | 0.84 | 1.316 | 0.373 | 47.60 | 4.9 |
| 12.7 | 1.46 | 1.46 | 2.36 | 0.99 | 0.99 | 0.76 | 1.368 | 0.333 | 42.92 | 4.7 |
| 12.8 | 1.65 | 1.65 | 2.48 | 1.15 | 1.15 | 0.83 | 1.433 | 0.363 | 47.14 | 5.6 |
| 12.9 | 1.66 | 1.66 | 2.40 | 1.15 | 1.15 | 0.98 | 1.432 | 0.381 | 49.85 | 5.7 |
| 13.0 | 1.73 | 1.73 | 2.39 | 1.28 | 1.28 | 0.98 | 1.453 | 0.406 | 53.50 | 6.2 |
| 13.1 | 1.74 | 1.74 | 2.34 | 1.24 | 1.24 | 0.93 | 1.447 | 0.393 | 52.16 | 6.0 |
| 13.2 | 1.71 | 1.71 | 2.52 | 1.49 | 1.49 | 0.92 | 1.475 | 0.441 | 58.95 | 7.1 |
| 13.3 | 1.69 | 1.69 | 2.56 | 1.37 | 1.37 | 1.04 | 1.471 | 0.428 | 57.68 | 6.8 |
| 13.4 | 1.61 | 1.61 | 2.48 | 1.52 | 1.52 | 1.29 | 1.463 | 0.492 | 66.88 | 7.6 |
| 13.5 | 1.52 | 1.52 | 2.37 | 1.26 | 1.26 | 1.21 | 1.412 | 0.442 | 60.41 | 6.3 |
| 13.6 | 1.45 | 1.45 | 2.22 | 1.43 | 1.43 | 1.40 | 1.402 | 0.506 | 69.81 | 7.2 |
| 14.0 | 1.86 | 1.86 | 2.22 | 1.24 | 1.24 | 0.99 | 1.462 | 0.395 | 56.11 | 6.0 |
| 14.5 | 1.91 | 1.91 | 2.39 | 1.52 | 1.52 | 0.92 | 1.503 | 0.438 | 64.40 | 7.2 |
| 15.0 | 1.75 | 1.75 | 3.50 | 1.36 | 1.36 | 0.82 | 1.574 | 0.376 | 57.13 | 7.7 |
| 15.5 | 2.10 | 2.10 | 0.55 | 1.51 | 1.51 | 1.82 | 1.386 | 0.582 | 91.47 | 9.8 |
| 16.0 | 2.19 | 2.19 | 1.39 | 1.99 | 1.99 | 2.32 | 1.545 | 0.679 | 110.10 | 11.2 |
| 16.5 | 1.94 | 1.94 | 1.58 | 1.86 | 1.86 | 1.33 | 1.466 | 0.575 | 96.09 | 8.5 |
| 17.0 | 1.84 | 1.84 | 1.03 | 2.53 | 2.53 | 1.69 | 1.469 | 0.767 | 132.14 | 12.2 |
| 17.5 | 1.02 | 1.02 | 1.25 | 2.39 | 2.39 | 1.26 | 1.303 | 0.773 | 137.13 | 11.6 |
| 18.0 | 1.17 | 1.17 | 1.48 | 2.14 | 2.14 | 1.21 | 1.324 | 0.692 | 126.19 | 10.0 |
| 18.5 | 0.71 | 0.71 | 1.21 | 2.32 | 2.32 | 1.42 | 1.242 | 0.815 | 152.80 | 12.8 |
| 19.0 | 0.92 | 0.92 | 1.43 | 2.02 | 2.02 | 1.59 | 1.276 | 0.734 | 141.44 | 11.0 |
| 19.5 | 0.72 | 0.72 | 1.20 | 2.09 | 2.09 | 1.68 | 1.230 | 0.795 | 157.21 | 12.4 |
| 20.0 | 0.46 | 0.46 | 0.84 | 2.04 | 2.04 | 1.80 | 1.148 | 0.855 | 173.25 | 14.2 |
| 20.5 | 0.43 | 0.43 | 0.84 | 2.01 | 2.01 | 1.59 | 1.122 | 0.834 | 173.25 | 13.7 |
| 21.0 | 0.00 | 0.00 | 0.76 | 1.95 | 1.95 | 1.54 | 1.019 | 0.888 | 189.09 | 16.6 |
| 21.5 | -0.22 | -0.22 | 0.62 | 1.82 | 1.82 | 1.64 | 0.953 | 0.923 | 201.04 | 18.8 |
| 22.0 | -0.27 | -0.27 | 0.33 | 1.56 | 1.56 | 1.37 | 0.846 | 0.885 | 197.39 | 19.5 |
| 22.5 | -0.23 | -0.23 | 0.38 | 1.49 | 1.49 | 1.24 | 0.831 | 0.845 | 192.79 | 18.5 |
| 23.0 | -0.31 | -0.31 | 0.28 | 1.17 | 1.17 | 1.24 | 0.737 | 0.808 | 188.44 | 20.4 |
| 23.5 | -0.15 | -0.15 | 0.25 | 0.90 | 0.90 | 1.11 | 0.690 | 0.703 | 167.36 | 18.5 |
| 24.0 | 0.07 | 0.07 | 0.18 | 1.00 | 1.00 | 1.00 | 0.745 | 0.671 | 163.13 | 14.8 |
| 24.5 | 0.05 | 0.05 | 0.32 | 0.85 | 0.85 | 0.84 | 0.707 | 0.600 | 148.97 | 13.9 |
| 25.0 | 0.13 | 0.13 | 0.27 | 0.94 | 0.94 | 0.81 | 0.738 | 0.608 | 153.98 | 12.9 |

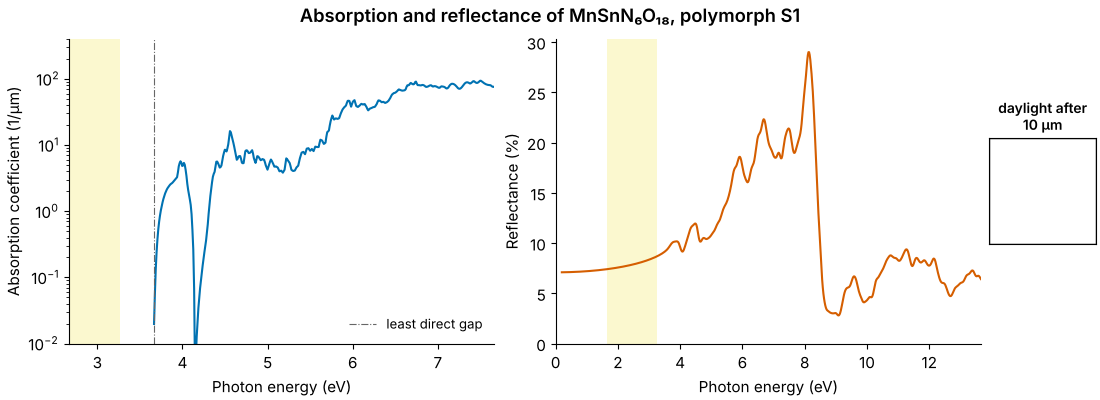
The absorption coefficient of the mean permittivity (left), and the reflectance face on as a mean over polarisations, smoothed by 0.05 eV (middle), moved up by 1.18 eV to HSE06's gap. Yellow marks the visible range. The square is the colour of daylight after 10 µm of the crystal, with no loss to reflection.

Daylight that has passed 10 µm of the crystal has the CIELAB coordinates L* 100, a* 0, b* 0, which is colourless. With no shift it has L* 98, a* -22, b* 108, which is yellow. Daylight and the eye are the CIE's standards, D65 and the observer of 1931. Excitons, which are left out, absorb below the gap, and so could colour it.

These are the most prominent peaks of the mean ε₂ between bands below 14 eV, after smoothing by 0.1 eV. The shares are those of the transitions within 0.25 eV of each, by the shells on which they start and end.

| Energy (eV) | ε₂ | Largest shares |
| --- | --- | --- |
| 3.96 | 0.31 | Mn d → O p 24%, O p → O p 21% and Mn d → N p 17% |
| 4.58 | 0.73 | O p → O p 25%, Mn d → O p 24% and O p → N p 20% |
| 6.66 | 4.78 | O p → O p 45% and O p → N p 34% |
| 9.58 | 1.16 | O p → O p 28%, O p → Mn d 13% and O p → N p 11% |
| 11.22 | 1.65 | O p → O p 26%, O p → Sn p 13% and O p → O s 11% |

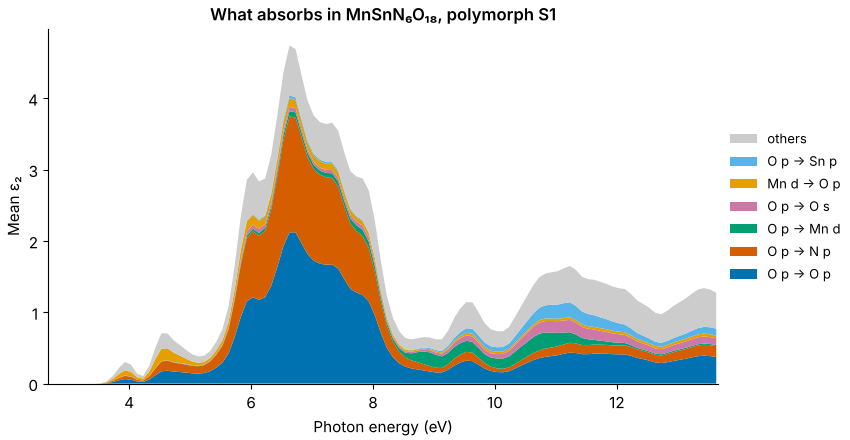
The mean ε₂, moved up by 1.18 eV to HSE06's gap, smoothed by 0.1 eV and split by the shells on which its transitions start and end. The shares are those at the coarser mesh's points, by the states' weights in the atoms' spheres.

#### Energy loss and films

A fast electron loses energy in proportion to −Im(1/ε), which peaks at a plasmon, where ε₁ passes through zero. A peak at which ε₁ stays far from zero comes from transitions between bands, and the main plasmon can lie above the range shown. Local fields, which are left out, move such peaks, and transitions above 30 eV count here only by their static part. The curve is highest near the end of its range, and isn't reliable there, since local fields can damp such a rise strongly and the calculated bands are running out.

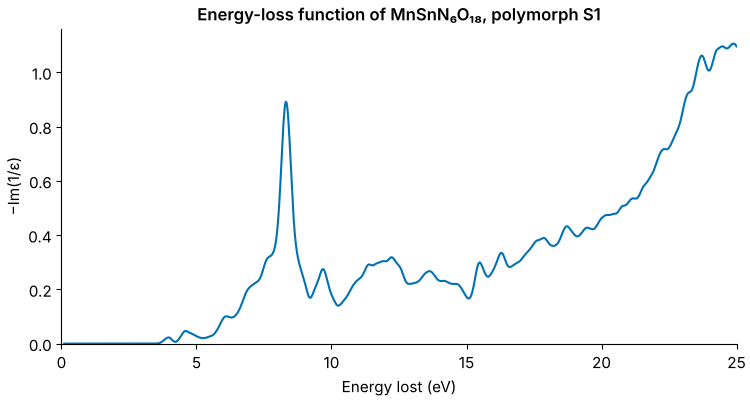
The loss function of the mean permittivity, as fast electrons would see it at small angles, moved up by 1.18 eV to HSE06's gap, smoothed by 0.1 eV.

| Peak (eV) | −Im(1/ε) | ε₁ there | ε₂ there |
| --- | --- | --- | --- |
| 8.32 | 0.89 | 0.32 | 0.87 |
| 12.22 | 0.32 | 1.42 | 1.27 |

A free-standing film of thickness d passes the share |(1 − r²) e^(iδ) / (1 − r² e^(2iδ))|² of the light, with r = (√ε − 1)/(√ε + 1) and δ = 2π √ε d/λ. The table gives it in %, for the mean permittivity.

| Wavelength (nm) | 50 nm | 200 nm | 1000 nm |
| --- | --- | --- | --- |
| 193 | 6.4 | 0.0 | 0.0 |
| 248 | 69.0 | 34.2 | 1.2 |
| 355 | 69.1 | 94.8 | 69.9 |
| 405 | 71.5 | 87.9 | 99.9 |
| 486 | 75.9 | 72.7 | 76.0 |
| 589 | 80.8 | 88.8 | 100.0 |
| 656 | 83.5 | 98.2 | 77.2 |
| 1064 | 92.4 | 79.0 | 83.8 |
| 1550 | 96.2 | 75.4 | 86.6 |
| 2500 | 98.5 | 83.7 | 77.4 |

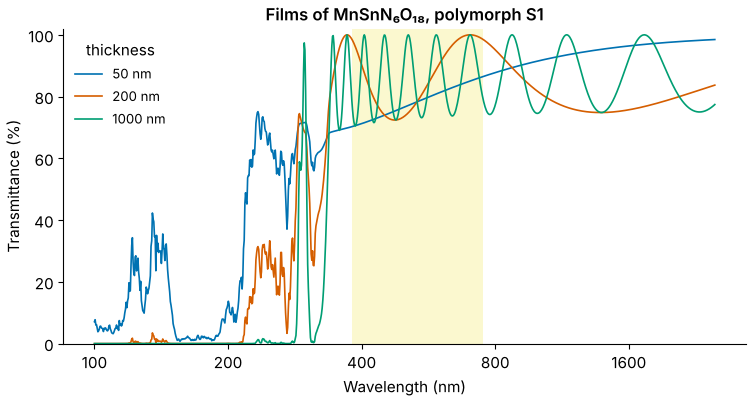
The transmittance of free-standing films of fine grains, with their interference fringes, moved up by 1.18 eV to HSE06's gap. Yellow marks the visible range.

#### Refractive index

Under the gap the principal indices are the roots of the tensor's eigenvalues, and the birefringence is the greatest less the least. The lattice's part, which lowers the index in the infrared, is left out.

| Wavelength (nm) | Least | Middle | Greatest | Mean | Birefringence |
| --- | --- | --- | --- | --- | --- |
| 355 | 1.506 | 2.035 | 2.035 | 1.859 | 0.529 |
| 405 | 1.484 | 1.975 | 1.975 | 1.811 | 0.491 |
| 486 | 1.469 | 1.930 | 1.930 | 1.777 | 0.462 |
| 589 | 1.460 | 1.904 | 1.904 | 1.756 | 0.444 |
| 656 | 1.457 | 1.894 | 1.894 | 1.748 | 0.437 |
| 1064 | 1.449 | 1.869 | 1.869 | 1.729 | 0.420 |
| 1550 | 1.447 | 1.862 | 1.862 | 1.724 | 0.415 |
| 2500 | 1.445 | 1.858 | 1.858 | 1.721 | 0.413 |
| 5000 | 1.445 | 1.856 | 1.856 | 1.719 | 0.411 |

The Abbe number is (n₅₈₉ − 1)/(n₄₈₆ − n₆₅₆) = 0.7558/0.02860 = 26. Infrared phonons and excitons, which are missing, would both lower it.

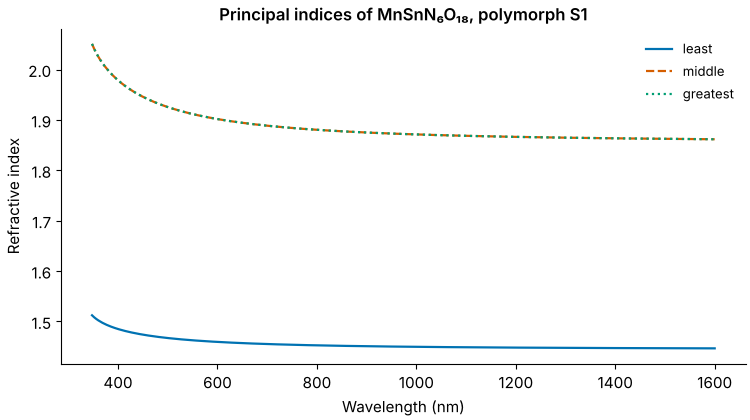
The three principal refractive indices where the crystal doesn't absorb by direct transitions, moved up by 1.18 eV to HSE06's gap. The lattice's part is left out.

Up to 2.75 eV the mean permittivity fits Sellmeier's form n² = 2.0168 + 0.9749 λ²/(λ² − 0.04216), with λ in µm, and misses by 1.3e-04 as a root mean square. From it come the group index, n − λ dn/dλ, and the dispersion of the group velocity, λ³/(2πc²) d²n/dλ². The lattice's part, which turns the dispersion negative in the infrared, is left out.

| Wavelength (nm) | Index | Group index | Dispersion (fs²/mm) |
| --- | --- | --- | --- |
| 486 | 1.790 | 1.934 | 470 |
| 589 | 1.768 | 1.855 | 317 |
| 656 | 1.760 | 1.827 | 263 |
| 1064 | 1.741 | 1.763 | 133 |
| 1550 | 1.735 | 1.745 | 86 |
| 2500 | 1.732 | 1.735 | 52 |

#### As a solar absorber

A film of thickness d with a mirror behind it absorbs the share 1 − exp(−2αd) of each energy in the standard spectrum AM1.5G (ASTM G173, 1000 W/m²), which gives its short-circuit current J. Its dark current is taken as the emission of a perfect absorber with its gap of 3.5917 eV, without spin–orbit coupling, at 300 K: J₀ = 2πq (kT)³ (x² + 2x + 2) exp(−x)/(h³c²) = 2.46e-54 mA/cm², with q the electron's charge and x the gap over kT. So a weak edge lowers the current, and isn't allowed to raise the open-circuit voltage, V = kT ln(J/J₀ + 1)/q. The efficiency is the greatest power on the diode's curve, J × V × the fill factor, over the sunlight's. All the sunlight above the gap would give 0.3 mA/cm² and 0.9%, which is Shockley and Queisser's limit. Defects, reflection and transport are left out.

| Thickness (nm) | J (mA/cm²) | Share of the light above the gap (%) | V (V) | Fill factor | Efficiency (%) |
| --- | --- | --- | --- | --- | --- |
| 50 | 0.03 | 10 | 3.101 | 0.952 | 0.1 |
| 100 | 0.05 | 18 | 3.116 | 0.952 | 0.2 |
| 200 | 0.09 | 29 | 3.129 | 0.952 | 0.3 |
| 500 | 0.14 | 46 | 3.140 | 0.953 | 0.4 |
| 1000 | 0.17 | 55 | 3.145 | 0.953 | 0.5 |
| 2000 | 0.19 | 61 | 3.148 | 0.953 | 0.6 |
| 5000 | 0.20 | 66 | 3.150 | 0.953 | 0.6 |

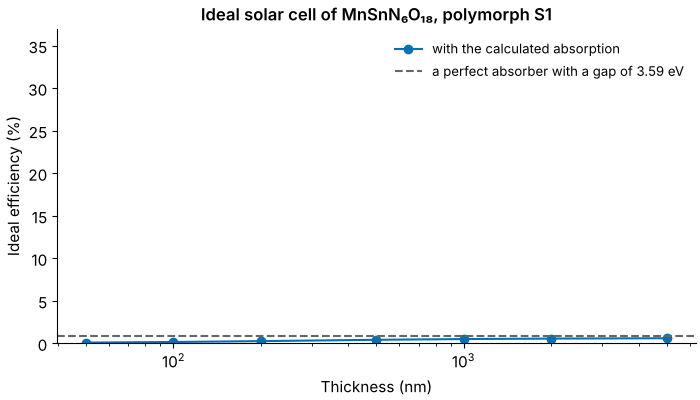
An ideal solar cell's efficiency against the film's thickness, with two passes of the light and a perfect absorber's dark current.

#### Error bars

Each value was found again from the coarser mesh's spectrum, and with the gap raised by its own error bar. Its error bar is the root of the sum of the two changes' squares. That covers the sampling of the Brillouin zone alone. The last column has each value with r²SCAN+rVV10+U's own gap, and so shows how much it hangs on the functional. Neither covers excitons, local fields or the lattice's motion.

|  | Finer mesh | Coarser mesh | Gap raised by its error bar | ± | Shifted by 1.42 eV | With no shift |
| --- | --- | --- | --- | --- | --- | --- |
| Mean electronic permittivity after the shift | 2.992 | 2.981 | 2.991 | 0.011 | 2.944 | 3.282 |
| Least principal permittivity | 2.087 | 2.083 | 2.087 | 0.004 | 2.068 | 2.201 |
| Greatest principal permittivity | 3.444 | 3.430 | 3.443 | 0.014 | 3.382 | 3.823 |
| Mean index at 589 nm | 1.7558 | 1.7525 | 1.7555 | 0.0033 | 1.7388 | 1.8725 |
| Birefringence at 589 nm without local fields | 0.4436 | 0.4409 | 0.4434 | 0.0028 | 0.4304 | 0.5349 |
| Abbe number | 26.4 | 26.5 | 26.5 | 0.1 | 29.3 | – |
| Energy at which absorption first reaches 1 per µm (eV) | 3.744 | 3.767 | 3.747 | 0.023 | 3.975 | 2.593 |
| Absorption 0.5 eV above the least direct gap (1/µm) | 0.01 | 0.12 | 0.01 | 0.11 | 0.01 | 0.01 |
| Absorption 1 eV above the least direct gap (1/µm) | 6.81 | 4.70 | 6.71 | 2.11 | 7.16 | 5.01 |
| Ideal solar efficiency of a 500 nm film (%) | 0.42 | 0.38 | 0.41 | 0.04 | 0.04 | 7.88 |
| Ideal solar efficiency of a 2 µm film (%) | 0.56 | 0.54 | 0.56 | 0.02 | 0.06 | 10.19 |
| Solar limit of a perfect absorber with the same gap (%) | 0.92 | 0.92 | 0.91 | 0.01 | 0.20 | 14.29 |
| Reflectance at 589 nm (%) | 7.62 | 7.58 | 7.62 | 0.05 | 7.38 | 9.31 |

The error bar of HSE06's gaps is the 0.0036 eV between its two meshes, and covers the mesh alone.

#### Limits

The least gap is 0.07 eV under the least direct one, and absorption between the two, which needs a phonon, a turned spin or both, is left out.

The shift rests on HSE06. Another hybrid can give another gap, which the error bars don't cover.

Local fields differ between the axes, so they can change the birefringence by far more than its error bar here. A self-consistent response to a field includes them, and this spectrum doesn't.

Transitions within an open shell (d–d or f–f), which are weak but can set a crystal's colour, aren't described by independent electrons. Nor are the multiplets and the pull of a hole left in such a shell, so an edge that starts on one is rough.



Further known sources of error: the limited number of empty bands.

## Carrier masses and polarons of MnSnN6O18 (S1)

The bands are VASP's, in r²SCAN, with a Hubbard U where the polymorph has one.

The values are those of state S1, which stands for the polymorph.

### The bands

The cell, in Å, is the one relaxed in r²SCAN+rVV10, with 26 atoms. Tensors below are in its Cartesian frame, directions in square brackets are the nearest short multiples of its vectors, within 8°, and k-points are fractions of its reciprocal vectors.

```
    0.0000     0.0000     5.0794
    8.1850     0.0000     0.0000
   -4.0925     7.0884     0.0000
```

The density was found in r²SCAN+U without spin–orbit coupling, in VASP, with plane waves to 500 eV on a 5×4×4 mesh. rVV10, which serves the forces, is left out. U − J is 2.2 eV on Mn d, as fixed by matching HSE06's moment in this compound. The moments were started parallel, which needn't be the lowest order, and the cell ended with 5.0 μB. That state is kept at every temperature. That parts the two spins' edges by 840 meV for holes and 63 meV for electrons. Once heat disorders the moments both spins would count alike, which can double a band's effective density of states and add up to (k/e) ln 2 to the size of its Seebeck coefficient.

VASP printed these iterations, with the energy, its change and the residuals:

```
       N       E                     dE             d eps       ncg     rms          rms(c)
DAV:   1     0.214655279558E+04    0.21466E+04   -0.83312E+04 14080   0.528E+03
DAV:   2     0.763564484305E+02   -0.20702E+04   -0.19356E+04 13624   0.155E+03
DAV:   3    -0.270813603414E+03   -0.34717E+03   -0.33600E+03 14056   0.383E+02
DAV:   4    -0.292587886688E+03   -0.21774E+02   -0.21209E+02 13992   0.874E+01
DAV:   5    -0.293597152440E+03   -0.10093E+01   -0.97270E+00 11208   0.150E+01
DAV:   6    -0.293792884085E+03   -0.19573E+00   -0.19046E+00 11704   0.734E+00    0.480E+01
DAV:   7    -0.220133245833E+03    0.73660E+02   -0.77179E+01 12624   0.844E+01    0.271E+01
DAV:   8    -0.218137770259E+03    0.19955E+01   -0.80882E+00 13740   0.439E+01    0.203E+01
DAV:   9    -0.217056013600E+03    0.10818E+01   -0.95744E+00 13504   0.561E+01    0.104E+01
DAV:  10    -0.217360099036E+03   -0.30409E+00   -0.12698E+00 13092   0.168E+01    0.751E+00
DAV:  11    -0.217456363278E+03   -0.96264E-01   -0.51712E-01 13464   0.136E+01    0.227E+00
DAV:  12    -0.217477701826E+03   -0.21339E-01   -0.16211E-01 12884   0.715E+00    0.190E+00
DAV:  13    -0.217484523512E+03   -0.68217E-02   -0.27898E-02 13216   0.251E+00    0.124E+00
DAV:  14    -0.217484387904E+03    0.13561E-03   -0.10615E-02 12688   0.229E+00    0.731E-01
DAV:  15    -0.217484718431E+03   -0.33053E-03   -0.42678E-03 13400   0.115E+00    0.346E-01
DAV:  16    -0.217484449477E+03    0.26895E-03   -0.13462E-03 13236   0.669E-01    0.183E-01
DAV:  17    -0.217484352060E+03    0.97416E-04   -0.42500E-04  8640   0.474E-01    0.783E-02
DAV:  18    -0.217484335518E+03    0.16543E-04   -0.11191E-04  6438   0.245E-01    0.248E-02
DAV:  19    -0.217484361335E+03   -0.25817E-04   -0.48815E-05  4900   0.988E-02    0.144E-02
DAV:  20    -0.217484381648E+03   -0.20313E-04   -0.26152E-05  4742   0.101E-01    0.621E-03
DAV:  21    -0.217484387371E+03   -0.57228E-05   -0.18880E-05  4640   0.809E-02    0.393E-03
DAV:  22    -0.217484388118E+03   -0.74664E-06   -0.14894E-05  4668   0.681E-02
   1 F= -.21748439E+03 E0= -.21748439E+03  d E =-.986702E-61  mag=     5.0000
```

Transport needs the bands' slopes within a few kT of each edge, which a uniform mesh smooths over where a valley is narrow. So the levels were found on an 8×6×6 mesh, and its spacing was then halved, up to three times, wherever a band bends sharply near an edge. That gave 72 distinct k-points, 58 of them on the uniform mesh. 11 valence and 12 conduction levels come within 1.2 eV of the edges, and BoltzTraP2 fitted each by a Fourier series that reaches 79 Å in real space.

These are the levels in eV that VASP returned at those k-points, beginning with the nearest to either edge. V1 is the highest valence level and C1 the lowest conduction level.

| k | V3 | V2 | V1 | C1 | C2 | C3 |
| --- | --- | --- | --- | --- | --- | --- |
| (0, 0, 0) | 0.8580 | 1.6999 | 1.6999 | 4.1477 | 4.2111 | 5.0816 |
| (0.312, 0, 0) | 0.8804 | 1.6903 | 1.7223 | 4.2149 | 4.2262 | 4.7691 |
| (0.25, 0, 0) | 0.8827 | 1.6873 | 1.7219 | 4.1931 | 4.2219 | 4.8694 |
| (0.375, 0, 0) | 0.8751 | 1.6958 | 1.7201 | 4.2303 | 4.2373 | 4.6899 |
| (0.062, 0, 0) | 0.8681 | 1.6934 | 1.7067 | 4.1506 | 4.2117 | 5.0684 |
| (0.25, 0, 0.083) | 0.8747 | 1.6819 | 1.7188 | 4.2074 | 4.2363 | 4.8729 |
| (0.312, 0, 0.083) | 0.8730 | 1.6849 | 1.7188 | 4.2286 | 4.2412 | 4.7769 |
| (0.188, 0, 0) | 0.8810 | 1.6865 | 1.7187 | 4.1742 | 4.2177 | 4.9762 |
| (0.312, 0, −0.083) | 0.8731 | 1.6856 | 1.7182 | 4.2286 | 4.2411 | 4.7770 |
| (0.25, 0, −0.083) | 0.8748 | 1.6826 | 1.7181 | 4.2073 | 4.2362 | 4.8731 |
| (0.188, 0, 0.083) | 0.8731 | 1.6819 | 1.7162 | 4.1891 | 4.2316 | 4.9777 |
| (0.188, 0, −0.083) | 0.8731 | 1.6827 | 1.7154 | 4.1890 | 4.2314 | 4.9778 |
| (0.125, 0, 0) | 0.8760 | 1.6887 | 1.7134 | 4.1597 | 4.2140 | 5.0588 |
| (0.25, 0, 0.167) | 0.8529 | 1.6667 | 1.7113 | 4.2484 | 4.2776 | 4.8788 |
| (0.125, 0, 0.083) | 0.8682 | 1.6846 | 1.7112 | 4.1751 | 4.2277 | 5.0394 |
| (0.125, 0, −0.083) | 0.8683 | 1.6854 | 1.7105 | 4.1751 | 4.2276 | 5.0387 |
| (0.5, 0, 0) | 0.8560 | 1.7095 | 1.7096 | 4.2346 | 4.2629 | 4.6187 |
| (0.25, 0, −0.167) | 0.8537 | 1.6707 | 1.7074 | 4.2481 | 4.2768 | 4.8799 |
| (0.125, 0, 0.167) | 0.8463 | 1.6717 | 1.7066 | 4.2197 | 4.2671 | 4.9988 |
| (0, 0, 0.083) | 0.8507 | 1.6951 | 1.6991 | 4.1636 | 4.2244 | 5.0659 |
| (0.375, 0, 0.167) | 0.8487 | 1.6726 | 1.7062 | 4.2868 | 4.2897 | 4.7280 |
| (0.062, 0, 0.083) | 0.8605 | 1.6897 | 1.7049 | 4.1666 | 4.2253 | 5.0564 |
| (0.062, 0, −0.083) | 0.8607 | 1.6906 | 1.7042 | 4.1665 | 4.2253 | 5.0558 |
| (0.375, 0, −0.167) | 0.8495 | 1.6756 | 1.7031 | 4.2865 | 4.2890 | 4.7289 |
| (0.125, 0, −0.167) | 0.8466 | 1.6761 | 1.7023 | 4.2196 | 4.2667 | 4.9964 |
| (0, 0, 0.167) | 0.8303 | 1.6817 | 1.6972 | 4.2094 | 4.2630 | 5.0217 |
| (0.5, 0, 0.167) | 0.8409 | 1.6822 | 1.6970 | 4.2953 | 4.3085 | 4.6656 |
| (0.125, 0, 0.333) | 0.7873 | 1.6309 | 1.6949 | 4.3698 | 4.4003 | 4.8690 |
| (0.125, 0.333, −0.167) | 0.7873 | 1.6497 | 1.6935 | 4.3274 | 4.3538 | 4.9218 |
| (0.25, 0.333, −0.167) | 0.7944 | 1.6419 | 1.6926 | 4.3459 | 4.3621 | 4.8752 |
| (0, 0, 0.333) | 0.7794 | 1.6395 | 1.6921 | 4.3654 | 4.3946 | 4.8722 |
| (0.125, 0.167, 0.167) | 0.8065 | 1.6434 | 1.6918 | 4.3227 | 4.3661 | 4.9301 |
| (0, 0.167, 0.167) | 0.7892 | 1.6524 | 1.6912 | 4.3186 | 4.3552 | 4.9393 |
| (0.25, 0, 0.333) | 0.7992 | 1.6216 | 1.6909 | 4.3822 | 4.4130 | 4.8485 |
| (0, 0, 0.5) | 0.7582 | 1.6151 | 1.6899 | 4.4945 | 4.4991 | 4.7476 |
| (0.25, 0.167, 0.167) | 0.8145 | 1.6341 | 1.6893 | 4.3401 | 4.3829 | 4.8739 |
| (0.125, 0, −0.333) | 0.7898 | 1.6380 | 1.6882 | 4.3697 | 4.3982 | 4.8657 |
| (0.125, 0, 0.5) | 0.7666 | 1.6101 | 1.6867 | 4.4895 | 4.5013 | 4.7568 |
| (0, 0.167, 0.333) | 0.7506 | 1.6175 | 1.6850 | 4.4787 | 4.4882 | 4.8075 |
| (0.375, 0.333, −0.167) | 0.7976 | 1.6394 | 1.6841 | 4.3685 | 4.3780 | 4.7945 |
| (0, 0.167, 0.5) | 0.7506 | 1.6190 | 1.6838 | 4.4786 | 4.4882 | 4.8078 |
| (0.25, 0, −0.333) | 0.8026 | 1.6294 | 1.6833 | 4.3815 | 4.4097 | 4.8505 |
| (0.125, 0.167, 0.333) | 0.7670 | 1.6028 | 1.6829 | 4.4738 | 4.5129 | 4.7992 |
| (0.375, 0.167, 0.167) | 0.8127 | 1.6343 | 1.6817 | 4.3651 | 4.3962 | 4.7829 |
| (0.125, 0.5, −0.333) | 0.7477 | 1.6215 | 1.6814 | 4.4713 | 4.4772 | 4.8246 |
| (0.375, 0, 0.333) | 0.8081 | 1.6189 | 1.6809 | 4.3976 | 4.4263 | 4.8051 |
| (0.125, 0.5, −0.167) | 0.7496 | 1.6222 | 1.6806 | 4.4702 | 4.4772 | 4.8229 |
| (0.125, 0.167, 0.5) | 0.7676 | 1.6059 | 1.6802 | 4.4738 | 4.5116 | 4.7980 |
| (0.25, 0, 0.5) | 0.7820 | 1.5991 | 1.6777 | 4.4769 | 4.5062 | 4.7870 |
| (0, 0.333, 0.333) | 0.7524 | 1.6077 | 1.6775 | 4.5482 | 4.5539 | 4.8129 |
| (0.5, 0.167, 0.167) | 0.8049 | 1.6394 | 1.6771 | 4.3795 | 4.3940 | 4.7470 |
| (0.375, 0, −0.333) | 0.8104 | 1.6240 | 1.6760 | 4.3969 | 4.4238 | 4.8119 |
| (0.125, 0.333, 0.333) | 0.7343 | 1.5880 | 1.6748 | 4.5461 | 4.5959 | 4.7899 |
| (0.25, 0.167, 0.333) | 0.7758 | 1.5885 | 1.6745 | 4.4669 | 4.5343 | 4.7998 |
| (0.5, 0, 0.333) | 0.8121 | 1.6218 | 1.6731 | 4.4052 | 4.4316 | 4.7822 |
| (0.25, 0.5, −0.333) | 0.7471 | 1.6140 | 1.6730 | 4.4671 | 4.4693 | 4.8505 |
| (0.25, 0.167, 0.5) | 0.7761 | 1.5915 | 1.6718 | 4.4666 | 4.5324 | 4.8004 |
| (0.25, 0.5, −0.167) | 0.7491 | 1.6155 | 1.6715 | 4.4656 | 4.4690 | 4.8509 |
| (0.125, −0.333, −0.333) | 0.7531 | 1.6182 | 1.6709 | 4.5084 | 4.5398 | 4.8547 |
| (0.375, 0, 0.5) | 0.7941 | 1.5906 | 1.6671 | 4.4640 | 4.5111 | 4.8390 |
| (0.25, 0.333, 0.333) | 0.7201 | 1.5702 | 1.6651 | 4.5213 | 4.6250 | 4.7923 |
| (0.375, 0.167, 0.333) | 0.7747 | 1.5840 | 1.6638 | 4.4600 | 4.5341 | 4.8180 |
| (0.5, 0, 0.5) | 0.7987 | 1.5880 | 1.6621 | 4.4585 | 4.5132 | 4.8752 |
| (0.375, 0.167, 0.5) | 0.7745 | 1.5863 | 1.6619 | 4.4597 | 4.5328 | 4.8221 |
| (0.375, 0.5, −0.333) | 0.7468 | 1.6029 | 1.6618 | 4.4601 | 4.4794 | 4.8769 |
| (0.375, 0.5, −0.167) | 0.7496 | 1.6033 | 1.6612 | 4.4598 | 4.4785 | 4.8821 |
| (0.25, −0.333, −0.333) | 0.7352 | 1.6139 | 1.6582 | 4.4906 | 4.5132 | 4.9002 |
| (0.5, 0.167, 0.333) | 0.7653 | 1.5910 | 1.6574 | 4.4563 | 4.5071 | 4.8586 |
| (0.5, 0.167, 0.5) | 0.7638 | 1.5920 | 1.6567 | 4.4564 | 4.5072 | 4.8602 |
| (0.375, 0.333, 0.333) | 0.7019 | 1.5655 | 1.6538 | 4.4948 | 4.6000 | 4.8277 |
| (0.375, −0.333, −0.333) | 0.7051 | 1.5971 | 1.6481 | 4.4896 | 4.5018 | 4.9591 |
| (0.5, 0.333, 0.333) | 0.6790 | 1.5770 | 1.6468 | 4.4822 | 4.5434 | 4.8983 |

BoltzTraP2 returned 1.7224 eV for the valence band's top and 4.1477 eV for the conduction band's bottom. Their difference is a gap of 2.425 eV, against 1.959 eV in the run that relaxed the cell, which had rVV10 and other settings, and no Hubbard term. The gap is left as it is, with no hybrid's correction.

A series can swing between its points, so 32 further k-points beside the edges were calculated and kept out of the fit:

| k | V1 calculated | V1 fitted | C1 calculated | C1 fitted |
| --- | --- | --- | --- | --- |
| (−0.004, −0.005, 0.012) | 1.7002 | 1.6999 | 4.1480 | 4.1479 |
| (0.02, −0.028, 0.009) | 1.7018 | 1.7007 | 4.1495 | 4.1493 |
| (0.012, 0.079, −0.032) | 1.6999 | 1.6996 | 4.1588 | 4.1586 |
| (0.051, 0.021, −0.059) | 1.7045 | 1.7042 | 4.1558 | 4.1558 |
| (−0.004, −0.005, 0.178) | 1.6968 | 1.6968 | 4.2163 | 4.2162 |
| (0.02, −0.028, 0.175) | 1.6982 | 1.6980 | 4.2074 | 4.2073 |
| (0.012, 0.079, 0.135) | 1.6967 | 1.6965 | 4.2248 | 4.2243 |
| (0.051, 0.021, 0.108) | 1.7022 | 1.7021 | 4.1820 | 4.1822 |
| (0.121, −0.005, 0.012) | 1.7130 | 1.7130 | 4.1592 | 4.1592 |
| (0.145, −0.028, 0.009) | 1.7149 | 1.7149 | 4.1648 | 4.1650 |
| (0.137, 0.079, −0.032) | 1.7128 | 1.7127 | 4.1727 | 4.1726 |
| (0.176, 0.021, −0.059) | 1.7166 | 1.7167 | 4.1769 | 4.1769 |
| (0.121, −0.005, 0.178) | 1.7058 | 1.7057 | 4.2259 | 4.2258 |
| (0.145, −0.028, 0.175) | 1.7083 | 1.7081 | 4.2211 | 4.2211 |
| (0.137, 0.079, 0.135) | 1.7038 | 1.7038 | 4.2358 | 4.2352 |
| (0.176, 0.021, 0.108) | 1.7130 | 1.7129 | 4.2017 | 4.2017 |
| (0.246, −0.005, 0.012) | 1.7217 | 1.7217 | 4.1920 | 4.1921 |
| (0.27, −0.028, 0.009) | 1.7221 | 1.7220 | 4.2009 | 4.2009 |
| (0.262, 0.079, −0.032) | 1.7198 | 1.7197 | 4.2069 | 4.2069 |
| (0.301, 0.021, −0.059) | 1.7209 | 1.7209 | 4.2161 | 4.2161 |
| (0.246, −0.005, 0.178) | 1.7103 | 1.7103 | 4.2536 | 4.2536 |
| (0.27, −0.028, 0.175) | 1.7117 | 1.7116 | 4.2524 | 4.2525 |
| (0.262, 0.079, 0.135) | 1.7063 | 1.7065 | 4.2642 | 4.2639 |
| (0.301, 0.021, 0.108) | 1.7154 | 1.7155 | 4.2387 | 4.2388 |
| (0.371, −0.005, 0.012) | 1.7203 | 1.7203 | 4.2304 | 4.2303 |
| (0.395, −0.028, 0.009) | 1.7186 | 1.7179 | 4.2330 | 4.2329 |
| (0.387, 0.079, −0.032) | 1.7165 | 1.7160 | 4.2417 | 4.2417 |
| (0.426, 0.021, −0.059) | 1.7148 | 1.7132 | 4.2392 | 4.2393 |
| (0.496, −0.005, 0.012) | 1.7099 | 1.7096 | 4.2349 | 4.2348 |
| (−0.48, −0.028, 0.009) | 1.7112 | 1.7098 | 4.2360 | 4.2359 |
| (−0.488, 0.079, −0.032) | 1.7078 | 1.7075 | 4.2456 | 4.2456 |
| (−0.449, 0.021, −0.059) | 1.7129 | 1.7110 | 4.2401 | 4.2401 |

Over all the bands, weighted by how near each level is to its edge, the root mean square miss is 0.5 meV. The series doesn't overshoot the calculated edges.

### Valleys and band edges

A valley is a minimum of a band's distance from the gap. Minima with a barrier of under 15 meV between them count as one valley, which is placed at a point of symmetry if it holds one, and its depth is that of its lowest point. These lie within 0.3 eV of their edge. Copies are those that symmetry makes, less any that are joined in that way, and more copies or bands hold more carriers at the same energy. Each band here holds one electron to a cell, since the two spins are counted apart.

| Carriers | k | Depth (eV) | Copies | Bands |
| --- | --- | --- | --- | --- |
| holes | (0.5, 0, 0) | 0.000 | 1 | 2 |
| electrons | (0, 0, 0) | 0.000 | 1 | 1 |
| electrons | (0, 0, 0) | 0.063 | 1 | 1 |

The highest valence band is 0.08 eV wide among the calculated points, and the lowest conduction band 0.41 eV.

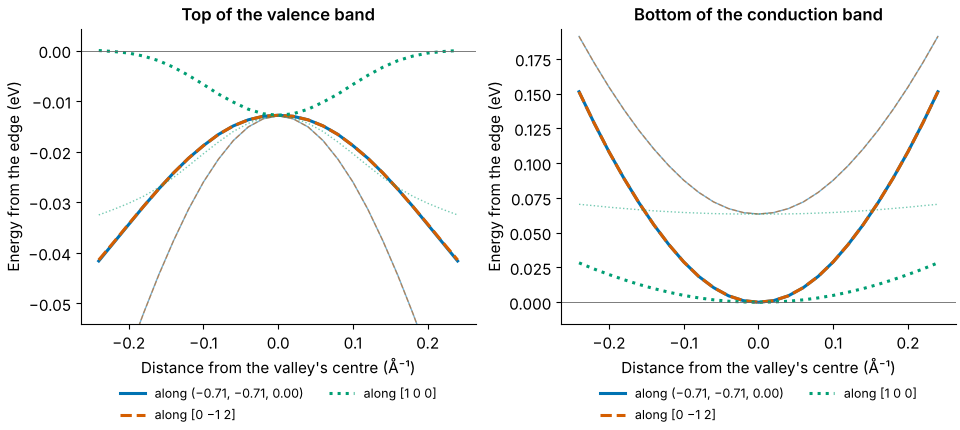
The interpolated bands of MnSnN6O18 (S1) near each edge, in r²SCAN+U, along the three principal axes of that side's conductivity. Thick lines are the band at the edge, and thin ones any of the next three that come into view. The two panels have their own scales.

The band at the holes' edge, in eV from that edge, through k = (0.5, 0, 0):

| Distance (Å⁻¹) | Along (−0.71, −0.71, 0.00) | Along [0 −1 2] | Along [1 0 0] |
| --- | --- | --- | --- |
| −0.24 | −0.0416 | −0.0414 | 0.0000 |
| −0.22 | −0.0380 | −0.0379 | −0.0002 |
| −0.20 | −0.0344 | −0.0343 | −0.0005 |
| −0.18 | −0.0308 | −0.0308 | −0.0011 |
| −0.16 | −0.0274 | −0.0274 | −0.0020 |
| −0.14 | −0.0242 | −0.0242 | −0.0033 |
| −0.12 | −0.0213 | −0.0213 | −0.0049 |
| −0.10 | −0.0188 | −0.0188 | −0.0067 |
| −0.08 | −0.0166 | −0.0166 | −0.0086 |
| −0.06 | −0.0149 | −0.0149 | −0.0102 |
| −0.04 | −0.0137 | −0.0137 | −0.0116 |
| −0.02 | −0.0130 | −0.0130 | −0.0125 |
| 0.00 | −0.0128 | −0.0128 | −0.0128 |
| 0.02 | −0.0130 | −0.0130 | −0.0125 |
| 0.04 | −0.0137 | −0.0137 | −0.0116 |
| 0.06 | −0.0149 | −0.0149 | −0.0102 |
| 0.08 | −0.0166 | −0.0166 | −0.0086 |
| 0.10 | −0.0188 | −0.0188 | −0.0067 |
| 0.12 | −0.0213 | −0.0213 | −0.0049 |
| 0.14 | −0.0242 | −0.0242 | −0.0033 |
| 0.16 | −0.0274 | −0.0274 | −0.0020 |
| 0.18 | −0.0308 | −0.0308 | −0.0011 |
| 0.20 | −0.0344 | −0.0343 | −0.0005 |
| 0.22 | −0.0380 | −0.0379 | −0.0002 |
| 0.24 | −0.0416 | −0.0414 | 0.0000 |

Its rise is its mean move away from the gap at ±0.04 Å⁻¹, and a parabola has m/mₑ = 3.81 eV Å² × k² over that rise. These masses are the fitted series' at this one point, and the next section's average over all the warm carriers.

| Along | Rise (meV) | Mass (mₑ) |
| --- | --- | --- |
| (−0.71, −0.71, 0.00) | 0.90 | 6.8 |
| [0 −1 2] | 0.90 | 6.8 |
| [1 0 0] | −1.20 | bends towards the gap |

The band at the electrons' edge, in eV from that edge, through k = (0, 0, 0):

| Distance (Å⁻¹) | Along (−0.71, −0.71, 0.00) | Along [0 −1 2] | Along [1 0 0] |
| --- | --- | --- | --- |
| −0.24 | 0.1513 | 0.1513 | 0.0283 |
| −0.22 | 0.1290 | 0.1290 | 0.0239 |
| −0.20 | 0.1082 | 0.1082 | 0.0199 |
| −0.18 | 0.0891 | 0.0891 | 0.0162 |
| −0.16 | 0.0716 | 0.0716 | 0.0128 |
| −0.14 | 0.0557 | 0.0557 | 0.0098 |
| −0.12 | 0.0415 | 0.0415 | 0.0072 |
| −0.10 | 0.0290 | 0.0290 | 0.0049 |
| −0.08 | 0.0186 | 0.0186 | 0.0031 |
| −0.06 | 0.0105 | 0.0105 | 0.0017 |
| −0.04 | 0.0046 | 0.0046 | 0.0007 |
| −0.02 | 0.0011 | 0.0011 | 0.0002 |
| 0.00 | 0.0000 | 0.0000 | 0.0000 |
| 0.02 | 0.0011 | 0.0011 | 0.0002 |
| 0.04 | 0.0046 | 0.0046 | 0.0007 |
| 0.06 | 0.0105 | 0.0105 | 0.0017 |
| 0.08 | 0.0186 | 0.0186 | 0.0031 |
| 0.10 | 0.0290 | 0.0290 | 0.0049 |
| 0.12 | 0.0415 | 0.0415 | 0.0072 |
| 0.14 | 0.0557 | 0.0557 | 0.0098 |
| 0.16 | 0.0716 | 0.0716 | 0.0128 |
| 0.18 | 0.0891 | 0.0891 | 0.0162 |
| 0.20 | 0.1082 | 0.1082 | 0.0199 |
| 0.22 | 0.1290 | 0.1290 | 0.0239 |
| 0.24 | 0.1513 | 0.1513 | 0.0283 |

Its rises and masses are found in the same way.

| Along | Rise (meV) | Mass (mₑ) |
| --- | --- | --- |
| (−0.71, −0.71, 0.00) | 4.60 | 1.3 |
| [0 −1 2] | 4.60 | 1.3 |
| [1 0 0] | 0.70 | 8.7 |

### Effective masses

The mass that counts for conduction averages over every valley and band that the carriers occupy. With one time τ between collisions, σ = ne²τ/m, so the calculated σ/τ and n give the tensor 1/m without any knowledge of τ.

For holes at 300 K, BoltzTraP2 returned these densities and conductivities, with σ/τ in 10¹⁶ S/(m s):

| Fermi level into the band (eV) | Holes per cm³ | xx | xy | xz | yy | yz | zz |
| --- | --- | --- | --- | --- | --- | --- | --- |
| −0.290 | 1.43×10¹⁶ | 0.0023 | 0.0000 | 0.0000 | 0.0023 | 0.0000 | 0.0004 |
| −0.270 | 3.11×10¹⁶ | 0.0050 | 0.0000 | 0.0000 | 0.0050 | 0.0000 | 0.0010 |
| −0.250 | 6.74×10¹⁶ | 0.0108 | 0.0000 | 0.0000 | 0.0108 | 0.0000 | 0.0021 |
| −0.230 | 1.46×10¹⁷ | 0.0234 | 0.0000 | 0.0000 | 0.0234 | 0.0000 | 0.0045 |
| −0.210 | 3.17×10¹⁷ | 0.0508 | 0.0000 | 0.0000 | 0.0508 | 0.0000 | 0.0097 |
| −0.190 | 6.87×10¹⁷ | 0.1100 | 0.0000 | 0.0000 | 0.1100 | 0.0000 | 0.0210 |
| −0.170 | 1.49×10¹⁸ | 0.2384 | 0.0000 | 0.0000 | 0.2384 | 0.0000 | 0.0455 |
| −0.150 | 3.22×10¹⁸ | 0.5163 | 0.0000 | 0.0000 | 0.5163 | 0.0000 | 0.0985 |
| −0.130 | 6.98×10¹⁸ | 1.1171 | 0.0000 | 0.0000 | 1.1171 | 0.0000 | 0.2131 |
| −0.110 | 1.51×10¹⁹ | 2.4123 | 0.0000 | 0.0000 | 2.4123 | 0.0000 | 0.4597 |
| −0.090 | 3.25×10¹⁹ | 5.1866 | 0.0000 | 0.0000 | 5.1866 | 0.0000 | 0.9861 |
| −0.070 | 6.97×10¹⁹ | 11.0496 | 0.0000 | 0.0000 | 11.0496 | 0.0000 | 2.0904 |

Between those rows, the 1.0×10¹⁷ holes per cm³ of a net doping of 10¹⁷ have this σ/τ, in the same unit:

```
    0.016024     0.000000     0.000000
    0.000000     0.016024     0.000000
    0.000000     0.000000     0.003060
```

Dividing by ne²/mₑ = 0.2818, also in that unit, gives 1/m in 1/mₑ:

```
    0.05686     0.00000     0.00000
    0.00000     0.05686     0.00000
    0.00000     0.00000     0.01086
```

Its principal masses are 18 along (0.71, 0.71, 0.00), 18 along [0 1 −2] and over 30 along [1 0 0]. The conductivity mass of grains side by side is their harmonic mean, 24.1 mₑ. The Fermi level lies 0.240 eV from the edge, inside the gap, where one parabolic band of free electrons would hold 2.35×10¹⁵ per cm³. The density-of-states mass is therefore (1.00×10¹⁷/2.35×10¹⁵)^(2/3) = 12.2 mₑ.

With four different tenths of the k-points left out of the fit, though never the two at the edges, the conductivity mass is 24.16, 24.08, 24.15 and 24.10. Its largest change, 0.083 mₑ, is taken as the error from the sampling.

For electrons at 300 K, BoltzTraP2 returned these densities and conductivities, with σ/τ in 10¹⁶ S/(m s):

| Fermi level into the band (eV) | Electrons per cm³ | xx | xy | xz | yy | yz | zz |
| --- | --- | --- | --- | --- | --- | --- | --- |
| −0.215 | 1.43×10¹⁶ | 0.0273 | 0.0000 | 0.0000 | 0.0273 | 0.0000 | 0.0035 |
| −0.195 | 3.09×10¹⁶ | 0.0591 | 0.0000 | 0.0000 | 0.0591 | 0.0000 | 0.0077 |
| −0.175 | 6.70×10¹⁶ | 0.1281 | 0.0000 | 0.0000 | 0.1281 | 0.0000 | 0.0166 |
| −0.155 | 1.45×10¹⁷ | 0.2775 | 0.0000 | 0.0000 | 0.2775 | 0.0000 | 0.0361 |
| −0.135 | 3.15×10¹⁷ | 0.6010 | 0.0000 | 0.0000 | 0.6010 | 0.0000 | 0.0781 |
| −0.115 | 6.81×10¹⁷ | 1.3004 | 0.0000 | 0.0000 | 1.3004 | 0.0000 | 0.1689 |
| −0.095 | 1.47×10¹⁸ | 2.8072 | 0.0000 | 0.0000 | 2.8072 | 0.0000 | 0.3641 |
| −0.075 | 3.16×10¹⁸ | 6.0319 | 0.0000 | 0.0000 | 6.0319 | 0.0000 | 0.7807 |
| −0.055 | 6.74×10¹⁸ | 12.8372 | 0.0000 | 0.0000 | 12.8372 | 0.0000 | 1.6536 |
| −0.035 | 1.41×10¹⁹ | 26.8122 | 0.0000 | 0.0000 | 26.8122 | 0.0000 | 3.4201 |
| −0.015 | 2.87×10¹⁹ | 54.1575 | 0.0000 | 0.0000 | 54.1575 | 0.0000 | 6.7752 |
| +0.005 | 5.55×10¹⁹ | 103.9260 | 0.0000 | 0.0000 | 103.9260 | 0.0000 | 12.5426 |

Between those rows, the 1.0×10¹⁷ electrons per cm³ of a net doping of 10¹⁷ have this σ/τ, in the same unit:

```
    0.1910     0.0000     0.0000
    0.0000     0.1910     0.0000
    0.0000     0.0000     0.0248
```

Dividing by ne²/mₑ = 0.2818, also in that unit, gives 1/m in 1/mₑ:

```
    0.678     0.000     0.000
    0.000     0.678     0.000
    0.000     0.000     0.088
```

Its principal masses are 1.5 along (0.71, 0.71, 0.00), 1.5 along [0 −1 2] and 11 along [1 0 0]. The conductivity mass of grains side by side is their harmonic mean, 2.08 mₑ. The Fermi level lies 0.165 eV from the edge, inside the gap, where one parabolic band of free electrons would hold 4.24×10¹⁶ per cm³. The density-of-states mass is therefore (1.00×10¹⁷/4.24×10¹⁶)^(2/3) = 1.77 mₑ.

With four different tenths of the k-points left out of the fit, though never the two at the edges, the conductivity mass is 2.078, 2.076, 2.074 and 2.073. Its largest change, 0.0051 mₑ, is taken as the error from the sampling. BoltzTraP2's four fits and sums, for both carriers, took 19 s on 4 CPUs (AMD EPYC).

Hotter carriers reach further from the edge, where a band is no longer a parabola and other valleys begin:

| Carriers | T (K) | Lightest | Middle | Heaviest | Conductivity mass | Density-of-states mass |
| --- | --- | --- | --- | --- | --- | --- |
| holes | 300 | 17.6 | 17.6 | over 30 | 24.1 | 12.2 |
| holes | 600 | 27.4 | 27.4 | over 30 | over 30 | 10.2 |
| holes | 900 | over 30 | over 30 | over 30 | over 30 | 8.39 |
| electrons | 300 | 1.48 | 1.48 | 11.4 | 2.08 | 1.77 |
| electrons | 600 | 1.76 | 1.76 | 22.7 | 2.54 | 2.25 |
| electrons | 900 | 2.19 | 2.19 | over 30 | 3.20 | 2.52 |

### Polarons

A carrier in a polar crystal polarises the ions round it, and drags that cloud along. The coupling comes from the gap between the electronic permittivity ε∞ and the static one ε₀, which were calculated with the infrared response:

```
    2.969     0.000     0.000
    0.000     2.969     0.000
    0.000     0.000     2.124
```

```
    5.654     0.000     0.000
    0.000     5.654     0.000
    0.000     0.000     4.235
```

For long waves along x, y and z the longitudinal modes are the zeros of ε(ω), and each contributes a part of 1/ε∞ − 1/ε₀, here divided by three for the mean over the directions. The strongest are:

| Wave along | Energy (meV) | Frequency (THz) | Part of 1/ε∞ − 1/ε₀ |
| --- | --- | --- | --- |
| z | 36.7 | 8.87 | 0.0183 |
| z | 47.6 | 11.51 | 0.0116 |
| x | 163.0 | 39.41 | 0.0097 |
| y | 163.0 | 39.41 | 0.0097 |
| y | 36.5 | 8.82 | 0.0090 |
| x | 36.5 | 8.82 | 0.0090 |
| z | 10.1 | 2.44 | 0.0084 |
| x | 203.3 | 49.16 | 0.0071 |
| y | 203.3 | 49.16 | 0.0071 |
| z | 17.3 | 4.18 | 0.0070 |
| z | 19.7 | 4.75 | 0.0063 |
| z | 34.0 | 8.22 | 0.0058 |
| z | 20.8 | 5.03 | 0.0055 |
| x | 48.9 | 11.81 | 0.0055 |
| y | 48.9 | 11.81 | 0.0055 |
| y | 126.3 | 30.53 | 0.0046 |
| x | 126.3 | 30.53 | 0.0046 |
| x | 26.6 | 6.42 | 0.0044 |
| y | 26.6 | 6.42 | 0.0044 |
| z | 11.2 | 2.70 | 0.0032 |
| y | 28.6 | 6.92 | 0.0029 |
| x | 28.6 | 6.92 | 0.0029 |
| z | 25.8 | 6.25 | 0.0029 |
| z | 99.8 | 24.12 | 0.0028 |
| z | 155.2 | 37.53 | 0.0026 |
| z | 121.6 | 29.41 | 0.0020 |
| y | 24.9 | 6.02 | 0.0020 |
| x | 24.9 | 6.02 | 0.0020 |
| y | 42.4 | 10.26 | 0.0017 |
| x | 42.4 | 10.26 | 0.0017 |

All of them add up to 0.1849. They are replaced by the one phonon that a slow carrier would absorb as often, which is 35.4 meV at 300 K.

For holes, with their conductivity mass at 300 K, Fröhlich's coupling is α = (1/ε∞ − 1/ε₀) √(m Ry/ħω) = 0.1849 × √(24.1 × 13.606/0.0354) = 17.79. Feynman's model ties the carrier by a spring to a second particle that stands for the cloud, and chooses its two frequencies v and w, in units of ω, to make the energy least. At 0 K they are 43.01 and 1.05, which binds the polaron by 1290 meV. At 300 K the free energy is least for 46.48 and 1.40. The length √(ħ/mω) is 3.0 Å, so the radius is 3.0 × √(3v/(2(v² − w²))) = 0.54 Å. That is under 5 Å, no more than a few bonds, so the continuum fails: its binding isn't to be believed, and its mass and mobility aren't given. Such a carrier is likely to trap itself on one site and move by hopping.

For electrons, with their conductivity mass at 300 K, Fröhlich's coupling is α = (1/ε∞ − 1/ε₀) √(m Ry/ħω) = 0.1849 × √(2.08 × 13.606/0.0354) = 5.23. Feynman's model ties the carrier by a spring to a second particle that stands for the cloud, and chooses its two frequencies v and w, in units of ω, to make the energy least. At 0 K they are 4.15 and 2.08, which binds the polaron by 202 meV. At 300 K the free energy is least for 8.13 and 3.61. The length √(ħ/mω) is 10.2 Å, so the radius is 10.2 × √(3v/(2(v² − w²))) = 4.9 Å. That is under 5 Å, no more than a few bonds, so the continuum fails: its binding isn't to be believed, and its mass and mobility aren't given. Such a carrier is likely to trap itself on one site and move by hopping.

| Carriers | T (K) | Phonon (meV) | α | v | w | Radius (Å) |
| --- | --- | --- | --- | --- | --- | --- |
| holes | 300 | 35.4 | 17.79 | 46.48 | 1.40 | 0.54 |
| holes | 600 | 38.9 | 16.97 | 44.73 | 2.63 | 0.52 |
| holes | 900 | 39.8 | 16.78 | 46.42 | 4.58 | 0.51 |
| electrons | 300 | 35.4 | 5.23 | 8.13 | 3.61 | 4.9 |
| electrons | 600 | 38.9 | 4.99 | 12.09 | 6.99 | 4.2 |
| electrons | 900 | 39.8 | 4.93 | 16.40 | 10.63 | 3.8 |

The model takes one round, parabolic band, with its mass at 300 K in every row, and one phonon, and leaves out the short-range pull of the lattice, which can trap a carrier even where the radius is large.

### The undoped crystal, and its dopants

A band holds carriers as N = 2(m kT/2πħ²)^(3/2) levels at its edge would, with m the density-of-states mass above. Heat then excites nᵢ = √(N_c N_v) exp(−E_g/2kT) of each kind. The gap is 2.425 eV, as these bands have it, and is kept at its value for atoms at rest.

| T (K) | N_c (per cm³) | N_v (per cm³) | E_g/2kT | nᵢ (per cm³) | Fermi level above the valence top (eV) |
| --- | --- | --- | --- | --- | --- |
| 300 | 5.91×10¹⁹ | 1.07×10²¹ | 46.91 | 1.07 | 1.250 |
| 600 | 2.40×10²⁰ | 2.31×10²¹ | 23.45 | 4.86×10¹⁰ | 1.271 |
| 900 | 5.23×10²⁰ | 3.17×10²¹ | 15.64 | 2.08×10¹⁴ | 1.283 |

A singly charged acceptor that kept the band's shape would hold one of its holes as a hydrogen atom does. With the mean static permittivity of 5.181, it is bound by 13.606 eV × 24.1/5.181² = 12200 meV, at a radius of 0.529 Å × 5.181/24.1 = 0.11 Å. That is under 5 Å, too small for this picture, so the real level depends on the dopant and is likely to be deep.

A singly charged donor that kept the band's shape would hold one of its electrons as a hydrogen atom does. With the mean static permittivity of 5.181, it is bound by 13.606 eV × 2.08/5.181² = 1050 meV, at a radius of 0.529 Å × 5.181/2.08 = 1.3 Å. That is under 5 Å, too small for this picture, so the real level depends on the dopant and is likely to be deep.

Doping fills the band, which moves the absorption edge up once the Fermi level is inside it, and the free carriers reflect light below their plasma energy ħ√((σ/τ)/(ε_vac ε∞)), where ε_vac is the vacuum's permittivity. Carriers with a mass over 3 are left out. With a mean ε∞ of 2.69, at 300 K:

| Carriers | Per cm³ | Fermi level into the band (eV) | Mean σ/τ (10¹⁶ S/(m s)) | Plasma energy (eV) |
| --- | --- | --- | --- | --- |
| electrons | 10¹⁸ | −0.105 | 1.36 | 0.0157 |
| electrons | 10¹⁹ | −0.045 | 13.5 | 0.0496 |
| electrons | 10²⁰ | +0.024 | 130 | 0.154 |
| electrons | 10²¹ | +0.138 | 1090 | 0.446 |

### The Hall effect

With one kind of carrier alone, a Hall measurement gives n/r in place of the carriers' density n. With one time between collisions, the factor r is 1 for a single parabolic band, and departs from it where bands are warped or where light and heavy carriers conduct together. The sums were taken on a mesh of 99×75×75. For each carrier, S is the sum of v²(−∂f/∂E) along an axis, in 1/mₑ, and A is that of the slopes times the band's curvature in the plane of two axes, in 1/mₑ². For a field along axis 3, r₃ = A₁₂/(S₁S₂), and likewise for the others. None is given where the carriers would have to move along an axis with a mass over 3, since they would hop. A time that changes with energy would raise r.

For electrons, axes 1, 2 and 3 lie along [0 1 2], [0 −1 0] and [−1 0 0].

| T (K) | Per cm³ | S₁ | S₂ | S₃ | A₂₃ | A₁₃ | A₁₂ | r₃ |
| --- | --- | --- | --- | --- | --- | --- | --- | --- |
| 300 | 10¹⁷ | 0.6779 | 0.6779 | 0.08811 | 0.06182 | 0.06182 | 0.4633 | 1.01 |
| 300 | 10¹⁹ | 0.6753 | 0.6753 | 0.08662 | 0.06058 | 0.06058 | 0.4597 | 1.01 |
| 300 | 10²⁰ | 0.6555 | 0.6555 | 0.07458 | 0.05084 | 0.05084 | 0.4332 | 1.01 |
| 600 | 10¹⁷ | 0.5679 | 0.5679 | 0.04410 | 0.02898 | 0.02898 | 0.3432 | 1.06 |
| 600 | 10¹⁹ | 0.5668 | 0.5668 | 0.04365 | 0.02865 | 0.02865 | 0.3420 | 1.06 |
| 600 | 10²⁰ | 0.5572 | 0.5572 | 0.03994 | 0.02590 | 0.02590 | 0.3316 | 1.07 |
| 900 | 10¹⁷ | 0.4560 | 0.4560 | 0.02663 | 0.01582 | 0.01582 | 0.2515 | 1.21 |
| 900 | 10¹⁹ | 0.4552 | 0.4552 | 0.02646 | 0.01570 | 0.01570 | 0.2508 | 1.21 |
| 900 | 10²⁰ | 0.4479 | 0.4479 | 0.02501 | 0.01463 | 0.01463 | 0.2444 | 1.22 |

### Limits

A mass's error bar is its largest change when a tenth of the k-points is left out of the fit. That covers the sampling alone, and not the functional or the model. Along [1 0 0] the electrons' mass is over 3, so their motion that way would be by hopping, and band transport's values along it aren't to be believed. Two of the holes' bands meet within 0.1 eV of the edge. The series rounds such a crossing, which can move the mass by more than its error bar. Any open shell's filling is the one in which the run settled, and wasn't compared with others. No Boltzmann mobility is given. Moments that heat has disordered would scatter the carriers and change their bands, which this calculation leaves out. Whether the crystal can be doped is a question for its defects.

## The gap against temperature of MnSnN6O18 in polymorph S1

Structure: S1 (P3), 26 atoms
Spins: parallel (Mn↑), held fully ordered at every temperature; U − J: Mn 2.2 eV, from the calculation of the Hubbard U

Atoms move even at 0 K, and that moves the band edges. The shift is found here by freezing the motion. In a supercell every phonon is given its root mean square amplitude at a temperature, with a random sign, and DFT gives the levels of that one arrangement. Each pattern of signs is calculated forward and reversed, which cancels every term that is odd in the displacements, and several patterns show how much is left of the cross terms between modes. The same signs serve at every temperature. Freezing the atoms is sound between levels that lie far more than a phonon's energy apart, and is rough for closer ones.

The levels are from VASP with r²SCAN+rVV10+U at a cutoff of 500 eV. The density is summed at the one wave vector (¼, ¼, ¼) of the supercell, which can split degenerate levels a little, and the wave vectors of the band edges are added with no weight. The weighted point alone sets the Fermi level, so the occupations that VASP prints at the others mean nothing, and the edges are found by counting bands. Only differences from the same supercell at rest are used. A single edge's shift is measured from the cell's mean electrostatic potential, and only the gap's is free of that reference.

### The magnetic state

The crystal's own cell was first run in r²SCAN+rVV10+U with its moment free, at 600 eV and on a 5×4×4 mesh. VASP's last line, and its levels at the edges, were:

```
   1 F= -.21238133E+03 E0= -.21238133E+03  d E =-.951537E-18  mag=     5.0004
 spin component 1
 k-point     2 :       0.2000    0.0000    0.0000
  band No.  band energies     occupation
     85       1.6868      1.00000
     86       1.7197      1.00000
     87       4.2045      0.00000
     88       4.9393      0.00000
 spin component 2
 k-point     1 :       0.0000    0.0000    0.0000
  band No.  band energies     occupation
     80       0.8519      1.00000
     81       0.8519      1.00000
     82       4.1333      0.00000
     83       5.0752      0.00000
```

The moments within the atoms' spheres, in μB, are +4.26 on Mn, and the gap is 2.414 eV. Every supercell is held at this cell's net moment, 5 μB for each cell in it, and takes these edges' wave vectors. The supercells' energies can't be compared with this one, as their cutoff and wave vectors differ.

### The supercells and their phonons

A displaced supercell samples only the phonons whose waves fit it, so it should be wide in every direction. Among the multiples of the cell of its size, the roundest was taken, and a smaller one to show how much the size matters.

| Supercell | Atoms | Rows, in the cell's vectors | Lengths (Å) | Volume (Å³) |
| --- | --- | --- | --- | --- |
| Main | 78 | −1 −1 0; −1 1 1; −1 0 −1 | 9.63, 9.63, 9.63 | 884 |
| Small | 26 | 1 0 0; 0 1 0; 0 1 1 | 5.08, 8.19, 8.19 | 295 |

The phonons come from PET-MAD, a potential learned from r²SCAN, which is the one meant here unless another is named, by displacements of 0.02 Å at DFT's lattice. Its atoms were first relaxed, and moved by at most 0.191 Å. The modes are then laid on DFT's own positions. The main supercell has 231 modes besides the translations, all real. Their frequencies in THz are:

```
1.66 1.66 1.93 1.93 2.22 2.22 2.42 2.44 2.45 2.45 2.51 2.55 2.56 2.59 2.59 2.69
2.69 2.85 2.85 2.87 2.87 3.00 3.00 3.02 3.50 3.50 3.52 3.52 3.63 3.63 3.66 3.67
3.71 3.91 3.92 3.92 3.93 3.95 4.32 4.32 4.43 4.43 4.56 4.60 4.61 4.61 4.63 4.63
4.69 4.69 5.01 5.10 5.10 5.18 5.18 5.24 5.24 5.33 5.42 5.44 5.44 5.44 5.45 5.45
5.46 5.64 5.64 5.74 5.76 5.97 5.97 6.02 6.04 6.13 6.13 6.30 6.30 6.42 6.53 6.64
6.64 7.28 7.28 7.38 7.41 7.41 7.43 7.59 7.59 7.66 7.66 7.67 7.68 8.41 8.41 8.72
8.92 8.99 9.01 9.02 9.02 9.09 9.09 9.57 9.57 10.31 10.31 10.50 10.51 10.65 10.65 10.72
10.76 10.76 11.05 11.28 11.28 11.47 11.47 11.59 11.59 11.60 11.64 20.30 20.30 20.32 20.34 20.38
20.39 20.39 20.43 20.43 20.46 20.46 20.47 20.64 20.64 20.64 20.66 20.67 20.67 21.30 21.30 21.34
21.36 21.36 21.37 21.39 21.39 21.44 21.53 21.59 21.59 21.59 21.62 21.64 21.64 21.67 21.67 22.58
22.58 22.60 22.62 22.62 22.65 22.65 22.65 22.66 22.78 22.78 22.81 22.81 22.81 22.84 22.88 22.90
22.90 27.81 27.81 27.86 27.93 28.14 28.14 28.21 28.36 28.36 28.80 28.85 28.85 28.86 28.96 28.96
29.45 29.45 29.79 33.43 33.43 33.56 33.63 33.90 33.90 33.91 33.96 33.96 34.57 34.57 34.57 34.76
34.76 34.78 36.08 36.08 36.43 46.51 46.51 46.55 46.76 46.77 46.77 46.78 46.86 46.86 47.00 47.00
47.20 47.21 47.21 47.23 48.04 48.04 48.59
```

A mode of angular frequency ω has the mean square amplitude σ² = (ħ/2ω) coth(ħω/2kT), in coordinates weighted by the square root of the mass. Summed over the modes, that gives each element's root mean square displacement along one axis, in pm:

| T (K) | N | O | Mn | Sn |
| --- | --- | --- | --- | --- |
| 0 | 5.3 | 6.6 | 3.8 | 3.3 |
| 75 | 5.8 | 7.3 | 4.2 | 4.0 |
| 150 | 6.9 | 8.9 | 5.0 | 5.2 |
| 300 | 9.0 | 11.8 | 6.7 | 7.2 |
| 600 | 12.3 | 16.3 | 9.3 | 10.1 |

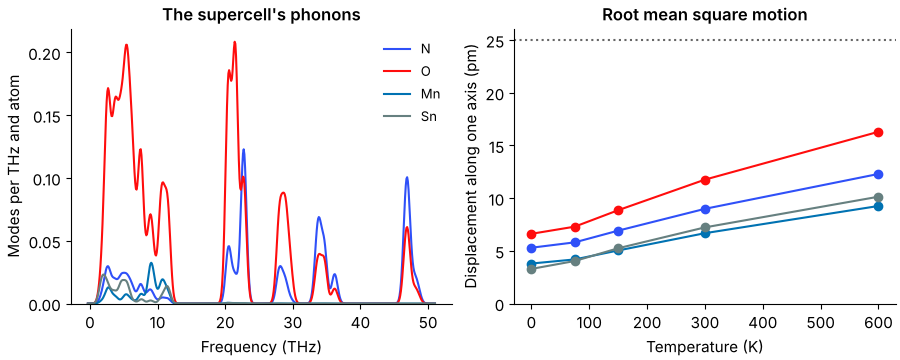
The phonons from which the supercell of 78 atoms is displaced, divided among the elements by their shares of each mode's kinetic energy (left), and each element's harmonic motion (right). Temperatures at which any element passes the dotted line aren't used.

Harmonic motion is taken as a guide only up to 25 pm, and the supercells are displaced as at 0, 300 and 600 K.

### The main supercell, of 78 atoms

At rest its 501 electrons fill 258 and 243 bands in the two spins. VASP's settings, its cycles and its levels round the gap were:

```
ENCUT = 500
EDIFF = 2.34e-05
NBANDS = 329
ISMEAR = 0
SIGMA = 0.02
ISPIN = 2
NUPDOWN = 15
LDAU = True
LDAUL = -1 -1 2 -1
LDAUU = 0.0 0.0 2.2 0.0
METAGGA = R2SCAN
LUSE_VDW = True
BPARAM = 11.95
CPARAM = 0.0093
ISYM = -1
```

```
       N       E                     dE             d eps       ncg     rms          rms(c)
DAV:   1     0.813657212864E+04    0.81366E+04   -0.22711E+05  7870   0.533E+03
DAV:   2     0.178881893630E+04   -0.63478E+04   -0.55789E+04  7830   0.149E+03
DAV:   3    -0.301669534266E+03   -0.20905E+04   -0.19365E+04  7820   0.623E+02
DAV:   4    -0.767785648898E+03   -0.46612E+03   -0.44189E+03  7630   0.301E+02
DAV:   5    -0.850708071184E+03   -0.82922E+02   -0.80098E+02  7920   0.192E+02
DAV:   6    -0.864896844153E+03   -0.14189E+02   -0.13580E+02  7920   0.815E+01    0.846E+01
DAV:   7    -0.644514586464E+03    0.22038E+03   -0.12675E+02  7680   0.990E+01    0.507E+01
DAV:   8    -0.636088140298E+03    0.84264E+01   -0.34462E+01  7420   0.740E+01    0.394E+01
DAV:   9    -0.635685433314E+03    0.40271E+00   -0.24115E+01  7800   0.345E+01    0.227E+01
DAV:  10    -0.635974569972E+03   -0.28914E+00   -0.93701E+00  7680   0.316E+01    0.160E+01
DAV:  11    -0.636841619147E+03   -0.86705E+00   -0.35056E+00  7290   0.309E+01    0.389E+00
DAV:  12    -0.636739379932E+03    0.10224E+00   -0.14960E+00  7540   0.103E+01    0.423E+00
DAV:  13    -0.636761969117E+03   -0.22589E-01   -0.23770E-01  7700   0.262E+00    0.387E+00
DAV:  14    -0.636738026430E+03    0.23943E-01   -0.11673E-01  7500   0.506E+00    0.301E+00
DAV:  15    -0.636758116924E+03   -0.20090E-01   -0.27441E-01  7280   0.866E+00    0.228E+00
DAV:  16    -0.636767684912E+03   -0.95680E-02   -0.16113E-01  7630   0.189E+00    0.172E+00
DAV:  17    -0.636765523625E+03    0.21613E-02   -0.15094E-02  7350   0.141E+00    0.115E+00
DAV:  18    -0.636762682886E+03    0.28407E-02   -0.42542E-03  7290   0.107E+00    0.787E-01
DAV:  19    -0.636759943666E+03    0.27392E-02   -0.44692E-03  7170   0.860E-01    0.520E-01
DAV:  20    -0.636758592329E+03    0.13513E-02   -0.29576E-03  6920   0.809E-01    0.286E-01
DAV:  21    -0.636758533549E+03    0.58780E-04   -0.95891E-04  5730   0.423E-01    0.140E-01
DAV:  22    -0.636758447928E+03    0.85621E-04   -0.88110E-04  5970   0.221E-01    0.544E-02
DAV:  23    -0.636758366609E+03    0.81319E-04   -0.58625E-05  3650   0.852E-02    0.502E-02
DAV:  24    -0.636758368241E+03   -0.16322E-05   -0.30497E-05  3370   0.641E-02
   1 F= -.63675837E+03 E0= -.63675837E+03  d E =-.698063E-12  mag=    15.0001
```

```
 spin component 1
 k-point     1 :       0.2500    0.2500    0.2500
  band No.  band energies     occupation
    253       1.5691      1.00000
    254       1.6175      1.00000
    255       1.6519      1.00000
    256       1.6753      1.00000
    257       1.6889      1.00000
    258       1.7235      1.00000
    259       4.2093      0.00000
    260       4.5138      0.00000
    261       4.5752      0.00000
    262       4.8410      0.00000
    263       4.8618      0.00000
    264       4.8862      0.00000
 spin component 2
 k-point     3 :       0.0000    0.0000    0.0000
  band No.  band energies     occupation
    238       0.6385      1.00000
    239       0.6385      1.00000
    240       0.7121      1.00000
    241       0.7122      1.00000
    242       0.8552      1.00000
    243       0.8552      1.00000
    244       4.1346      0.00000
    245       4.4898      0.00000
    246       4.4898      0.00000
    247       4.9406      0.00000
    248       4.9406      0.00000
    249       4.9738      0.00000
```

In the supercell's zone the valence edge lies at (0.25, 0.25, 0.25) in spin 1, and the conduction edge at Γ in spin 2. The gap at rest is 4.1346 − 1.7235 = 2.4111 eV, the energy is −636.7584 eV, and the root mean square force 0.042 eV/Å.

Vibrations mix levels that are closer than a phonon's energy, which here reaches 201 meV. So each edge is followed as the mean of a group of levels, cut off at the widest spacing that starts within 100 meV of the edge and ends beyond 35 meV. That is the mean of 4 levels within 0.072 eV for the valence edge, at 1.6849 eV, and one level for the conduction edge, at 4.1346 eV. Their separation at rest is 2.4497 eV, and its change is taken as the gap's shift.

#### Main supercell at 0 K

Pattern 1, forward: 23 cycles, energy −632.7232 eV, root mean square force 1.461 eV/Å.

```
 spin component 1
 k-point     1 :       0.2500    0.2500    0.2500
  band No.  band energies     occupation
    253       1.3724      1.00000
    254       1.4474      1.00000
    255       1.5136      1.00000
    256       1.5478      1.00000
    257       2.2389      1.00000
    258       2.3300      1.00000
    259       4.0703      0.00000
    260       4.2790      0.00000
    261       4.5086      0.00000
    262       4.6433      0.00000
    263       4.7389      0.00000
    264       4.7886      0.00000
 spin component 2
 k-point     3 :       0.0000    0.0000    0.0000
  band No.  band energies     occupation
    238       0.7140      1.00000
    239       0.8360      1.00000
    240       0.8613      1.00000
    241       0.8689      1.00000
    242       1.0162      1.00000
    243       1.0623      1.00000
    244       4.0096      0.00000
    245       4.2644      0.00000
    246       4.4601      0.00000
    247       4.6349      0.00000
    248       4.7725      0.00000
    249       4.8294      0.00000
```

Pattern 1, reversed: 20 cycles, energy −632.2696 eV, root mean square force 1.697 eV/Å.

```
 spin component 1
 k-point     1 :       0.2500    0.2500    0.2500
  band No.  band energies     occupation
    253       1.2125      1.00000
    254       1.2786      1.00000
    255       1.7346      1.00000
    256       1.8950      1.00000
    257       1.9543      1.00000
    258       2.0132      1.00000
    259       3.9684      0.00000
    260       4.2088      0.00000
    261       4.3443      0.00000
    262       4.4538      0.00000
    263       4.6367      0.00000
    264       4.7003      0.00000
 spin component 2
 k-point     3 :       0.0000    0.0000    0.0000
  band No.  band energies     occupation
    238       0.8734      1.00000
    239       0.9001      1.00000
    240       0.9570      1.00000
    241       1.0564      1.00000
    242       1.1610      1.00000
    243       1.3154      1.00000
    244       3.9151      0.00000
    245       4.1793      0.00000
    246       4.3484      0.00000
    247       4.4772      0.00000
    248       4.5071      0.00000
    249       4.6875      0.00000
```

Pattern 2, forward: 20 cycles, energy −632.6637 eV, root mean square force 1.445 eV/Å.

```
 spin component 1
 k-point     1 :       0.2500    0.2500    0.2500
  band No.  band energies     occupation
    253       1.3886      1.00000
    254       1.4292      1.00000
    255       1.5408      1.00000
    256       1.7177      1.00000
    257       1.7789      1.00000
    258       1.9307      1.00000
    259       3.9546      0.00000
    260       4.1926      0.00000
    261       4.3059      0.00000
    262       4.5184      0.00000
    263       4.6347      0.00000
    264       4.6489      0.00000
 spin component 2
 k-point     3 :       0.0000    0.0000    0.0000
  band No.  band energies     occupation
    238       0.8340      1.00000
    239       0.8592      1.00000
    240       0.8920      1.00000
    241       0.9150      1.00000
    242       1.0486      1.00000
    243       1.0900      1.00000
    244       3.9095      0.00000
    245       4.1483      0.00000
    246       4.2692      0.00000
    247       4.4899      0.00000
    248       4.6588      0.00000
    249       4.7090      0.00000
```

Pattern 2, reversed: 20 cycles, energy −632.4117 eV, root mean square force 1.722 eV/Å.

```
 spin component 1
 k-point     1 :       0.2500    0.2500    0.2500
  band No.  band energies     occupation
    253       1.3814      1.00000
    254       1.5259      1.00000
    255       1.6093      1.00000
    256       1.7862      1.00000
    257       1.8650      1.00000
    258       1.9768      1.00000
    259       4.1893      0.00000
    260       4.4501      0.00000
    261       4.4954      0.00000
    262       4.6709      0.00000
    263       4.7375      0.00000
    264       4.8171      0.00000
 spin component 2
 k-point     3 :       0.0000    0.0000    0.0000
  band No.  band energies     occupation
    238       0.8243      1.00000
    239       0.8468      1.00000
    240       0.9056      1.00000
    241       1.0230      1.00000
    242       1.0404      1.00000
    243       1.3790      1.00000
    244       4.1212      0.00000
    245       4.3979      0.00000
    246       4.4510      0.00000
    247       4.7103      0.00000
    248       4.8021      0.00000
    249       4.8682      0.00000
```

Pattern 3, forward: 22 cycles, energy −632.3451 eV, root mean square force 1.716 eV/Å.

```
 spin component 1
 k-point     1 :       0.2500    0.2500    0.2500
  band No.  band energies     occupation
    253       1.5275      1.00000
    254       1.6787      1.00000
    255       1.7241      1.00000
    256       1.8029      1.00000
    257       1.9033      1.00000
    258       1.9844      1.00000
    259       4.0633      0.00000
    260       4.3315      0.00000
    261       4.4637      0.00000
    262       4.6208      0.00000
    263       4.6532      0.00000
    264       4.7201      0.00000
 spin component 2
 k-point     3 :       0.0000    0.0000    0.0000
  band No.  band energies     occupation
    238       0.8285      1.00000
    239       0.8385      1.00000
    240       0.9130      1.00000
    241       1.0057      1.00000
    242       1.0504      1.00000
    243       1.4393      1.00000
    244       4.0203      0.00000
    245       4.2737      0.00000
    246       4.4020      0.00000
    247       4.6035      0.00000
    248       4.7235      0.00000
    249       4.7640      0.00000
```

Pattern 3, reversed: 20 cycles, energy −632.6299 eV, root mean square force 1.556 eV/Å.

```
 spin component 1
 k-point     1 :       0.2500    0.2500    0.2500
  band No.  band energies     occupation
    253       1.3861      1.00000
    254       1.4712      1.00000
    255       1.5597      1.00000
    256       1.5951      1.00000
    257       1.6799      1.00000
    258       1.8374      1.00000
    259       4.1323      0.00000
    260       4.3399      0.00000
    261       4.4517      0.00000
    262       4.5490      0.00000
    263       4.6690      0.00000
    264       4.7476      0.00000
 spin component 2
 k-point     3 :       0.0000    0.0000    0.0000
  band No.  band energies     occupation
    238       0.7401      1.00000
    239       0.7598      1.00000
    240       0.8540      1.00000
    241       0.8955      1.00000
    242       1.0135      1.00000
    243       1.0742      1.00000
    244       4.0750      0.00000
    245       4.3540      0.00000
    246       4.4466      0.00000
    247       4.5249      0.00000
    248       4.6619      0.00000
    249       4.6931      0.00000
```

| Pattern | Separation, forward (eV) | Reversed (eV) | Their mean (eV) | Less that at rest (meV) | Valence edge's shift (meV) | Conduction edge's shift (meV) |
| --- | --- | --- | --- | --- | --- | --- |
| 1 | 2.1020 | 2.0158 | 2.0589 | −390.8 | +218.5 | −172.2 |
| 2 | 2.1675 | 2.3119 | 2.2397 | −210.0 | +90.8 | −119.3 |
| 3 | 2.1666 | 2.4070 | 2.2868 | −162.9 | +76.0 | −86.9 |

The mean shift of the gap is −254.6 meV, with a standard error of 69.4 meV over the 3 patterns.

#### Main supercell at 300 K

Pattern 1, forward: 23 cycles, energy −631.5612 eV, root mean square force 1.415 eV/Å.

```
 spin component 1
 k-point     1 :       0.2500    0.2500    0.2500
  band No.  band energies     occupation
    253       1.3395      1.00000
    254       1.4358      1.00000
    255       1.4902      1.00000
    256       1.5313      1.00000
    257       2.3040      1.00000
    258       2.4625      1.00000
    259       4.0186      0.00000
    260       4.2143      0.00000
    261       4.4223      0.00000
    262       4.5919      0.00000
    263       4.6923      0.00000
    264       4.7247      0.00000
 spin component 2
 k-point     3 :       0.0000    0.0000    0.0000
  band No.  band energies     occupation
    238       0.7321      1.00000
    239       0.8719      1.00000
    240       0.8766      1.00000
    241       0.9153      1.00000
    242       1.0341      1.00000
    243       1.1267      1.00000
    244       3.9491      0.00000
    245       4.2280      0.00000
    246       4.3776      0.00000
    247       4.5855      0.00000
    248       4.7194      0.00000
    249       4.7344      0.00000
```

Pattern 1, reversed: 20 cycles, energy −630.8233 eV, root mean square force 1.763 eV/Å.

```
 spin component 1
 k-point     1 :       0.2500    0.2500    0.2500
  band No.  band energies     occupation
    253       1.1872      1.00000
    254       1.3016      1.00000
    255       1.6582      1.00000
    256       1.9124      1.00000
    257       1.9749      1.00000
    258       2.0768      1.00000
    259       3.8571      0.00000
    260       4.1530      0.00000
    261       4.2494      0.00000
    262       4.3516      0.00000
    263       4.5411      0.00000
    264       4.6193      0.00000
 spin component 2
 k-point     3 :       0.0000    0.0000    0.0000
  band No.  band energies     occupation
    238       0.9095      1.00000
    239       0.9571      1.00000
    240       0.9725      1.00000
    241       1.1076      1.00000
    242       1.1498      1.00000
    243       1.3139      1.00000
    244       3.8287      0.00000
    245       4.1254      0.00000
    246       4.2138      0.00000
    247       4.3780      0.00000
    248       4.4591      0.00000
    249       4.5660      0.00000
```

Pattern 2, forward: 21 cycles, energy −631.4433 eV, root mean square force 1.470 eV/Å.

```
 spin component 1
 k-point     1 :       0.2500    0.2500    0.2500
  band No.  band energies     occupation
    253       1.4021      1.00000
    254       1.4636      1.00000
    255       1.5493      1.00000
    256       1.7153      1.00000
    257       1.7661      1.00000
    258       1.9831      1.00000
    259       3.8929      0.00000
    260       4.1135      0.00000
    261       4.2308      0.00000
    262       4.4401      0.00000
    263       4.5863      0.00000
    264       4.6139      0.00000
 spin component 2
 k-point     3 :       0.0000    0.0000    0.0000
  band No.  band energies     occupation
    238       0.8382      1.00000
    239       0.8903      1.00000
    240       0.9438      1.00000
    241       0.9911      1.00000
    242       1.0780      1.00000
    243       1.1558      1.00000
    244       3.8462      0.00000
    245       4.0813      0.00000
    246       4.1889      0.00000
    247       4.4161      0.00000
    248       4.6036      0.00000
    249       4.6589      0.00000
```

Pattern 2, reversed: 27 cycles, energy −631.3817 eV, root mean square force 1.637 eV/Å.

```
 spin component 1
 k-point     1 :       0.2500    0.2500    0.2500
  band No.  band energies     occupation
    253       1.3475      1.00000
    254       1.5223      1.00000
    255       1.6104      1.00000
    256       1.6954      1.00000
    257       1.7740      1.00000
    258       1.9193      1.00000
    259       4.1495      0.00000
    260       4.3955      0.00000
    261       4.4365      0.00000
    262       4.5684      0.00000
    263       4.7195      0.00000
    264       4.7834      0.00000
 spin component 2
 k-point     3 :       0.0000    0.0000    0.0000
  band No.  band energies     occupation
    238       0.8562      1.00000
    239       0.8810      1.00000
    240       0.9360      1.00000
    241       1.0248      1.00000
    242       1.1023      1.00000
    243       1.4277      1.00000
    244       4.0895      0.00000
    245       4.3283      0.00000
    246       4.3890      0.00000
    247       4.6391      0.00000
    248       4.6847      0.00000
    249       4.7769      0.00000
```

Pattern 3, forward: 20 cycles, energy −631.0422 eV, root mean square force 1.764 eV/Å.

```
 spin component 1
 k-point     1 :       0.2500    0.2500    0.2500
  band No.  band energies     occupation
    253       1.5608      1.00000
    254       1.6303      1.00000
    255       1.6802      1.00000
    256       1.7365      1.00000
    257       1.9587      1.00000
    258       2.0748      1.00000
    259       4.0066      0.00000
    260       4.2293      0.00000
    261       4.3817      0.00000
    262       4.4360      0.00000
    263       4.5437      0.00000
    264       4.6355      0.00000
 spin component 2
 k-point     3 :       0.0000    0.0000    0.0000
  band No.  band energies     occupation
    238       0.8447      1.00000
    239       0.8880      1.00000
    240       0.9622      1.00000
    241       1.0447      1.00000
    242       1.1366      1.00000
    243       1.4788      1.00000
    244       3.9840      0.00000
    245       4.1729      0.00000
    246       4.3182      0.00000
    247       4.4027      0.00000
    248       4.6149      0.00000
    249       4.6496      0.00000
```

Pattern 3, reversed: 20 cycles, energy −631.3906 eV, root mean square force 1.516 eV/Å.

```
 spin component 1
 k-point     1 :       0.2500    0.2500    0.2500
  band No.  band energies     occupation
    253       1.3760      1.00000
    254       1.3980      1.00000
    255       1.5315      1.00000
    256       1.5748      1.00000
    257       1.7045      1.00000
    258       1.8037      1.00000
    259       4.0491      0.00000
    260       4.2504      0.00000
    261       4.3631      0.00000
    262       4.4334      0.00000
    263       4.5850      0.00000
    264       4.6929      0.00000
 spin component 2
 k-point     3 :       0.0000    0.0000    0.0000
  band No.  band energies     occupation
    238       0.7636      1.00000
    239       0.7853      1.00000
    240       0.9056      1.00000
    241       0.9429      1.00000
    242       1.0381      1.00000
    243       1.1577      1.00000
    244       4.0093      0.00000
    245       4.2890      0.00000
    246       4.3487      0.00000
    247       4.3911      0.00000
    248       4.5701      0.00000
    249       4.6175      0.00000
```

| Pattern | Separation, forward (eV) | Reversed (eV) | Their mean (eV) | Less that at rest (meV) | Valence edge's shift (meV) | Conduction edge's shift (meV) |
| --- | --- | --- | --- | --- | --- | --- |
| 1 | 2.0021 | 1.9231 | 1.9626 | −487.1 | +241.4 | −245.7 |
| 2 | 2.0928 | 2.3397 | 2.2162 | −233.5 | +66.7 | −166.7 |
| 3 | 2.1215 | 2.3557 | 2.2386 | −211.1 | +73.2 | −138.0 |

The mean shift of the gap is −310.6 meV, with a standard error of 88.5 meV over the 3 patterns.

#### Main supercell at 600 K

Pattern 1, forward: 24 cycles, energy −628.9188 eV, root mean square force 1.528 eV/Å.

```
 spin component 1
 k-point     1 :       0.2500    0.2500    0.2500
  band No.  band energies     occupation
    253       1.3140      1.00000
    254       1.4145      1.00000
    255       1.4542      1.00000
    256       1.5354      1.00000
    257       2.3990      1.00000
    258       2.6238      1.00000
    259       3.8901      0.00000
    260       4.0786      0.00000
    261       4.2808      0.00000
    262       4.4925      0.00000
    263       4.5536      0.00000
    264       4.5937      0.00000
 spin component 2
 k-point     3 :       0.0000    0.0000    0.0000
  band No.  band energies     occupation
    238       0.7745      1.00000
    239       0.9054      1.00000
    240       0.9517      1.00000
    241       1.0013      1.00000
    242       1.0820      1.00000
    243       1.2497      1.00000
    244       3.8234      0.00000
    245       4.1131      0.00000
    246       4.2340      0.00000
    247       4.4848      0.00000
    248       4.5514      0.00000
    249       4.6135      0.00000
```

Pattern 1, reversed: 20 cycles, energy −627.7198 eV, root mean square force 1.966 eV/Å.

```
 spin component 1
 k-point     1 :       0.2500    0.2500    0.2500
  band No.  band energies     occupation
    253       1.1950      1.00000
    254       1.3552      1.00000
    255       1.5927      1.00000
    256       1.9665      1.00000
    257       2.0204      1.00000
    258       2.1465      1.00000
    259       3.6815      0.00000
    260       4.0194      0.00000
    261       4.1167      0.00000
    262       4.1979      0.00000
    263       4.4035      0.00000
    264       4.4865      0.00000
 spin component 2
 k-point     3 :       0.0000    0.0000    0.0000
  band No.  band energies     occupation
    238       0.9590      1.00000
    239       1.0117      1.00000
    240       1.0639      1.00000
    241       1.1906      1.00000
    242       1.2378      1.00000
    243       1.3347      1.00000
    244       3.6762      0.00000
    245       3.9929      0.00000
    246       4.0855      0.00000
    247       4.1874      0.00000
    248       4.3432      0.00000
    249       4.4341      0.00000
```

Pattern 2, forward: 22 cycles, energy −628.8471 eV, root mean square force 1.612 eV/Å.

```
 spin component 1
 k-point     1 :       0.2500    0.2500    0.2500
  band No.  band energies     occupation
    253       1.4029      1.00000
    254       1.4682      1.00000
    255       1.5580      1.00000
    256       1.6827      1.00000
    257       1.8082      1.00000
    258       2.0649      1.00000
    259       3.7610      0.00000
    260       3.9612      0.00000
    261       4.1223      0.00000
    262       4.2963      0.00000
    263       4.4744      0.00000
    264       4.5361      0.00000
 spin component 2
 k-point     3 :       0.0000    0.0000    0.0000
  band No.  band energies     occupation
    238       0.8948      1.00000
    239       0.9505      1.00000
    240       1.0244      1.00000
    241       1.0816      1.00000
    242       1.1500      1.00000
    243       1.2628      1.00000
    244       3.7180      0.00000
    245       3.9365      0.00000
    246       4.0796      0.00000
    247       4.2726      0.00000
    248       4.4740      0.00000
    249       4.5666      0.00000
```

Pattern 2, reversed: 21 cycles, energy −628.8775 eV, root mean square force 1.681 eV/Å.

```
 spin component 1
 k-point     1 :       0.2500    0.2500    0.2500
  band No.  band energies     occupation
    253       1.3421      1.00000
    254       1.4868      1.00000
    255       1.6060      1.00000
    256       1.6444      1.00000
    257       1.7130      1.00000
    258       1.8964      1.00000
    259       4.0659      0.00000
    260       4.2504      0.00000
    261       4.3658      0.00000
    262       4.4196      0.00000
    263       4.6526      0.00000
    264       4.6901      0.00000
 spin component 2
 k-point     3 :       0.0000    0.0000    0.0000
  band No.  band energies     occupation
    238       0.9087      1.00000
    239       0.9357      1.00000
    240       1.0254      1.00000
    241       1.0742      1.00000
    242       1.2211      1.00000
    243       1.5559      1.00000
    244       4.0216      0.00000
    245       4.1971      0.00000
    246       4.2983      0.00000
    247       4.4359      0.00000
    248       4.5963      0.00000
    249       4.6960      0.00000
```

Pattern 3, forward: 23 cycles, energy −628.1923 eV, root mean square force 1.923 eV/Å.

```
 spin component 1
 k-point     1 :       0.2500    0.2500    0.2500
  band No.  band energies     occupation
    253       1.5375      1.00000
    254       1.6090      1.00000
    255       1.6525      1.00000
    256       1.7453      1.00000
    257       1.9886      1.00000
    258       2.2907      1.00000
    259       3.9126      0.00000
    260       4.0570      0.00000
    261       4.1337      0.00000
    262       4.3302      0.00000
    263       4.4146      0.00000
    264       4.5621      0.00000
 spin component 2
 k-point     3 :       0.0000    0.0000    0.0000
  band No.  band energies     occupation
    238       0.9070      1.00000
    239       0.9524      1.00000
    240       1.0349      1.00000
    241       1.1206      1.00000
    242       1.2555      1.00000
    243       1.5776      1.00000
    244       3.9130      0.00000
    245       4.0297      0.00000
    246       4.0524      0.00000
    247       4.3031      0.00000
    248       4.4383      0.00000
    249       4.5653      0.00000
```

Pattern 3, reversed: 21 cycles, energy −628.6739 eV, root mean square force 1.591 eV/Å.

```
 spin component 1
 k-point     1 :       0.2500    0.2500    0.2500
  band No.  band energies     occupation
    253       1.3043      1.00000
    254       1.3661      1.00000
    255       1.4692      1.00000
    256       1.5640      1.00000
    257       1.7376      1.00000
    258       1.8040      1.00000
    259       3.9134      0.00000
    260       4.0900      0.00000
    261       4.2180      0.00000
    262       4.2549      0.00000
    263       4.4896      0.00000
    264       4.5736      0.00000
 spin component 2
 k-point     3 :       0.0000    0.0000    0.0000
  band No.  band energies     occupation
    238       0.8260      1.00000
    239       0.8575      1.00000
    240       0.9808      1.00000
    241       1.0053      1.00000
    242       1.0923      1.00000
    243       1.2765      1.00000
    244       3.8948      0.00000
    245       4.1489      0.00000
    246       4.1833      0.00000
    247       4.2065      0.00000
    248       4.4652      0.00000
    249       4.5015      0.00000
```

| Pattern | Separation, forward (eV) | Reversed (eV) | Their mean (eV) | Less that at rest (meV) | Valence edge's shift (meV) | Conduction edge's shift (meV) |
| --- | --- | --- | --- | --- | --- | --- |
| 1 | 1.8203 | 1.7447 | 1.7825 | −667.2 | +282.4 | −384.8 |
| 2 | 1.9396 | 2.3067 | 2.1231 | −326.6 | +61.8 | −264.8 |
| 3 | 1.9937 | 2.2511 | 2.1224 | −327.3 | +96.6 | −230.7 |

The mean shift of the gap is −440.4 meV, with a standard error of 113.4 meV over the 3 patterns.

### The small supercell, of 26 atoms

At rest its 167 electrons fill 86 and 81 bands in the two spins. VASP's settings, its cycles and its levels round the gap were:

```
ENCUT = 500
EDIFF = 7.8e-06
NBANDS = 110
ISMEAR = 0
SIGMA = 0.02
ISPIN = 2
NUPDOWN = 5
LDAU = True
LDAUL = -1 -1 2 -1
LDAUU = 0.0 0.0 2.2 0.0
METAGGA = R2SCAN
LUSE_VDW = True
BPARAM = 11.95
CPARAM = 0.0093
ISYM = -1
```

```
       N       E                     dE             d eps       ncg     rms          rms(c)
DAV:   1     0.213552395869E+04    0.21355E+04   -0.82858E+04  2688   0.519E+03
DAV:   2     0.786078692067E+02   -0.20569E+04   -0.19132E+04  2584   0.155E+03
DAV:   3    -0.266973354422E+03   -0.34558E+03   -0.33475E+03  2688   0.385E+02
DAV:   4    -0.288189452133E+03   -0.21216E+02   -0.20705E+02  2672   0.843E+01
DAV:   5    -0.289065407537E+03   -0.87596E+00   -0.85193E+00  2088   0.144E+01
DAV:   6    -0.289304559432E+03   -0.23915E+00   -0.23284E+00  2256   0.749E+00    0.500E+01
DAV:   7    -0.215564340846E+03    0.73740E+02   -0.85996E+01  2424   0.926E+01    0.309E+01
DAV:   8    -0.211443506267E+03    0.41208E+01   -0.18294E+01  2552   0.964E+01    0.245E+01
DAV:   9    -0.211680024061E+03   -0.23652E+00   -0.29863E+00  2616   0.187E+01    0.181E+01
DAV:  10    -0.211840523677E+03   -0.16050E+00   -0.47085E+00  2616   0.327E+01    0.905E+00
DAV:  11    -0.212165820390E+03   -0.32530E+00   -0.14594E+00  2472   0.261E+01    0.453E+00
DAV:  12    -0.212182458587E+03   -0.16638E-01   -0.36845E-01  2608   0.844E+00    0.246E+00
DAV:  13    -0.212174941343E+03    0.75172E-02   -0.53518E-02  2280   0.384E+00    0.157E+00
DAV:  14    -0.212162347481E+03    0.12594E-01   -0.13217E-01  2400   0.877E+00    0.494E-01
DAV:  15    -0.212164161348E+03   -0.18139E-02   -0.12597E-02  2520   0.103E+00    0.275E-01
DAV:  16    -0.212163225947E+03    0.93540E-03   -0.40622E-03  2336   0.162E+00    0.134E-01
DAV:  17    -0.212163233786E+03   -0.78395E-05   -0.67067E-04  2352   0.323E-01    0.836E-02
DAV:  18    -0.212163073548E+03    0.16024E-03   -0.89162E-05  1832   0.106E-01    0.214E-02
DAV:  19    -0.212163063910E+03    0.96376E-05   -0.66041E-06  1072   0.740E-02    0.145E-02
DAV:  20    -0.212163052627E+03    0.11284E-04   -0.11345E-05  1064   0.968E-02    0.704E-03
DAV:  21    -0.212163049233E+03    0.33931E-05   -0.48678E-06   832   0.501E-02
   1 F= -.21216305E+03 E0= -.21216305E+03  d E =-.287066E-28  mag=     5.0000
```

```
 spin component 1
 k-point     2 :       0.2000    0.0000    0.0000
  band No.  band energies     occupation
     81       0.4405      1.00000
     82       0.4955      1.00000
     83       0.7622      1.00000
     84       0.8516      1.00000
     85       1.6889      1.00000
     86       1.7224      1.00000
     87       4.2084      0.00000
     88       4.9436      0.00000
     89       5.1380      0.00000
     90       5.1542      0.00000
     91       5.3217      0.00000
     92       5.3557      0.00000
 spin component 2
 k-point     3 :       0.0000    0.0000    0.0000
  band No.  band energies     occupation
     76      -0.0798      1.00000
     77       0.2304      1.00000
     78       0.7164      1.00000
     79       0.7183      1.00000
     80       0.8593      1.00000
     81       0.8621      1.00000
     82       4.1371      0.00000
     83       5.0780      0.00000
     84       5.0828      0.00000
     85       5.2650      0.00000
     86       5.2700      0.00000
     87       5.3075      0.00000
```

In the supercell's zone the valence edge lies at (0.2, 0, 0) in spin 1, and the conduction edge at Γ in spin 2. The gap at rest is 4.1371 − 1.7224 = 2.4147 eV, the energy is −212.1630 eV, and the root mean square force 0.046 eV/Å.

Vibrations mix levels that are closer than a phonon's energy, which here reaches 201 meV. So each edge is followed as the mean of a group of levels, cut off at the widest spacing that starts within 100 meV of the edge and ends beyond 35 meV. That is the mean of 2 levels within 0.033 eV for the valence edge, at 1.7056 eV, and one level for the conduction edge, at 4.1371 eV. Their separation at rest is 2.4315 eV, and its change is taken as the gap's shift.

#### Small supercell at 300 K

Pattern 1, forward: 19 cycles, energy −210.2172 eV, root mean square force 1.599 eV/Å.

```
 spin component 1
 k-point     2 :       0.2000    0.0000    0.0000
  band No.  band energies     occupation
     81       0.4440      1.00000
     82       0.6995      1.00000
     83       0.8620      1.00000
     84       1.2075      1.00000
     85       1.7349      1.00000
     86       1.9998      1.00000
     87       4.0117      0.00000
     88       4.5743      0.00000
     89       4.6890      0.00000
     90       4.9828      0.00000
     91       5.1317      0.00000
     92       5.3180      0.00000
 spin component 2
 k-point     3 :       0.0000    0.0000    0.0000
  band No.  band energies     occupation
     76       0.2006      1.00000
     77       0.3181      1.00000
     78       0.5763      1.00000
     79       0.6985      1.00000
     80       0.8294      1.00000
     81       1.3076      1.00000
     82       3.9639      0.00000
     83       4.5474      0.00000
     84       4.7879      0.00000
     85       4.9529      0.00000
     86       5.0310      0.00000
     87       5.4096      0.00000
```

Pattern 1, reversed: 20 cycles, energy −210.5092 eV, root mean square force 1.574 eV/Å.

```
 spin component 1
 k-point     2 :       0.2000    0.0000    0.0000
  band No.  band energies     occupation
     81       0.4235      1.00000
     82       0.5471      1.00000
     83       0.8784      1.00000
     84       1.0328      1.00000
     85       1.4551      1.00000
     86       1.7532      1.00000
     87       4.1900      0.00000
     88       4.6794      0.00000
     89       4.9919      0.00000
     90       5.1443      0.00000
     91       5.2854      0.00000
     92       5.4794      0.00000
 spin component 2
 k-point     3 :       0.0000    0.0000    0.0000
  band No.  band energies     occupation
     76       0.1246      1.00000
     77       0.2729      1.00000
     78       0.6365      1.00000
     79       0.9006      1.00000
     80       0.9088      1.00000
     81       1.0895      1.00000
     82       4.1705      0.00000
     83       4.8037      0.00000
     84       4.9711      0.00000
     85       5.1243      0.00000
     86       5.2559      0.00000
     87       5.2896      0.00000
```

Pattern 2, forward: 19 cycles, energy −210.4131 eV, root mean square force 1.420 eV/Å.

```
 spin component 1
 k-point     2 :       0.2000    0.0000    0.0000
  band No.  band energies     occupation
     81       0.4556      1.00000
     82       0.7682      1.00000
     83       0.8327      1.00000
     84       1.2447      1.00000
     85       1.4515      1.00000
     86       1.6366      1.00000
     87       4.2034      0.00000
     88       4.6341      0.00000
     89       4.8839      0.00000
     90       5.0962      0.00000
     91       5.2268      0.00000
     92       5.3961      0.00000
 spin component 2
 k-point     3 :       0.0000    0.0000    0.0000
  band No.  band energies     occupation
     76       0.2047      1.00000
     77       0.2856      1.00000
     78       0.6161      1.00000
     79       0.8588      1.00000
     80       1.1271      1.00000
     81       1.3416      1.00000
     82       4.1335      0.00000
     83       4.6789      0.00000
     84       4.9156      0.00000
     85       5.1099      0.00000
     86       5.2072      0.00000
     87       5.2122      0.00000
```

Pattern 2, reversed: 20 cycles, energy −210.4901 eV, root mean square force 1.684 eV/Å.

```
 spin component 1
 k-point     2 :       0.2000    0.0000    0.0000
  band No.  band energies     occupation
     81       0.6249      1.00000
     82       0.6944      1.00000
     83       0.8411      1.00000
     84       1.1307      1.00000
     85       1.7984      1.00000
     86       1.9832      1.00000
     87       3.8138      0.00000
     88       4.7072      0.00000
     89       4.9934      0.00000
     90       5.2498      0.00000
     91       5.3540      0.00000
     92       5.5839      0.00000
 spin component 2
 k-point     3 :       0.0000    0.0000    0.0000
  band No.  band energies     occupation
     76       0.1355      1.00000
     77       0.2348      1.00000
     78       0.7070      1.00000
     79       0.8540      1.00000
     80       1.0109      1.00000
     81       1.1911      1.00000
     82       3.7867      0.00000
     83       4.7896      0.00000
     84       5.0076      0.00000
     85       5.1714      0.00000
     86       5.2580      0.00000
     87       5.5790      0.00000
```

| Pattern | Separation, forward (eV) | Reversed (eV) | Their mean (eV) | Less that at rest (meV) | Valence edge's shift (meV) | Conduction edge's shift (meV) |
| --- | --- | --- | --- | --- | --- | --- |
| 1 | 2.0966 | 2.5663 | 2.3314 | −100.0 | +30.1 | −69.9 |
| 2 | 2.5894 | 1.8959 | 2.2427 | −188.8 | +11.8 | −177.0 |

The mean shift of the gap is −144.4 meV, with a standard error of 44.4 meV over the 2 patterns.

### Wider groups of levels

Displacements also make the edge's levels repel those a little further out. That narrows the gap in the real crystal too, but a supercell holds only a few of those levels, and one that happens to lie close can push far too hard. In a flat band the outermost level is also just that of the site which the displacements favour most. The mean of a wider group, cut off at the widest spacing between 0.15 and 0.35 eV from the edge, has none of these effects among its own levels, real or not, though it keeps those with deeper ones, and may take in other bands that move differently. Its difference from the edge's own shift is counted as an error. In the main supercell the wide groups have 6 and 1 of the valence and conduction levels, whose means lie 2.4802 eV apart at rest. In the small supercell the wide groups have 2 and 1 of the valence and conduction levels, whose means lie 2.4315 eV apart at rest.

| Supercell | T (K) | Pattern | Separation, forward (eV) | Reversed (eV) | Their mean less that at rest (meV) |
| --- | --- | --- | --- | --- | --- |
| Main | 0 | 1 | 2.2679 | 2.2337 | −229.4 |
| Main | 0 | 2 | 2.2785 | 2.4304 | −125.8 |
| Main | 0 | 3 | 2.2501 | 2.4868 | −111.8 |
| Main | 300 | 1 | 2.1886 | 2.1435 | −314.2 |
| Main | 300 | 2 | 2.1996 | 2.4447 | −158.1 |
| Main | 300 | 3 | 2.2104 | 2.4445 | −152.7 |
| Main | 600 | 1 | 2.0332 | 1.9635 | −481.9 |
| Main | 600 | 2 | 2.0538 | 2.4068 | −249.9 |
| Main | 600 | 3 | 2.1091 | 2.3539 | −248.7 |
| Small | 300 | 1 | 2.0966 | 2.5663 | −100.0 |
| Small | 300 | 2 | 2.5894 | 1.8959 | −188.8 |

### The amplitudes against DFT's forces

The displaced supercells also test the amplitudes. DFT's forces F do the work W = −F·u against the displacements u, which for harmonic motion is twice the energy E above rest. So 2E − W/2 is the quadratic part of DFT's energy, which should equal the potential's harmonic energy, and W/2 − E is the quartic part.

| T (K) | Pattern | Potential's harmonic energy (eV) | E, mean of the pair (eV) | W, mean of the pair (eV) | Quadratic part (eV) | Quartic part (eV) |
| --- | --- | --- | --- | --- | --- | --- |
| 0 | 1 | 4.019 | 4.262 | 8.556 | 4.246 | 0.016 |
| 0 | 2 | 4.019 | 4.221 | 8.439 | 4.222 | −0.001 |
| 0 | 3 | 4.019 | 4.271 | 8.573 | 4.255 | 0.016 |
| 300 | 1 | 5.086 | 5.566 | 11.435 | 5.415 | 0.151 |
| 300 | 2 | 5.086 | 5.346 | 10.818 | 5.282 | 0.063 |
| 300 | 3 | 5.086 | 5.542 | 11.354 | 5.407 | 0.135 |
| 600 | 1 | 7.280 | 8.439 | 18.108 | 7.824 | 0.615 |
| 600 | 2 | 7.280 | 7.896 | 16.557 | 7.514 | 0.382 |
| 600 | 3 | 7.280 | 8.325 | 17.744 | 7.779 | 0.547 |

The mean work over twice the potential's mean harmonic energy is r = 1.060 at 0 K, r = 1.101 at 300 K and r = 1.200 at 600 K. A ratio above 1, from either part, means that DFT's own amplitudes would be smaller. Their squares, and with them the shift, go as 1/√r at 0 K and nearer to 1/r when warm.

### Polar waves longer than the supercell

A periodic supercell holds no wave longer than itself, and so misses the long-range field of those longitudinal optical phonons, which binds a free electron and a free hole. That part is added by Fröhlich's model, to lowest order, over a sphere of wave vectors with the volume of the supercell's zone. Its radius is q = (6π²/884)^(1/3) = 0.4061 Å⁻¹. A phonon of energy ħω and strength s moves an edge of mass m into the gap by s (e²k/π) [(n + 1) arctan(q/k) + (n/2) ln|(q − k)/(q + k)|], where k = √(2mω/ħ), n is its Bose occupation and e² = 14.400 eV Å. The second term, for absorption, works against the first, so this part need not grow on warming. Its singularity at q = k is rounded off over a tenth of k.

The phonons and strengths are the poles of the inverse of the direction-averaged permittivity, from this structure's Born charges, modes at Γ and electronic permittivity, ε∞ = 2.687. Those three are taken from the calculation of the permittivity and Born charges, by perturbation theory and finite displacements. The strengths add up to 0.1790, which is 1/ε∞ less the inverse of the static permittivity. The bands' curvatures are second differences of VASP's r²SCAN levels in the relaxed structure, at each edge and 0.05 Å⁻¹ to either side of it:

| Inverse mass (1/mₑ) | Along x | Along y | Along z |
| --- | --- | --- | --- |
| Holes | 0.136 | 0.136 | 0.042 |
| Electrons | 0.798 | 0.798 | 0.157 |

The masses are the inverses of these, and are capped at 50 electron masses. An inverse mass under 0.1 means that the level moves by under 1 meV over that step, or the wrong way, so it shows little more than that the band is flat there. The formula is averaged over 400 directions d, along each of which the inverse mass is the sum of d²/m over x, y and z. Those masses are from a run without a U that started from parallel spins, and the permittivity has its own calculation's spin order and U, so they need not be of the supercell's electronic state.

| Phonon (meV) | Strength s | Hole at 0 K (meV) | Electron at 0 K (meV) | Hole at 300 K (meV) | Electron at 300 K (meV) | Hole at 600 K (meV) | Electron at 600 K (meV) |
| --- | --- | --- | --- | --- | --- | --- | --- |
| 8.63 | 0.0005 | 0.4 | 0.2 | 1.1 | 0.6 | 1.8 | 1.2 |
| 9.59 | 0.0017 | 1.5 | 0.7 | 3.5 | 2.2 | 6.0 | 3.9 |
| 9.72 | 0.0061 | 5.4 | 2.7 | 12.8 | 7.9 | 21.7 | 14.2 |
| 11.03 | 0.0010 | 0.9 | 0.5 | 2.0 | 1.3 | 3.3 | 2.2 |
| 13.30 | 0.0003 | 0.3 | 0.2 | 0.6 | 0.4 | 0.9 | 0.7 |
| 13.61 | 0.0004 | 0.4 | 0.2 | 0.6 | 0.4 | 1.0 | 0.7 |
| 14.75 | 0.0001 | 0.1 | 0.1 | 0.2 | 0.2 | 0.3 | 0.3 |
| 14.90 | 0.0004 | 0.4 | 0.2 | 0.6 | 0.4 | 0.9 | 0.7 |
| 16.57 | 0.0010 | 1.0 | 0.6 | 1.5 | 1.1 | 2.2 | 1.7 |
| 16.97 | 0.0054 | 5.7 | 3.0 | 8.3 | 5.7 | 12.0 | 9.4 |
| 19.11 | 0.0011 | 1.2 | 0.6 | 1.5 | 1.1 | 2.1 | 1.8 |
| 20.02 | 0.0044 | 4.9 | 2.7 | 6.3 | 4.5 | 8.4 | 7.1 |
| 20.53 | 0.0009 | 1.0 | 0.6 | 1.3 | 0.9 | 1.7 | 1.5 |
| 21.66 | 0.0033 | 3.8 | 2.1 | 4.7 | 3.4 | 5.9 | 5.3 |
| 24.78 | 0.0066 | 7.8 | 4.4 | 8.7 | 6.4 | 10.3 | 9.8 |
| 25.55 | 0.0003 | 0.4 | 0.2 | 0.4 | 0.3 | 0.5 | 0.5 |
| 26.42 | 0.0131 | 15.7 | 8.9 | 17.0 | 12.7 | 19.2 | 19.0 |
| 28.47 | 0.0059 | 7.2 | 4.1 | 7.5 | 5.7 | 8.1 | 8.3 |
| 32.72 | 0.0037 | 4.7 | 2.7 | 4.6 | 3.5 | 4.5 | 5.0 |
| 35.07 | 0.0005 | 0.6 | 0.4 | 0.6 | 0.5 | 0.6 | 0.6 |
| 36.53 | 0.0323 | 42.0 | 24.8 | 40.2 | 30.4 | 36.5 | 41.7 |
| 42.35 | 0.0045 | 6.1 | 3.7 | 5.7 | 4.3 | 4.8 | 5.6 |
| 46.35 | 0.0018 | 2.5 | 1.5 | 2.3 | 1.7 | 1.9 | 2.2 |
| 48.71 | 0.0185 | 25.7 | 15.8 | 23.9 | 17.6 | 19.3 | 22.2 |
| 87.54 | 0.0010 | 1.6 | 1.0 | 1.5 | 1.1 | 1.3 | 1.1 |
| 88.12 | 0.0007 | 1.1 | 0.8 | 1.1 | 0.8 | 1.0 | 0.8 |
| 90.24 | 0.0008 | 1.3 | 0.9 | 1.2 | 0.9 | 1.1 | 0.9 |
| 92.13 | 0.0008 | 1.2 | 0.8 | 1.1 | 0.8 | 1.0 | 0.9 |
| 99.03 | 0.0005 | 0.8 | 0.6 | 0.8 | 0.6 | 0.7 | 0.6 |
| 99.12 | 0.0004 | 0.6 | 0.4 | 0.6 | 0.4 | 0.5 | 0.4 |
| 99.21 | 0.0003 | 0.4 | 0.3 | 0.4 | 0.3 | 0.4 | 0.3 |
| 120.53 | 0.0011 | 1.8 | 1.2 | 1.7 | 1.2 | 1.7 | 1.3 |
| 121.14 | 0.0016 | 2.7 | 1.9 | 2.6 | 1.9 | 2.5 | 1.9 |
| 125.63 | 0.0132 | 21.3 | 15.2 | 21.2 | 15.3 | 20.4 | 15.5 |
| 127.97 | 0.0003 | 0.5 | 0.3 | 0.5 | 0.3 | 0.5 | 0.3 |
| 155.41 | 0.0011 | 1.8 | 1.3 | 1.8 | 1.3 | 1.8 | 1.4 |
| 161.40 | 0.0267 | 44.3 | 32.9 | 44.2 | 32.9 | 43.6 | 33.0 |
| 199.00 | 0.0009 | 1.5 | 1.2 | 1.5 | 1.2 | 1.5 | 1.1 |
| 201.75 | 0.0157 | 26.6 | 20.5 | 26.6 | 20.5 | 26.5 | 20.4 |
| Sum | 0.1790 | 247.0 | 160.3 | 263.2 | 192.6 | 278.5 | 245.8 |

Both edges move into the gap, so its shift is minus their sum. A band isn't parabolic over the whole sphere, so the sum is repeated with every mass halved and doubled, and the larger change is its error bar.

| T (K) | Shift of the gap (meV) | With the masses halved | Doubled | Error bar |
| --- | --- | --- | --- | --- |
| 0 | −407.3 | −339.0 | −472.6 | 68.3 |
| 300 | −455.8 | −399.3 | −485.0 | 56.4 |
| 600 | −524.3 | −494.1 | −488.9 | 35.4 |

Fröhlich's coupling constant, the sum of s e²k/2ħω averaged over directions, is 10.09 for holes and 4.37 for electrons with these masses. The carriers' calculation uses its own bands' thermally averaged masses and one effective phonon, so its constants differ.

### Thermal expansion

The expansion hasn't been calculated up to these temperatures, so the shifts are at a fixed lattice.

### Error bars and the sum

The sampling error is the standard error over the patterns. The error from the choice of levels is the difference from the wide groups' mean shifts, of −155.6 meV at 0 K, −208.3 meV at 300 K and −326.8 meV at 600 K. The error from the size is the difference between the two supercells' wide groups at 300 K, |−208.3 − (−144.4)| = 64.0 meV, or that difference's standard error of 69.1 meV if it is more. It includes the smaller supercell's sampling noise and its coarser sum over the electrons' wave vectors, and tests no direction in which the two are equally long. At another temperature it is multiplied by the ratio of the wide groups' shifts, capped at 2. The error from the amplitudes is the shift times |1/√r − 1| at 0 K, and times |1/r − 1| above.

| T (K) | Sampling (meV) | Choice of levels (meV) | Supercell's size, by the wider groups (meV) | Amplitudes (meV) | In quadrature (meV) | DFT's restoring work over the harmonic one |
| --- | --- | --- | --- | --- | --- | --- |
| 0 | 69.4 | 98.9 | 51.6 | 7.3 | 131.6 | 1.06 |
| 300 | 88.5 | 102.2 | 69.1 | 28.6 | 154.5 | 1.10 |
| 600 | 113.4 | 113.5 | 108.4 | 73.3 | 207.1 | 1.20 |

The parts add up as follows, and their bars in quadrature.

| T (K) | In the supercell (meV) | By longer polar waves (meV) | In all (meV) |
| --- | --- | --- | --- |
| 0 | −255 ± 132 | −407 ± 68 | −662 ± 148 |
| 300 | −311 ± 155 | −456 ± 56 | −767 ± 164 |
| 600 | −440 ± 207 | −524 ± 35 | −964 ± 210 |

Between 300 and 600 K the slope is (−964 − (−767))/300 = −0.657 meV/K. The patterns' own slopes in the supercell are −0.600, −0.310 and −0.387 meV/K, with a standard error of 0.087. The errors from the levels, the size and the amplitudes change between those temperatures by 0.038, 0.131 and 0.149 meV/K, and all four in quadrature give ±0.220 meV/K.

If one phonon of energy E did it all, the supercell's shift would be A coth(E/2kT). A least-squares fit to the three temperatures gives A = −261.4 meV and E = 69.8 meV, and misses by at most 11.6 meV. Fitted one at a time, the patterns give 72.0, 79.4 and 57.2 meV, a standard error of 6.5. Fitted in the same way, the wider groups of levels give 54.3. The supercell's mean phonon has 69.6 meV.

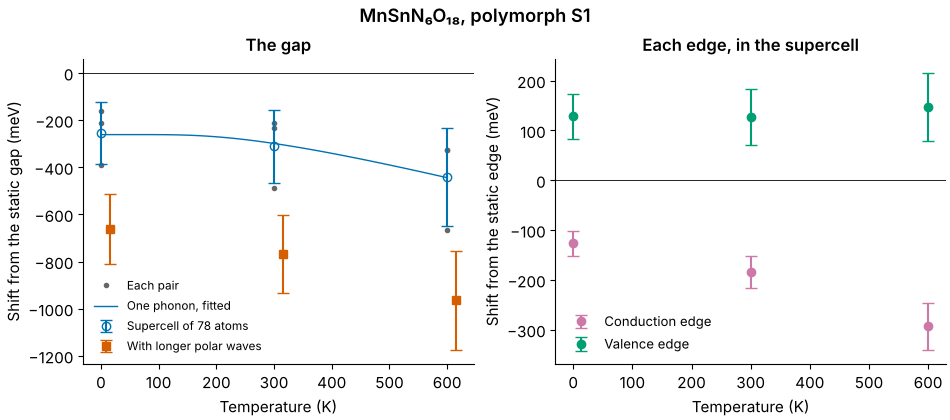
The gap's shift from its value with the atoms at rest, with its error bars (left), and each edge's shift in the main supercell, with its standard error (right). Points of one temperature are set a little apart.

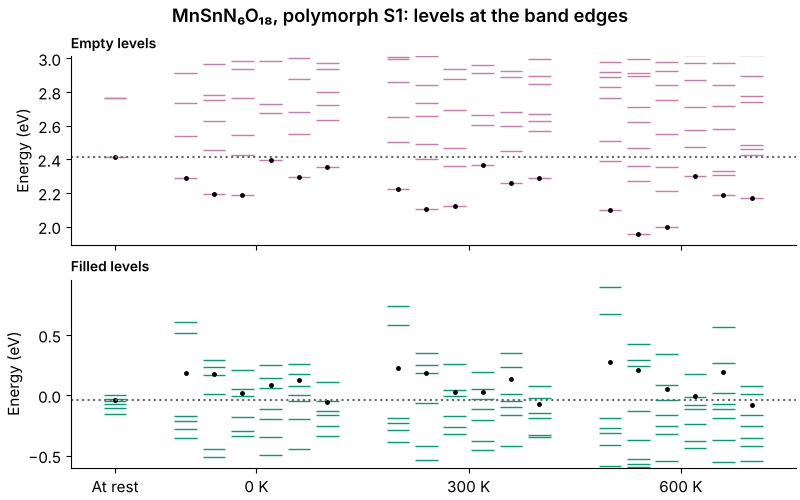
The levels at each band edge's wave vector in the main supercell, at rest and in each displaced arrangement that is used, measured from the highest filled level at rest. Black dots are the means that stand for the edges, and the dotted lines are those at rest.

### Limits

No bar covers the functional's error in the coupling. Self-trapping, spin disorder and spin–orbit coupling are left out. Each edge is followed at one wave vector and in one spin, and another may pass it.

The phonons are those of the potential's own structure, whose atoms lie up to 0.19 Å from DFT's.

Fröhlich's coupling constant is 10.1 for holes and 4.4 for electrons, from the masses at the very edges and summed over all polar phonons (thermally averaged masses and one effective phonon, as used for mobility, give other values). The longer polar waves are taken only to lowest order, which no bar covers.

The longer polar waves' part is for a free electron and a free hole, and would be smaller for a bound pair. Its bar is from halving and doubling the masses. They come from a run without a U that started from parallel spins, so this state's own may lie outside that range.

Thermal expansion is left out.

### Wall time and hardware

Phonons by finite displacements in PET-MAD, supercells of 78 and 26 atoms: 92 s of wall time on 16 virtual x86-64 CPUs (Intel(R) Xeon(R) Processor @ 2.80GHz), loading included

## Field gradients and hyperfine fields at the nuclei of MnSnN6O18, polymorph S1

A nucleus with a spin above 1/2 isn't spherical, so its energy depends on its direction in the gradient of the electric field at its site. That gradient is a traceless tensor, zero at a cubic site, and comes mostly from the atom's own p and d electrons close to the nucleus. It is therefore a sensitive mark of how a site is bonded. Its principal values are ordered so that |Vxx| ≤ |Vyy| ≤ |Vzz|, and it is described by Vzz and the asymmetry η = |Vxx − Vyy|/|Vzz|. The sign of Vzz means little where η is near 1.

VASP finds the tensor from the all-electron density that the PAW method rebuilds inside each atom. The structures are held as they were relaxed in r²SCAN+rVV10, and the dispersion term, which hardly touches the density, is left out here. Each run is made in r²SCAN+U and again in LAK, a meta-GGA of another design, and the difference is the error bar. Each functional has its own zero of total energy, so the two energies can't be compared. The bar shows how far a value hangs on the functional, and leaves out the error of the structure, vibrations and spin–orbit coupling. Like atoms' values are averaged. A gradient under 0.005×10²¹ V/m² is within the numerical noise, and gets no η or coupling.

The coupling C_Q = eQVzz/h sets the levels of H = h C_Q [3Iz² − I(I + 1) + η(Ix² − Iy²)]/(4I(2I − 1)), whose transitions in no magnetic field are the lines of quadrupole resonance. Nuclear constants, which are inputs: ¹⁴N, spin 1, Q = 20.44 mb; ¹⁷O, spin 5/2, Q = -25.6 mb; ⁵⁵Mn, spin 5/2, Q = 330 mb; ¹¹⁹Sn's excited level, Q = -132 mb, Eγ = 23.87 keV.

In a magnet, the spin density at and around a nucleus gives it a field. The contact part has a share from the valence electrons and one from the core, which their exchange polarises. VASP estimates the core's share afterwards, and in PBE whatever the valence's functional. The field at an ion with a large moment also hangs strongly on how exchange is treated, so it is far less sure than the change between two meta-GGAs says. The core here is only what the PAW file freezes, so a semicore s shell that the file treats as valence counts in the valence share. The two shares have opposite signs at an ion with a large moment. The dipolar part, from the spin density round the nucleus, is a traceless tensor, of which the principal value of largest size is given. The orbital part is left out.

Polymorph S1 has the space group P3 and 26 atoms in its cell.

Spins in S1 are parallel (ferromagnetic), as relaxed, which need not be the lowest order; in MnN2O6 are parallel (ferromagnetic), as relaxed, which need not be the lowest order. U − J is 2.2 eV on Mn (set by HSE06's moment), in r²SCAN and LAK alike. The orbitals' filling isn't controlled, so a shell that can be filled in several ways need not be in the lowest, or in the same one in every run.

For reference, N2O5, MnN2O6 and SnO2 are relaxed in the same way and put through the same calculation. They made up the lowest mixture of competing phases at 0 K in the learned potential of the structure search. DFT may favour another mixture, so a sample that split could hold other phases, with other spectra.

### MnSnN6O18, polymorph S1

Within 0.02 Å its space group is P3, and its cell of 26 atoms has these vectors in Å, which fix x, y and z: a₁ = (0.0000, 0.0000, 5.0794); a₂ = (8.1850, 0.0000, 0.0000); a₃ = (-4.0925, 7.0884, 0.0000). Each atom's number in VASP's tables for this cell (a supercell has its own), its site and its fractional coordinates are:

```
  1 N1    0.86462 0.33595 0.00075
  2 N2    0.36771 0.99872 0.66168
  3 N2    0.36771 0.33832 0.33704
  4 N1    0.86462 0.66480 0.66405
  5 N2    0.36771 0.66296 0.00128
  6 N1    0.86462 0.99924 0.33520
  7 O1    0.88179 0.42872 0.16853
  8 O2    0.87042 0.15890 0.90682
  9 O2    0.87042 0.09318 0.25208
 10 O3    0.37628 0.57599 0.08301
 11 O1    0.88179 0.73981 0.57128
 12 O3    0.37628 0.50701 0.42401
 13 O4    0.34793 0.83764 0.07851
 14 O2    0.87042 0.74792 0.84110
 15 O4    0.34793 0.92149 0.75914
 16 O1    0.88179 0.83147 0.26019
 17 O5    0.37746 0.18729 0.76119
 18 O5    0.37746 0.23881 0.42611
 19 O6    0.84714 0.47832 0.57513
 20 O6    0.84714 0.42487 0.90320
 21 O5    0.37746 0.57389 0.81271
 22 O4    0.34793 0.24086 0.16236
 23 O3    0.37628 0.91699 0.49299
 24 O6    0.84714 0.09680 0.52168
 25 Mn1   0.10070 0.00000 0.00000
 26 Sn1   0.60855 0.33333 0.66667
```

| Site | Atoms in the cell | Neighbours (within 1.2 times either atom's nearest, as they are or scaled by covalent radii, with no atom but hydrogen between; a cation among anions lists only those) |
| --- | --- | --- |
| N1 | 3 | 3 O at 1.19–1.33 Å |
| N2 | 3 | 3 O at 1.20–1.34 Å |
| O1 | 3 | 1 N at 1.19 Å |
| O2 | 3 | 1 N at 1.26 Å; 1 Mn at 2.15 Å |
| O3 | 3 | 1 N at 1.20 Å |
| O4 | 3 | 1 N at 1.25 Å; 1 Mn at 2.15 Å |
| O5 | 3 | 1 N at 1.34 Å; 1 Sn at 2.08 Å |
| O6 | 3 | 1 N at 1.33 Å; 1 Sn at 2.08 Å |
| Mn1 | 1 | 6 O at 2.15–2.15 Å |
| Sn1 | 1 | 6 O at 2.08 Å |

The main run is in r²SCAN+U, on a 5×4×4 mesh of k-points. Its settings, its last cycles and its gradients are:

```
ENCUT = 600
LASPH = True
EDIFF = 5.199999999999999e-06
ISMEAR = 0
SIGMA = 0.03
ISPIN = 2
LDAU = True
LDAUL = -1 -1 2 -1
LDAUU = 0.0 0.0 2.2 0.0
METAGGA = R2SCAN
LEFG = True
LHYPERFINE = True
NGYROMAG = 1 1 1 1

       N       E                     dE             d eps       ncg     rms          rms(c)
DAV:  17    -0.217593710193E+03    0.80118E-04   -0.64488E-04 11930   0.608E-01    0.587E-02
DAV:  18    -0.217593675814E+03    0.34379E-04   -0.12450E-04 12318   0.137E-01    0.167E-02
DAV:  19    -0.217593674185E+03    0.16288E-05   -0.93875E-06  5920   0.801E-02
   1 F= -.21759367E+03 E0= -.21759367E+03  d E =-.734706E-15  mag=     5.0002

Electric field gradients (V/A^2)
---------------------------------------------------------------------
 ion       V_xx      V_yy      V_zz      V_xy      V_xz      V_yz
---------------------------------------------------------------------
   1      15.223    -4.766   -10.456    -7.213     1.336    -0.615
   2      15.918    -4.818   -11.100     8.102    -2.021     0.726
   3       7.371     3.728   -11.099   -13.027     0.381    -2.113
   4       6.476     3.977   -10.453    12.274    -1.201    -0.849
   5      -6.653    17.752   -11.099     4.942     1.639     1.386
   6      -6.027    16.482   -10.456    -5.044    -0.135     1.465
   7    -224.241   178.787    45.453    13.846    25.395     5.476
   8     118.792   -90.620   -28.172   174.857   -13.443    -8.461
   9     113.168   -85.003   -28.166  -178.121    14.048    -7.411
  10      88.403  -130.494    42.091  -171.171     9.359    19.057
  11      66.041  -111.518    45.477  -181.458    -7.955   -24.730
  12      72.469  -114.542    42.073   180.337    11.824   -17.634
  13     138.415  -122.230   -16.184   161.549   -28.184     7.527
  14    -189.692   217.868   -28.176     3.247    -0.606    15.871
  15      82.860   -66.681   -16.179  -193.654     7.574   -28.173
  16      90.017  -135.488    45.471   167.588   -17.440    19.255
  17     150.355   -73.445   -76.910   148.093    51.111   -21.300
  18     110.771   -33.868   -76.903  -170.971    -7.109    54.913
  19     162.149   -94.517   -67.632   143.227    55.323   -23.786
  20      93.707   -26.082   -67.625  -182.771    -7.062    59.804
  21    -145.741   222.663   -76.923    22.852   -44.001   -33.613
  22    -196.969   213.161   -16.192    32.064    20.610    20.645
  23    -223.960   181.884    42.076    -9.213   -21.183    -1.423
  24    -154.382   222.015   -67.634    39.505   -48.261   -36.018
  25       0.607     0.624    -1.231     0.012     0.000     0.000
  26      -4.534    -4.534     9.068     0.000    -0.000    -0.000
```

For an error bar it is repeated in LAK+U, on a 5×4×4 mesh of k-points. Its settings, its last cycles and its gradients are:

```
ENCUT = 600
LASPH = True
EDIFF = 5.199999999999999e-06
ISMEAR = 0
SIGMA = 0.03
ISPIN = 2
LDAU = True
LDAUL = -1 -1 2 -1
LDAUU = 0.0 0.0 2.2 0.0
METAGGA = LAK
LEFG = True
LHYPERFINE = True
NGYROMAG = 1 1 1 1

       N       E                     dE             d eps       ncg     rms          rms(c)
DAV:  21    -0.122537942121E+03   -0.85376E-05   -0.61943E-06  5360   0.462E-02    0.488E-03
DAV:  22    -0.122537952714E+03   -0.10593E-04   -0.55988E-06  4894   0.377E-02    0.212E-03
DAV:  23    -0.122537955823E+03   -0.31088E-05   -0.48098E-06  4926   0.358E-02
   1 F= -.12253796E+03 E0= -.12253796E+03  d E =-.602926E-23  mag=     5.0000

Electric field gradients (V/A^2)
---------------------------------------------------------------------
 ion       V_xx      V_yy      V_zz      V_xy      V_xz      V_yz
---------------------------------------------------------------------
   1      14.626    -4.968    -9.658    -7.180     1.563    -0.749
   2      15.251    -4.995   -10.256     8.132    -2.342     0.784
   3       7.097     3.158   -10.255   -12.829     0.493    -2.420
   4       6.147     3.508    -9.656    12.087    -1.430    -0.979
   5      -6.978    17.233   -10.255     4.714     1.850     1.636
   6      -6.299    15.957    -9.658    -4.889    -0.133     1.728
   7    -223.215   176.430    46.784    14.224    25.183     5.305
   8     116.862   -88.934   -27.928   174.276   -11.816    -9.290
   9     113.442   -85.523   -27.919  -176.264    13.953    -5.587
  10      87.019  -129.865    42.846  -169.684     9.647    19.215
  11      64.203  -111.009    46.805  -180.180    -7.997   -24.462
  12      71.306  -114.136    42.830   178.727    11.817   -17.962
  13     136.782  -121.174   -15.608   160.546   -26.455     6.761
  14    -188.408   216.340   -27.932     1.977    -2.138    14.877
  15      82.367   -66.764   -15.603  -191.983     7.372   -26.292
  16      88.833  -135.633    46.800   165.935   -17.186    19.157
  17     148.383   -71.420   -76.963   149.128    48.279   -20.041
  18     112.690   -35.734   -76.957  -169.756    -6.783    51.832
  19     160.438   -92.643   -67.795   143.822    52.629   -22.599
  20      95.193   -27.406   -67.787  -181.514    -6.743    56.879
  21    -145.613   222.587   -76.974    20.608   -41.496   -31.790
  22    -195.716   211.332   -15.616    31.410    19.083    19.530
  23    -222.552   179.720    42.833    -9.082   -21.464    -1.253
  24    -153.921   221.718   -67.797    37.663   -45.886   -34.279
  25       0.943     0.960    -1.903     0.013     0.000     0.000
  26      -3.972    -3.972     7.943     0.000     0.000     0.000
```

In r²SCAN, every nucleus was given a gyromagnetic ratio of 1 MHz/T, so a coupling in MHz, times half of the cell's moment of 5.000 μB, is a field in tesla.

```
Fermi contact (isotropic) hyperfine coupling parameter (MHz)
 -------------------------------------------------------------
  ion      A_pw      A_1PS     A_1AE     A_1c      A_tot
 -------------------------------------------------------------
   1       0.033     0.034     0.264    -0.026     0.264
   2       0.044     0.044     0.290    -0.037     0.290
   3       0.044     0.044     0.290    -0.037     0.290
   4       0.033     0.034     0.264    -0.026     0.264
   5       0.044     0.044     0.290    -0.037     0.290
   6       0.033     0.034     0.264    -0.026     0.264
   7       0.050     0.050     0.092    -0.050     0.092
   8       0.105     0.105     1.529    -0.024     1.529
   9       0.105     0.105     1.529    -0.024     1.529
  10       0.086     0.086     0.190    -0.083     0.190
  11       0.050     0.050     0.092    -0.050     0.092
  12       0.086     0.086     0.190    -0.083     0.190
  13       0.092     0.092     1.646    -0.003     1.646
  14       0.105     0.105     1.529    -0.024     1.529
  15       0.092     0.092     1.646    -0.003     1.646
  16       0.050     0.050     0.092    -0.050     0.092
  17       0.013     0.013     0.034    -0.013     0.034
  18       0.013     0.013     0.034    -0.013     0.034
  19       0.031     0.031     0.101    -0.028     0.101
  20       0.031     0.031     0.101    -0.028     0.101
  21       0.013     0.013     0.034    -0.013     0.034
  22       0.092     0.092     1.646    -0.003     1.646
  23       0.086     0.086     0.190    -0.083     0.190
  24       0.031     0.031     0.101    -0.028     0.101
  25      23.706    23.706    23.852   -39.355    23.851
  26      -0.000    -0.000     0.617     0.002     0.617

Dipolar hyperfine coupling parameters (MHz)
 ---------------------------------------------------------------------
  ion      A_xx      A_yy      A_zz      A_xy      A_xz      A_yz
 ---------------------------------------------------------------------
   1       0.093    -0.101     0.008     0.017    -0.025     0.020
   2      -0.040     0.020     0.020    -0.094    -0.027    -0.018
   3      -0.077     0.057     0.020     0.073     0.029    -0.015
   4      -0.067     0.059     0.008     0.076     0.030     0.012
   5       0.086    -0.107     0.020     0.022    -0.002     0.033
   6      -0.038     0.030     0.008    -0.092    -0.005    -0.032
   7       0.004    -0.096     0.092     0.049    -0.032    -0.030
   8       0.173    -0.054    -0.119    -0.253    -0.153     0.055
   9      -0.216     0.335    -0.119     0.028     0.029    -0.160
  10       0.017    -0.140     0.123     0.017     0.089     0.053
  11      -0.114     0.022     0.092     0.019    -0.010     0.043
  12      -0.115    -0.008     0.123     0.060     0.001    -0.103
  13       0.177    -0.045    -0.131    -0.223    -0.148     0.007
  14       0.221    -0.103    -0.119     0.225     0.124     0.106
  15      -0.183     0.314    -0.131     0.015     0.068    -0.132
  16      -0.028    -0.064     0.092    -0.068     0.042    -0.013
  17       0.023    -0.028     0.005    -0.056     0.015    -0.024
  18      -0.064     0.059     0.005     0.006     0.013     0.025
  19      -0.026     0.040    -0.014     0.079    -0.019    -0.035
  20       0.092    -0.078    -0.014    -0.011     0.039     0.001
  21       0.033    -0.038     0.005     0.050    -0.028    -0.001
  22       0.203    -0.072    -0.131     0.208     0.080     0.125
  23      -0.087    -0.037     0.123    -0.076    -0.090     0.050
  24      -0.045     0.059    -0.014    -0.068    -0.020     0.034
  25      -0.070    -0.069     0.139     0.000    -0.000     0.000
  26       0.013     0.013    -0.027    -0.000     0.000     0.000
```

In LAK, every nucleus was given a gyromagnetic ratio of 1 MHz/T, so a coupling in MHz, times half of the cell's moment of 5.000 μB, is a field in tesla.

```
Fermi contact (isotropic) hyperfine coupling parameter (MHz)
 -------------------------------------------------------------
  ion      A_pw      A_1PS     A_1AE     A_1c      A_tot
 -------------------------------------------------------------
   1       0.031     0.032     0.257    -0.024     0.257
   2       0.042     0.042     0.289    -0.035     0.289
   3       0.042     0.042     0.289    -0.035     0.289
   4       0.031     0.032     0.257    -0.024     0.257
   5       0.042     0.042     0.289    -0.035     0.289
   6       0.031     0.032     0.257    -0.024     0.257
   7       0.045     0.045     0.092    -0.044     0.092
   8       0.139     0.140     1.757    -0.049     1.756
   9       0.139     0.140     1.757    -0.049     1.756
  10       0.084     0.084     0.211    -0.081     0.211
  11       0.045     0.045     0.092    -0.044     0.092
  12       0.084     0.084     0.211    -0.081     0.211
  13       0.122     0.123     1.880    -0.023     1.879
  14       0.139     0.140     1.757    -0.049     1.756
  15       0.122     0.123     1.880    -0.023     1.879
  16       0.045     0.045     0.092    -0.044     0.092
  17       0.012     0.012     0.024    -0.012     0.024
  18       0.012     0.012     0.024    -0.012     0.024
  19       0.032     0.032     0.112    -0.029     0.112
  20       0.032     0.032     0.112    -0.029     0.112
  21       0.012     0.012     0.024    -0.012     0.024
  22       0.122     0.123     1.880    -0.023     1.879
  23       0.084     0.084     0.211    -0.081     0.211
  24       0.032     0.032     0.112    -0.029     0.112
  25      23.850    23.840    27.973   -39.386    27.983
  26      -0.000    -0.000     0.466     0.002     0.466

Dipolar hyperfine coupling parameters (MHz)
 ---------------------------------------------------------------------
  ion      A_xx      A_yy      A_zz      A_xy      A_xz      A_yz
 ---------------------------------------------------------------------
   1       0.096    -0.100     0.004     0.018    -0.026     0.019
   2      -0.036     0.022     0.014    -0.096    -0.024    -0.019
   3      -0.076     0.061     0.014     0.073     0.028    -0.011
   4      -0.066     0.063     0.004     0.076     0.029     0.013
   5       0.090    -0.105     0.014     0.023    -0.004     0.030
   6      -0.035     0.031     0.004    -0.094    -0.003    -0.032
   7       0.009    -0.089     0.081     0.048    -0.030    -0.028
   8       0.178    -0.065    -0.113    -0.276    -0.178     0.070
   9      -0.243     0.356    -0.113     0.033     0.029    -0.189
  10       0.023    -0.135     0.111     0.018     0.085     0.051
  11      -0.107     0.026     0.081     0.018    -0.009     0.040
  12      -0.111    -0.000     0.111     0.059     0.002    -0.100
  13       0.174    -0.054    -0.120    -0.238    -0.172     0.022
  14       0.235    -0.122    -0.113     0.243     0.149     0.119
  15      -0.203     0.323    -0.120     0.020     0.067    -0.160
  16      -0.023    -0.057     0.081    -0.067     0.039    -0.012
  17       0.023    -0.028     0.005    -0.056     0.014    -0.023
  18      -0.064     0.059     0.005     0.006     0.012     0.024
  19      -0.028     0.043    -0.016     0.080    -0.018    -0.034
  20       0.095    -0.079    -0.016    -0.009     0.039     0.001
  21       0.033    -0.038     0.005     0.050    -0.027    -0.001
  22       0.209    -0.089    -0.120     0.218     0.105     0.138
  23      -0.079    -0.032     0.111    -0.077    -0.087     0.048
  24      -0.043     0.059    -0.016    -0.071    -0.020     0.033
  25      -0.063    -0.063     0.127     0.000    -0.000     0.000
  26       0.013     0.013    -0.027    -0.000     0.000     0.000
```

At O6, atom 19 of the table, the tensor's principal values are -54.67, -177.11 and 231.79 V/Å². As 1 V/Å² is 10²⁰ V/m², Vzz = 23.179×10²¹ V/m², and η = |-5.467 − (-17.711)|/23.179 = 0.53. Its coupling is C_Q = eQVzz/h = 0.02418 × (-25.6) × (23.179) = -14.348 MHz. At Sn1 the Mössbauer line splits by (e|QVzz|/2)√(1 + η²/3) c/Eγ = (132×10⁻³¹ × 0.907×10²¹/2) × 1.000 × c/(23.87×10³) = 0.08 mm/s.

| Site | Atoms | Vzz (10²¹ V/m²) | η |
| --- | --- | --- | --- |
| N1 | 3 | +1.764 ± 0.054 | 0.20 ± 0.05 |
| N2 | 3 | +1.880 ± 0.056 | 0.24 ± 0.02 |
| O1 | 3 | -22.706 ± 0.104 | 0.58 ± 0.01 |
| O2 | 3 | +21.892 ± 0.166 | 0.73 ± <0.01 |
| O3 | 3 | -22.587 ± 0.137 | 0.61 ± 0.01 |
| O4 | 3 | +21.777 ± 0.212 | 0.85 ± <0.01 |
| O5 | 3 | +22.845 ± 0.085 | 0.46 ± 0.01 |
| O6 | 3 | +23.179 ± 0.124 | 0.53 ± 0.01 |
| Mn1 | 1 | -0.123 ± 0.067 | 0.02 ± 0.01 |
| Sn1 | 1 | +0.907 ± 0.112 | 0.00 ± <0.01 |

| Site | Nucleus | C_Q (MHz) | Lines with no applied or hyperfine field (MHz) |
| --- | --- | --- | --- |
| N1 | ¹⁴N | +0.872 ± 0.027 | 0.611, 0.696 |
| N2 | ¹⁴N | +0.929 ± 0.027 | 0.642, 0.752 |
| O1 | ¹⁷O | +14.06 ± 0.06 | 2.77, 3.98 |
| O2 | ¹⁷O | -13.55 ± 0.10 | 2.98, 3.75 |
| O3 | ¹⁷O | +13.98 ± 0.08 | 2.82, 3.94 |
| O4 | ¹⁷O | -13.48 ± 0.13 | 3.22, 3.65 |
| O5 | ¹⁷O | -14.14 ± 0.05 | 2.57, 4.08 |
| O6 | ¹⁷O | -14.35 ± 0.08 | 2.73, 4.10 |
| Mn1 | ⁵⁵Mn | -0.982 ± 0.536 | 0.147, 0.295 |

| Site | Nucleus | Quadrupole splitting (mm/s) |
| --- | --- | --- |
| Sn1 | ¹¹⁹Sn | 0.08 ± 0.01 |

A contact field is the valence coupling A_tot and the core's A_1c together. The table's values are r²SCAN's, but for its last column. At Mn1 the field is (23.851 + (-39.355)) × 2.500 = -38.76 T. A negative field opposes the cell's net magnetic moment. Moments are those inside a sphere round each atom.

| Site | Moment (μB) | Valence part (T) | Core part (T) | Contact field (T) | Largest dipolar part (T) | Contact field in LAK (T) |
| --- | --- | --- | --- | --- | --- | --- |
| N1 | +0.004 | +0.66 | -0.07 | +0.60 ± 0.01 | -0.27 | +0.58 |
| N2 | +0.006 | +0.73 | -0.09 | +0.63 ± <0.01 | -0.29 | +0.64 |
| O1 | +0.006 | +0.23 | -0.13 | +0.11 ± 0.01 | -0.29 | +0.12 |
| O2 | +0.009 | +3.82 | -0.06 | +3.76 ± 0.50 | +0.97 | +4.27 |
| O3 | +0.009 | +0.48 | -0.21 | +0.27 ± 0.06 | +0.46 | +0.33 |
| O4 | +0.008 | +4.12 | -0.01 | +4.11 ± 0.53 | +0.88 | +4.64 |
| O5 | +0.001 | +0.09 | -0.03 | +0.05 ± 0.02 | +0.17 | +0.03 |
| O6 | +0.003 | +0.25 | -0.07 | +0.18 ± 0.02 | +0.26 | +0.21 |
| Mn1 | +4.264 | +59.63 | -98.39 | -38.76 ± 10.25 | +0.35 | -28.51 |
| Sn1 | +0.000 | +1.54 | +0.01 | +1.55 ± 0.38 | -0.07 | +1.17 |

### N2O5, a competing phase

Within 0.02 Å its space group is P63/mmc, and its cell of 14 atoms has these vectors in Å, which fix x, y and z: a₁ = (5.3578, 0.0000, 0.0000); a₂ = (-2.6789, 4.6400, 0.0000); a₃ = (0.0000, 0.0000, 6.3810). Each atom's number in VASP's tables for this cell (a supercell has its own), its site and its fractional coordinates are:

```
  1 N1    0.66667 0.33333 0.25000
  2 N2    0.00000 0.00000 0.75000
  3 N1    0.33333 0.66667 0.75000
  4 N2    0.00000 0.00000 0.25000
  5 O1    0.33333 0.66667 0.57458
  6 O1    0.66667 0.33333 0.42542
  7 O2    0.86483 0.72965 0.75000
  8 O1    0.66667 0.33333 0.07458
  9 O2    0.27035 0.13517 0.75000
 10 O2    0.13517 0.27035 0.25000
 11 O2    0.13517 0.86483 0.25000
 12 O2    0.86483 0.13517 0.75000
 13 O1    0.33333 0.66667 0.92542
 14 O2    0.72965 0.86483 0.25000
```

| Site | Atoms in the cell | Neighbours (within 1.2 times either atom's nearest, as they are or scaled by covalent radii, with no atom but hydrogen between; a cation among anions lists only those) |
| --- | --- | --- |
| N1 | 2 | 2 O at 1.12 Å |
| N2 | 2 | 3 O at 1.25 Å |
| O1 | 4 | 1 N at 1.12 Å |
| O2 | 6 | 1 N at 1.25 Å |

The main run is in r²SCAN, on a 5×5×4 mesh of k-points. Its settings, its last cycles and its gradients are:

```
ENCUT = 600
LASPH = True
EDIFF = 2.8e-06
ISMEAR = 0
SIGMA = 0.03
METAGGA = R2SCAN
LEFG = True

       N       E                     dE             d eps       ncg     rms          rms(c)
DAV:   5    -0.985310760236E+02   -0.13075E-03   -0.16986E-04  2380   0.115E-01    0.345E-02
DAV:   6    -0.985310941073E+02   -0.18084E-04   -0.44014E-05  2324   0.656E-02    0.913E-03
DAV:   7    -0.985310951396E+02   -0.10323E-05   -0.36190E-06  1180   0.266E-02
   1 F= -.98531095E+02 E0= -.98531095E+02  d E =-.185105E-13

Electric field gradients (V/A^2)
---------------------------------------------------------------------
 ion       V_xx      V_yy      V_zz      V_xy      V_xz      V_yz
---------------------------------------------------------------------
   1       1.141     1.135    -2.276    -0.006    -0.001    -0.001
   2      -0.751    -0.743     1.494     0.012    -0.000    -0.000
   3       1.141     1.135    -2.276    -0.006    -0.001    -0.001
   4      -0.755    -0.739     1.494     0.010    -0.000    -0.000
   5     -66.888   -66.893   133.781    -0.004    -0.001    -0.001
   6     -66.888   -66.893   133.781    -0.004    -0.001    -0.002
   7    -197.722   215.030   -17.308     0.002    -0.003     0.000
   8     -66.889   -66.892   133.781    -0.004    -0.001    -0.001
   9     111.838   -94.532   -17.306   178.726     0.001    -0.002
  10    -197.720   215.027   -17.306     0.002    -0.003     0.000
  11     111.840   -94.546   -17.294  -178.736    -0.000    -0.001
  12     111.841   -94.546   -17.294  -178.736    -0.000    -0.001
  13     -66.889   -66.893   133.781    -0.004    -0.001    -0.002
  14     111.840   -94.532   -17.308   178.728     0.001    -0.002
```

For an error bar it is repeated in LAK, on a 5×5×4 mesh of k-points. Its settings, its last cycles and its gradients are:

```
ENCUT = 600
LASPH = True
EDIFF = 2.8e-06
ISMEAR = 0
SIGMA = 0.03
METAGGA = LAK
LEFG = True

       N       E                     dE             d eps       ncg     rms          rms(c)
DAV:   7    -0.830840589200E+02   -0.47542E-05   -0.60478E-06  1636   0.277E-02    0.503E-03
DAV:   8    -0.830840544919E+02    0.44281E-05   -0.20881E-06  1052   0.136E-02    0.218E-03
DAV:   9    -0.830840542374E+02    0.25451E-06   -0.54302E-07  1020   0.123E-02
   1 F= -.83084054E+02 E0= -.83084054E+02  d E =-.393833E-32

Electric field gradients (V/A^2)
---------------------------------------------------------------------
 ion       V_xx      V_yy      V_zz      V_xy      V_xz      V_yz
---------------------------------------------------------------------
   1       1.062     1.056    -2.118    -0.005    -0.001    -0.001
   2      -1.032    -1.024     2.056     0.012     0.000     0.000
   3       1.062     1.056    -2.118    -0.005    -0.001    -0.001
   4      -1.036    -1.020     2.056     0.009     0.000     0.000
   5     -66.084   -66.088   132.172    -0.003    -0.001    -0.001
   6     -66.084   -66.088   132.172    -0.003    -0.001    -0.002
   7    -197.039   213.057   -16.019     0.002    -0.002     0.000
   8     -66.085   -66.087   132.172    -0.003    -0.001    -0.001
   9     110.529   -94.512   -16.017   177.575     0.001    -0.002
  10    -197.037   213.053   -16.017     0.002    -0.002     0.000
  11     110.531   -94.527   -16.005  -177.586    -0.000    -0.000
  12     110.532   -94.527   -16.005  -177.586    -0.000    -0.000
  13     -66.084   -66.087   132.172    -0.003    -0.001    -0.002
  14     110.531   -94.513   -16.019   177.578     0.001    -0.002
```

At O2, atom 7 of the table, the tensor's principal values are -17.30, -197.73 and 215.03 V/Å². As 1 V/Å² is 10²⁰ V/m², Vzz = 21.503×10²¹ V/m², and η = |-1.730 − (-19.773)|/21.503 = 0.84. Its coupling is C_Q = eQVzz/h = 0.02418 × (-25.6) × (21.503) = -13.310 MHz.

| Site | Atoms | Vzz (10²¹ V/m²) | η |
| --- | --- | --- | --- |
| N1 | 2 | -0.228 ± 0.016 | 0.01 ± <0.01 |
| N2 | 2 | +0.149 ± 0.056 | 0.02 ± 0.01 |
| O1 | 4 | +13.378 ± 0.161 | 0.00 ± <0.01 |
| O2 | 6 | +21.503 ± 0.197 | 0.84 ± 0.01 |

| Site | Nucleus | C_Q (MHz) | Lines with no applied or hyperfine field (MHz) |
| --- | --- | --- | --- |
| N1 | ¹⁴N | -0.112 ± 0.008 | 0.084, 0.085 |
| N2 | ¹⁴N | +0.074 ± 0.028 | 0.055, 0.056 |
| O1 | ¹⁷O | -8.28 ± 0.10 | 1.24, 2.48 |
| O2 | ¹⁷O | -13.31 ± 0.12 | 3.16, 3.61 |

### MnN2O6, a competing phase

Within 0.02 Å its space group is Pa-3, and its cell of 36 atoms has these vectors in Å, which fix x, y and z: a₁ = (7.5713, 0.0000, 0.0000); a₂ = (0.0000, 7.5713, 0.0000); a₃ = (0.0000, 0.0000, 7.5713). Each atom's number in VASP's tables for this cell (a supercell has its own), its site and its fractional coordinates are:

```
  1 N1    0.32589 0.17411 0.82589
  2 N1    0.82589 0.32589 0.17411
  3 N1    0.17411 0.82589 0.32589
  4 N1    0.67411 0.67411 0.67411
  5 N1    0.67411 0.82589 0.17411
  6 N1    0.17411 0.67411 0.82589
  7 N1    0.82589 0.17411 0.67411
  8 N1    0.32589 0.32589 0.32589
  9 O1    0.44803 0.28430 0.81385
 10 O1    0.81385 0.44803 0.28430
 11 O1    0.28430 0.81385 0.44803
 12 O1    0.21570 0.18615 0.94803
 13 O1    0.31385 0.05197 0.71570
 14 O1    0.71570 0.31385 0.05197
 15 O1    0.68615 0.55197 0.78430
 16 O1    0.18615 0.94803 0.21570
 17 O1    0.78430 0.68615 0.55197
 18 O1    0.94803 0.21570 0.18615
 19 O1    0.55197 0.78430 0.68615
 20 O1    0.05197 0.71570 0.31385
 21 O1    0.55197 0.71570 0.18615
 22 O1    0.18615 0.55197 0.71570
 23 O1    0.71570 0.18615 0.55197
 24 O1    0.78430 0.81385 0.05197
 25 O1    0.68615 0.94803 0.28430
 26 O1    0.28430 0.68615 0.94803
 27 O1    0.31385 0.44803 0.21570
 28 O1    0.81385 0.05197 0.78430
 29 O1    0.21570 0.31385 0.44803
 30 O1    0.05197 0.78430 0.81385
 31 O1    0.44803 0.21570 0.31385
 32 O1    0.94803 0.28430 0.68615
 33 Mn1   0.50000 0.50000 0.00000
 34 Mn1   0.00000 0.50000 0.50000
 35 Mn1   0.50000 0.00000 0.50000
 36 Mn1   0.00000 0.00000 0.00000
```

| Site | Atoms in the cell | Neighbours (within 1.2 times either atom's nearest, as they are or scaled by covalent radii, with no atom but hydrogen between; a cation among anions lists only those) |
| --- | --- | --- |
| N1 | 8 | 3 O at 1.25 Å |
| O1 | 24 | 1 N at 1.25 Å; 1 Mn at 2.19 Å |
| Mn1 | 4 | 6 O at 2.19 Å |

The main run is in r²SCAN+U, on a 3×3×3 mesh of k-points. Its settings, its last cycles and its gradients are:

```
ENCUT = 600
LASPH = True
EDIFF = 7.2e-06
ISMEAR = 0
SIGMA = 0.03
ISPIN = 2
LDAU = True
LDAUL = -1 -1 2
LDAUU = 0.0 0.0 2.2
METAGGA = R2SCAN
LEFG = True
LHYPERFINE = True
NGYROMAG = 1 1 1

       N       E                     dE             d eps       ncg     rms          rms(c)
DAV:  18    -0.306406518083E+03    0.58504E-05   -0.11090E-04  3944   0.811E-02    0.335E-02
DAV:  19    -0.306406601046E+03   -0.82963E-04   -0.34346E-05  2864   0.904E-02    0.238E-02
DAV:  20    -0.306406599711E+03    0.13351E-05   -0.28555E-05  2808   0.702E-02
   1 F= -.30640660E+03 E0= -.30640660E+03  d E =-.214183E-20  mag=    19.9998

Electric field gradients (V/A^2)
---------------------------------------------------------------------
 ion       V_xx      V_yy      V_zz      V_xy      V_xz      V_yz
---------------------------------------------------------------------
   1      -0.000     0.000     0.000     2.524    -2.524     2.524
   2       0.000     0.000    -0.000    -2.524     2.524     2.524
   3      -0.000     0.000     0.000     2.524     2.524    -2.524
   4      -0.000     0.000    -0.000    -2.524    -2.524    -2.524
   5      -0.000     0.000     0.000     2.524    -2.524     2.524
   6      -0.000     0.000     0.000    -2.524     2.524     2.524
   7      -0.000     0.000     0.000     2.524     2.524    -2.524
   8      -0.000     0.000     0.000    -2.524    -2.524    -2.524
   9      77.112    53.780  -130.892   148.900    38.355   -62.047
  10    -130.892    77.112    53.780    38.355   -62.047   148.900
  11      53.780  -130.892    77.112   -62.047   148.900    38.355
  12      53.780  -130.892    77.112   -62.047  -148.900   -38.355
  13    -130.892    77.112    53.780   -38.355    62.047   148.900
  14      53.780  -130.892    77.112    62.047   148.900   -38.355
  15    -130.892    77.112    53.780    38.355    62.047  -148.900
  16    -130.892    77.112    53.780   -38.355   -62.047  -148.900
  17      53.780  -130.892    77.112    62.047  -148.900    38.355
  18      77.112    53.780  -130.892  -148.900   -38.355   -62.047
  19      77.112    53.780  -130.892  -148.900    38.355    62.047
  20      77.112    53.780  -130.892   148.900   -38.355    62.047
  21      77.112    53.780  -130.892   148.900    38.355   -62.047
  22    -130.892    77.112    53.780    38.355   -62.047   148.900
  23      53.780  -130.892    77.112   -62.047   148.900    38.355
  24      53.780  -130.892    77.112   -62.047  -148.900   -38.355
  25    -130.892    77.112    53.780   -38.355    62.047   148.900
  26      53.780  -130.892    77.112    62.047   148.900   -38.355
  27    -130.892    77.112    53.780    38.355    62.047  -148.900
  28    -130.892    77.112    53.780   -38.355   -62.047  -148.900
  29      53.780  -130.892    77.112    62.047  -148.900    38.355
  30      77.112    53.780  -130.892  -148.900   -38.355   -62.047
  31      77.112    53.780  -130.892  -148.900    38.355    62.047
  32      77.112    53.780  -130.892   148.900   -38.355    62.047
  33      -0.000    -0.000    -0.000    11.931    11.931   -11.931
  34      -0.000    -0.000    -0.000    11.931   -11.931    11.931
  35      -0.000    -0.000    -0.000   -11.931    11.931    11.931
  36      -0.000    -0.000    -0.000   -11.931   -11.931   -11.931
```

For an error bar it is repeated in LAK+U, on a 3×3×3 mesh of k-points. Its settings, its last cycles and its gradients are:

```
ENCUT = 600
LASPH = True
EDIFF = 7.2e-06
ISMEAR = 0
SIGMA = 0.03
ISPIN = 2
LDAU = True
LDAUL = -1 -1 2
LDAUU = 0.0 0.0 2.2
METAGGA = LAK
LEFG = True
LHYPERFINE = True
NGYROMAG = 1 1 1

       N       E                     dE             d eps       ncg     rms          rms(c)
DAV:  18    -0.209135352555E+03   -0.16107E-04   -0.25243E-04  4632   0.128E-01    0.390E-02
DAV:  19    -0.209135426014E+03   -0.73460E-04   -0.54900E-05  3368   0.122E-01    0.312E-02
DAV:  20    -0.209135423287E+03    0.27273E-05   -0.29678E-05  2864   0.600E-02
   1 F= -.20913542E+03 E0= -.20913542E+03  d E =-.301489E-69  mag=    19.9997

Electric field gradients (V/A^2)
---------------------------------------------------------------------
 ion       V_xx      V_yy      V_zz      V_xy      V_xz      V_yz
---------------------------------------------------------------------
   1       0.000    -0.000    -0.000     1.901    -1.901     1.901
   2       0.000    -0.000    -0.000    -1.901     1.901     1.901
   3       0.000    -0.000     0.000     1.901     1.901    -1.901
   4      -0.000     0.000    -0.000    -1.901    -1.901    -1.901
   5       0.000    -0.000     0.000     1.901    -1.901     1.901
   6       0.000    -0.000     0.000    -1.901     1.901     1.901
   7       0.000    -0.000     0.000     1.901     1.901    -1.901
   8       0.000    -0.000     0.000    -1.901    -1.901    -1.901
   9      77.200    52.756  -129.956   147.014    38.199   -63.201
  10    -129.956    77.200    52.756    38.199   -63.201   147.014
  11      52.756  -129.956    77.200   -63.201   147.014    38.199
  12      52.756  -129.956    77.200   -63.201  -147.014   -38.199
  13    -129.956    77.200    52.756   -38.199    63.201   147.014
  14      52.756  -129.956    77.200    63.201   147.014   -38.199
  15    -129.956    77.200    52.756    38.199    63.201  -147.014
  16    -129.956    77.200    52.756   -38.199   -63.201  -147.014
  17      52.756  -129.956    77.200    63.201  -147.014    38.199
  18      77.200    52.756  -129.956  -147.014   -38.199   -63.201
  19      77.200    52.756  -129.956  -147.014    38.199    63.201
  20      77.200    52.756  -129.956   147.014   -38.199    63.201
  21      77.200    52.756  -129.956   147.014    38.199   -63.201
  22    -129.956    77.200    52.756    38.199   -63.201   147.014
  23      52.756  -129.956    77.200   -63.201   147.014    38.199
  24      52.756  -129.956    77.200   -63.201  -147.014   -38.199
  25    -129.956    77.200    52.756   -38.199    63.201   147.014
  26      52.756  -129.956    77.200    63.201   147.014   -38.199
  27    -129.956    77.200    52.756    38.199    63.201  -147.014
  28    -129.956    77.200    52.756   -38.199   -63.201  -147.014
  29      52.756  -129.956    77.200    63.201  -147.014    38.199
  30      77.200    52.756  -129.956  -147.014   -38.199   -63.201
  31      77.200    52.756  -129.956  -147.014    38.199    63.201
  32      77.200    52.756  -129.956   147.014   -38.199    63.201
  33       0.000     0.000     0.000    10.939    10.939   -10.939
  34       0.000     0.000     0.000    10.939   -10.939    10.939
  35       0.000     0.000     0.000   -10.939    10.939    10.939
  36       0.000     0.000     0.000   -10.939   -10.939   -10.939
```

In r²SCAN, every nucleus was given a gyromagnetic ratio of 1 MHz/T, so a coupling in MHz, times half of the cell's moment of 20.000 μB, is a field in tesla.

```
Fermi contact (isotropic) hyperfine coupling parameter (MHz)
 -------------------------------------------------------------
  ion      A_pw      A_1PS     A_1AE     A_1c      A_tot
 -------------------------------------------------------------
   1       0.014     0.014     0.127    -0.010     0.127
   2       0.014     0.014     0.127    -0.010     0.127
   3       0.014     0.014     0.127    -0.010     0.127
   4       0.014     0.014     0.127    -0.010     0.127
   5       0.014     0.014     0.127    -0.010     0.127
   6       0.014     0.014     0.127    -0.010     0.127
   7       0.014     0.014     0.127    -0.010     0.127
   8       0.014     0.014     0.127    -0.010     0.127
   9       0.041     0.041     0.385    -0.022     0.385
  10       0.041     0.041     0.385    -0.022     0.385
  11       0.041     0.041     0.385    -0.022     0.385
  12       0.041     0.041     0.385    -0.022     0.385
  13       0.041     0.041     0.385    -0.022     0.385
  14       0.041     0.041     0.385    -0.022     0.385
  15       0.041     0.041     0.385    -0.022     0.385
  16       0.041     0.041     0.385    -0.022     0.385
  17       0.041     0.041     0.385    -0.022     0.385
  18       0.041     0.041     0.385    -0.022     0.385
  19       0.041     0.041     0.385    -0.022     0.385
  20       0.041     0.041     0.385    -0.022     0.385
  21       0.041     0.041     0.385    -0.022     0.385
  22       0.041     0.041     0.385    -0.022     0.385
  23       0.041     0.041     0.385    -0.022     0.385
  24       0.041     0.041     0.385    -0.022     0.385
  25       0.041     0.041     0.385    -0.022     0.385
  26       0.041     0.041     0.385    -0.022     0.385
  27       0.041     0.041     0.385    -0.022     0.385
  28       0.041     0.041     0.385    -0.022     0.385
  29       0.041     0.041     0.385    -0.022     0.385
  30       0.041     0.041     0.385    -0.022     0.385
  31       0.041     0.041     0.385    -0.022     0.385
  32       0.041     0.041     0.385    -0.022     0.385
  33       5.959     5.960     6.035    -9.892     6.034
  34       5.959     5.960     6.035    -9.892     6.034
  35       5.959     5.960     6.035    -9.892     6.034
  36       5.959     5.960     6.035    -9.892     6.034

Dipolar hyperfine coupling parameters (MHz)
 ---------------------------------------------------------------------
  ion      A_xx      A_yy      A_zz      A_xy      A_xz      A_yz
 ---------------------------------------------------------------------
   1       0.000     0.000    -0.000     0.013    -0.013     0.013
   2       0.000     0.000    -0.000    -0.013     0.013     0.013
   3       0.000     0.000    -0.000     0.013     0.013    -0.013
   4       0.000     0.000    -0.000    -0.013    -0.013    -0.013
   5       0.000     0.000    -0.000     0.013    -0.013     0.013
   6       0.000     0.000    -0.000    -0.013     0.013     0.013
   7       0.000     0.000    -0.000     0.013     0.013    -0.013
   8       0.000     0.000    -0.000    -0.013    -0.013    -0.013
   9      -0.053     0.024     0.029    -0.002     0.002     0.087
  10       0.029    -0.053     0.024     0.002     0.087    -0.002
  11       0.024     0.029    -0.053     0.087    -0.002     0.002
  12       0.024     0.029    -0.053     0.087     0.002    -0.002
  13       0.029    -0.053     0.024    -0.002    -0.087    -0.002
  14       0.024     0.029    -0.053    -0.087    -0.002    -0.002
  15       0.029    -0.053     0.024     0.002    -0.087     0.002
  16       0.029    -0.053     0.024    -0.002     0.087     0.002
  17       0.024     0.029    -0.053    -0.087     0.002     0.002
  18      -0.053     0.024     0.029     0.002    -0.002     0.087
  19      -0.053     0.024     0.029     0.002     0.002    -0.087
  20      -0.053     0.024     0.029    -0.002    -0.002    -0.087
  21      -0.053     0.024     0.029    -0.002     0.002     0.087
  22       0.029    -0.053     0.024     0.002     0.087    -0.002
  23       0.024     0.029    -0.053     0.087    -0.002     0.002
  24       0.024     0.029    -0.053     0.087     0.002    -0.002
  25       0.029    -0.053     0.024    -0.002    -0.087    -0.002
  26       0.024     0.029    -0.053    -0.087    -0.002    -0.002
  27       0.029    -0.053     0.024     0.002    -0.087     0.002
  28       0.029    -0.053     0.024    -0.002     0.087     0.002
  29       0.024     0.029    -0.053    -0.087     0.002     0.002
  30      -0.053     0.024     0.029     0.002    -0.002     0.087
  31      -0.053     0.024     0.029     0.002     0.002    -0.087
  32      -0.053     0.024     0.029    -0.002    -0.002    -0.087
  33      -0.000    -0.000     0.000    -0.033    -0.033     0.033
  34      -0.000    -0.000     0.000    -0.033     0.033    -0.033
  35      -0.000    -0.000     0.000     0.033    -0.033    -0.033
  36      -0.000    -0.000     0.000     0.033     0.033     0.033
```

In LAK, every nucleus was given a gyromagnetic ratio of 1 MHz/T, so a coupling in MHz, times half of the cell's moment of 20.000 μB, is a field in tesla.

```
Fermi contact (isotropic) hyperfine coupling parameter (MHz)
 -------------------------------------------------------------
  ion      A_pw      A_1PS     A_1AE     A_1c      A_tot
 -------------------------------------------------------------
   1       0.013     0.013     0.120    -0.009     0.120
   2       0.013     0.013     0.120    -0.009     0.120
   3       0.013     0.013     0.120    -0.009     0.120
   4       0.013     0.013     0.120    -0.009     0.120
   5       0.013     0.013     0.120    -0.009     0.120
   6       0.013     0.013     0.120    -0.009     0.120
   7       0.013     0.013     0.120    -0.009     0.120
   8       0.013     0.013     0.120    -0.009     0.120
   9       0.049     0.049     0.436    -0.028     0.436
  10       0.049     0.049     0.436    -0.028     0.436
  11       0.049     0.049     0.436    -0.028     0.436
  12       0.049     0.049     0.436    -0.028     0.436
  13       0.049     0.049     0.436    -0.028     0.436
  14       0.049     0.049     0.436    -0.028     0.436
  15       0.049     0.049     0.436    -0.028     0.436
  16       0.049     0.049     0.436    -0.028     0.436
  17       0.049     0.049     0.436    -0.028     0.436
  18       0.049     0.049     0.436    -0.028     0.436
  19       0.049     0.049     0.436    -0.028     0.436
  20       0.049     0.049     0.436    -0.028     0.436
  21       0.049     0.049     0.436    -0.028     0.436
  22       0.049     0.049     0.436    -0.028     0.436
  23       0.049     0.049     0.436    -0.028     0.436
  24       0.049     0.049     0.436    -0.028     0.436
  25       0.049     0.049     0.436    -0.028     0.436
  26       0.049     0.049     0.436    -0.028     0.436
  27       0.049     0.049     0.436    -0.028     0.436
  28       0.049     0.049     0.436    -0.028     0.436
  29       0.049     0.049     0.436    -0.028     0.436
  30       0.049     0.049     0.436    -0.028     0.436
  31       0.049     0.049     0.436    -0.028     0.436
  32       0.049     0.049     0.436    -0.028     0.436
  33       5.983     5.982     6.778    -9.889     6.780
  34       5.983     5.982     6.778    -9.889     6.780
  35       5.983     5.982     6.778    -9.889     6.780
  36       5.983     5.982     6.778    -9.889     6.780

Dipolar hyperfine coupling parameters (MHz)
 ---------------------------------------------------------------------
  ion      A_xx      A_yy      A_zz      A_xy      A_xz      A_yz
 ---------------------------------------------------------------------
   1       0.000     0.000    -0.000     0.014    -0.014     0.014
   2       0.000     0.000    -0.000    -0.014     0.014     0.014
   3       0.000     0.000    -0.000     0.014     0.014    -0.014
   4       0.000     0.000    -0.000    -0.014    -0.014    -0.014
   5       0.000     0.000    -0.000     0.014    -0.014     0.014
   6       0.000     0.000    -0.000    -0.014     0.014     0.014
   7       0.000     0.000    -0.000     0.014     0.014    -0.014
   8       0.000     0.000    -0.000    -0.014    -0.014    -0.014
   9      -0.058     0.025     0.033    -0.002     0.001     0.095
  10       0.033    -0.058     0.025     0.001     0.095    -0.002
  11       0.025     0.033    -0.058     0.095    -0.002     0.001
  12       0.025     0.033    -0.058     0.095     0.002    -0.001
  13       0.033    -0.058     0.025    -0.001    -0.095    -0.002
  14       0.025     0.033    -0.058    -0.095    -0.002    -0.001
  15       0.033    -0.058     0.025     0.001    -0.095     0.002
  16       0.033    -0.058     0.025    -0.001     0.095     0.002
  17       0.025     0.033    -0.058    -0.095     0.002     0.001
  18      -0.058     0.025     0.033     0.002    -0.001     0.095
  19      -0.058     0.025     0.033     0.002     0.001    -0.095
  20      -0.058     0.025     0.033    -0.002    -0.001    -0.095
  21      -0.058     0.025     0.033    -0.002     0.001     0.095
  22       0.033    -0.058     0.025     0.001     0.095    -0.002
  23       0.025     0.033    -0.058     0.095    -0.002     0.001
  24       0.025     0.033    -0.058     0.095     0.002    -0.001
  25       0.033    -0.058     0.025    -0.001    -0.095    -0.002
  26       0.025     0.033    -0.058    -0.095    -0.002    -0.001
  27       0.033    -0.058     0.025     0.001    -0.095     0.002
  28       0.033    -0.058     0.025    -0.001     0.095     0.002
  29       0.025     0.033    -0.058    -0.095     0.002     0.001
  30      -0.058     0.025     0.033     0.002    -0.001     0.095
  31      -0.058     0.025     0.033     0.002     0.001    -0.095
  32      -0.058     0.025     0.033    -0.002    -0.001    -0.095
  33      -0.000    -0.000     0.000    -0.046    -0.046     0.046
  34      -0.000    -0.000     0.000    -0.046     0.046    -0.046
  35      -0.000    -0.000     0.000     0.046    -0.046    -0.046
  36      -0.000    -0.000     0.000     0.046     0.046     0.046
```

At Mn1, atom 33 of the table, the tensor's principal values are 11.93, 11.93 and -23.86 V/Å². As 1 V/Å² is 10²⁰ V/m², Vzz = -2.386×10²¹ V/m², and η = |1.193 − (1.193)|/2.386 = 0.00. Its coupling is C_Q = eQVzz/h = 0.02418 × (330) × (-2.386) = -19.040 MHz.

| Site | Atoms | Vzz (10²¹ V/m²) | η |
| --- | --- | --- | --- |
| N1 | 8 | -0.505 ± 0.125 | 0.00 ± <0.01 |
| O1 | 24 | +21.539 ± 0.223 | 0.70 ± 0.01 |
| Mn1 | 4 | -2.386 ± 0.198 | 0.00 ± <0.01 |

| Site | Nucleus | C_Q (MHz) | Lines with no applied or hyperfine field (MHz) |
| --- | --- | --- | --- |
| N1 | ¹⁴N | -0.249 ± 0.062 | 0.187, 0.187 |
| O1 | ¹⁷O | -13.33 ± 0.14 | 2.87, 3.71 |
| Mn1 | ⁵⁵Mn | -19.04 ± 1.58 | 2.86, 5.71 |

A contact field is the valence coupling A_tot and the core's A_1c together. The table's values are r²SCAN's, but for its last column. At Mn1 the field is (6.034 + (-9.892)) × 10.000 = -38.58 T. A negative field opposes the cell's net magnetic moment. Moments are those inside a sphere round each atom.

| Site | Moment (μB) | Valence part (T) | Core part (T) | Contact field (T) | Largest dipolar part (T) | Contact field in LAK (T) |
| --- | --- | --- | --- | --- | --- | --- |
| N1 | +0.008 | +1.27 | -0.10 | +1.17 ± 0.06 | -0.26 | +1.11 |
| O1 | +0.017 | +3.85 | -0.22 | +3.63 ± 0.45 | +1.14 | +4.08 |
| Mn1 | +4.335 | +60.34 | -98.92 | -38.58 ± 7.49 | +0.66 | -31.09 |

### SnO2, a competing phase

Within 0.02 Å its space group is P42/mnm, and its cell of 6 atoms has these vectors in Å, which fix x, y and z: a₁ = (0.0000, 0.0000, 3.2004); a₂ = (4.7469, 0.0000, 0.0000); a₃ = (0.0000, 4.7469, 0.0000). Each atom's number in VASP's tables for this cell (a supercell has its own), its site and its fractional coordinates are:

```
  1 O1    0.50000 0.19420 0.80580
  2 O1    0.50000 0.80580 0.19420
  3 O1    0.00000 0.30580 0.30580
  4 O1    0.00000 0.69420 0.69420
  5 Sn1   0.50000 0.50000 0.50000
  6 Sn1   0.00000 0.00000 0.00000
```

| Site | Atoms in the cell | Neighbours (within 1.2 times either atom's nearest, as they are or scaled by covalent radii, with no atom but hydrogen between; a cation among anions lists only those) |
| --- | --- | --- |
| O1 | 4 | 3 Sn at 2.05–2.06 Å |
| Sn1 | 2 | 6 O at 2.05–2.06 Å |

The main run is in r²SCAN, on a 7×5×5 mesh of k-points. Its settings, its last cycles and its gradients are:

```
ENCUT = 600
LASPH = True
EDIFF = 1.2e-06
ISMEAR = 0
SIGMA = 0.03
METAGGA = R2SCAN
LEFG = True

       N       E                     dE             d eps       ncg     rms          rms(c)
DAV:   6    -0.847756917872E+02    0.80223E-05   -0.51123E-05  3696   0.192E-01    0.305E-02
DAV:   7    -0.847756878111E+02    0.39761E-05   -0.24291E-06  2072   0.125E-01    0.128E-02
DAV:   8    -0.847756881898E+02   -0.37872E-06   -0.96481E-06  2408   0.532E-02
   1 F= -.84775688E+02 E0= -.84775688E+02  d E =-.321951E-12

Electric field gradients (V/A^2)
---------------------------------------------------------------------
 ion       V_xx      V_yy      V_zz      V_xy      V_xz      V_yz
---------------------------------------------------------------------
   1     -23.581   -23.581    47.162   -82.683    -0.000    -0.000
   2     -23.581   -23.581    47.162   -82.683    -0.000    -0.000
   3     -23.581   -23.581    47.162    82.683     0.000     0.000
   4     -23.581   -23.581    47.162    82.683     0.000     0.000
   5      22.200    22.200   -44.401    29.705     0.000     0.000
   6      22.200    22.200   -44.401   -29.705    -0.000     0.000
```

For an error bar it is repeated in LAK, on a 7×5×5 mesh of k-points. Its settings, its last cycles and its gradients are:

```
ENCUT = 600
LASPH = True
EDIFF = 1.2e-06
ISMEAR = 0
SIGMA = 0.03
METAGGA = LAK
LEFG = True

       N       E                     dE             d eps       ncg     rms          rms(c)
DAV:   9     0.255841059429E+02    0.14890E-04   -0.11743E-06  1768   0.767E-02    0.312E-03
DAV:  10     0.255841028721E+02   -0.30707E-05   -0.29553E-06  1728   0.297E-02    0.270E-03
DAV:  11     0.255841033280E+02    0.45591E-06   -0.52335E-07  1440   0.186E-02
   1 F= 0.25584103E+02 E0= 0.25584103E+02  d E =-.323754E-18

Electric field gradients (V/A^2)
---------------------------------------------------------------------
 ion       V_xx      V_yy      V_zz      V_xy      V_xz      V_yz
---------------------------------------------------------------------
   1     -22.716   -22.716    45.432   -78.540    -0.000    -0.000
   2     -22.716   -22.716    45.432   -78.540    -0.000    -0.000
   3     -22.716   -22.716    45.432    78.540     0.000    -0.000
   4     -22.716   -22.716    45.432    78.540    -0.000    -0.000
   5      20.886    20.886   -41.773    28.079     0.000    -0.000
   6      20.886    20.886   -41.773   -28.079     0.000     0.000
```

At O1, atom 1 of the table, the tensor's principal values are 47.16, 59.10 and -106.26 V/Å². As 1 V/Å² is 10²⁰ V/m², Vzz = -10.626×10²¹ V/m², and η = |4.716 − (5.910)|/10.626 = 0.11. Its coupling is C_Q = eQVzz/h = 0.02418 × (-25.6) × (-10.626) = 6.578 MHz. At Sn1 the Mössbauer line splits by (e|QVzz|/2)√(1 + η²/3) c/Eγ = (132×10⁻³¹ × 5.191×10²¹/2) × 1.081 × c/(23.87×10³) = 0.47 mm/s.

| Site | Atoms | Vzz (10²¹ V/m²) | η |
| --- | --- | --- | --- |
| O1 | 4 | -10.626 ± 0.501 | 0.11 ± 0.01 |
| Sn1 | 2 | +5.191 ± 0.294 | 0.71 ± <0.01 |

| Site | Nucleus | C_Q (MHz) | Lines with no applied or hyperfine field (MHz) |
| --- | --- | --- | --- |
| O1 | ¹⁷O | +6.58 ± 0.31 | 1.00, 1.97 |

| Site | Nucleus | Quadrupole splitting (mm/s) |
| --- | --- | --- |
| Sn1 | ¹¹⁹Sn | 0.47 ± 0.03 |

### Mössbauer parameters from our DFT code

A Mössbauer spectrum senses three things at a nucleus. The electrons' density there moves the centre of the lines, which is the isomer shift. An electric field gradient splits them through the nucleus's quadrupole moment, and a magnetic field splits them through its magnetic moment.

The VASP runs don't give the electrons' total density at a nucleus, so a second plane-wave program, our DFT code, was given the same cell and atomic positions for S1 and SnO2. It was set to use r²SCAN and HSE06, a cutoff of 500 eV, Gaussian smearing and no spin–orbit coupling, with the atoms held still. Its PAW datasets are its own defaults, not VASP's. It was given no Hubbard U, since a value found for VASP doesn't carry over to it, so for S1 the two programs also differ in that. Spins in S1 were collinear and started from the same moments as in VASP's runs for the field gradients.

Our DFT code returns values at every nucleus. Those at Sn, which this study treats as a Mössbauer element, are listed below, rounded and with the atoms numbered as in VASP's tables. The column 'density' is the electrons' density at the nucleus in e/Å³. The column 'spin' is the density of spin-up minus spin-down electrons there, inner shells included, in the same unit, and 'moment' is the atom's spin moment in μB. The last six columns are the Cartesian components of the electric field gradient in 10²¹ V/m².

```
S1, r²SCAN, 4×3×3 k-points, smearing of 0.03 eV
warnings on these values: gradients_without_spin_orbit, stability_check_not_made
atom site       density      spin  moment       xx       yy       zz       xy       xz       yz
  26 Sn1    1235452.314    0.2660   0.001   -0.297   -0.297    0.593    0.000    0.000    0.000

S1, HSE06, 4×3×3 k-points, smearing of 0.03 eV
warnings on these values: gradients_without_spin_orbit, stability_check_not_made
atom site       density      spin  moment       xx       yy       zz       xy       xz       yz
  26 Sn1    1234335.771    0.0875   0.000   -0.495   -0.495    0.990    0.000    0.000    0.000
```

```
SnO2, r²SCAN, 6×4×4 k-points, smearing of 0.03 eV
warnings on these values: gradients_without_spin_orbit
atom site       density       xx       yy       zz       xy       xz       yz
   5 Sn1    1235435.636    2.225    2.225   -4.450    3.505    0.000    0.000
   6 Sn1    1235435.636    2.225    2.225   -4.450   -3.505    0.000    0.000

SnO2, HSE06, 6×4×4 k-points, smearing of 0.03 eV
warnings on these values: gradients_without_spin_orbit
atom site       density       xx       yy       zz       xy       xz       yz
   5 Sn1    1234324.263    2.561    2.561   -5.123    3.734    0.000    0.000
   6 Sn1    1234324.263    2.561    2.561   -5.123   -3.734    0.000    0.000
```

The warning gradients_without_spin_orbit means that spin–orbit coupling, which was left out, can change the field gradients at and near heavy atoms. The warning stability_check_not_made means that the run didn't test whether a lower electronic state lies close to the one that it found.

Where a site has several atoms, its value is their mean. Where r²SCAN gives a and HSE06 gives b, the result is (a + b)/2 ± |a − b|/2. That ± shows how much the choice of functional matters. It leaves out any error that both runs share, such as from the structure or from the atoms' vibrations.

The isomer shift between two sites of one isotope is δ = α Δρ, where Δρ is the difference between the electrons' densities at their nuclei. The factor α depends on how the nucleus's size changes when it is excited, and can have either sign. These runs don't give α, so no shift is stated in mm/s, and whether a spectrometer would resolve two sites is left open. The ratios between one element's differences in density are still those between its differences in isomer shift. A measured line also moves with the atoms' vibrations (the second-order Doppler shift), which isn't included.

Nearly all of the density at a nucleus comes from the innermost shells, which bonding hardly changes, and its total depends on the functional. So a difference is only taken within one functional, from a calculated site that serves as the element's zero. The zero for Sn is Sn1 of SnO2. There r²SCAN's total minus HSE06's is 1235435.636 − 1234324.263 = +1111.373 e/Å³.

| Phase | Site | Atoms | r²SCAN | HSE06 | Density difference Δρ (e/Å³) |
| --- | --- | --- | --- | --- | --- |
| S1 | Sn1 | 1 | 1235452.314 − 1235435.636 = +16.678 | 1234335.771 − 1234324.263 = +11.508 | +14.09 ± 2.59 |
| SnO2 | Sn1 | 2 | 1235435.636 − 1235435.636 = +0.000 | 1234324.263 − 1234324.263 = +0.000 | 0 (by definition) |

The field gradient sets the quadrupole splitting, and our DFT code's is a second program's value to set beside VASP's. Each atom's tensor above is diagonalised by itself, and the site's eigenvalues are named so that |Vzz| ≥ |Vyy| ≥ |Vxx|. The asymmetry is η = (Vxx − Vyy)/Vzz. The eigenvalues are in 10²¹ V/m².

| Phase | Site | Functional | Vxx | Vyy | Vzz | η |
| --- | --- | --- | --- | --- | --- | --- |
| S1 | Sn1 | r²SCAN | -0.297 | -0.297 | +0.593 | (-0.297 − (-0.297))/0.593 = 0.000 |
| S1 | Sn1 | HSE06 | -0.495 | -0.495 | +0.990 | (-0.495 − (-0.495))/0.990 = 0.000 |
| SnO2 | Sn1 | r²SCAN | -1.280 | -4.450 | +5.730 | (-1.280 − (-4.450))/5.730 = 0.553 |
| SnO2 | Sn1 | HSE06 | -1.173 | -5.123 | +6.295 | (-1.173 − (-5.123))/6.295 = 0.627 |

Taken together, the runs give these gradients.

| Phase | Site | Atoms | Vzz (10²¹ V/m²) | η |
| --- | --- | --- | --- | --- |
| S1 | Sn1 | 1 | +0.79 ± 0.20 | 0.00 ± <0.01 |
| SnO2 | Sn1 | 2 | +6.01 ± 0.28 | 0.59 ± 0.04 |

A spin density s at the nucleus makes the Fermi contact field B = (2/3) μ₀ μB s, which splits the lines magnetically while the spins are ordered. With SciPy's physical constants, 1 e/Å³ gives (2/3) × 1.25664×10⁻⁶ T m/A × 9.27401×10⁻²⁴ A m² × 10³⁰ m⁻³ = 7.769 T. No site here shows a moment of at least 0.5 μB on each atom in every run to give its field a direction, so only the size of s is used, and the field is written with no sign.

| Phase | Site | Atoms | Cell's starting spins | r²SCAN | HSE06 | Contact field (T) |
| --- | --- | --- | --- | --- | --- | --- |
| S1 | Sn1 | 1 | parallel | 7.769 × 0.2660 = 2.07 | 7.769 × 0.0875 = 0.68 | 1.4 ± 0.7 |

This is only the contact part of the hyperfine field. A measured splitting also holds the orbital and dipolar parts, which aren't included here. There is no row for SnO2, which ran without spin.

### Pictures

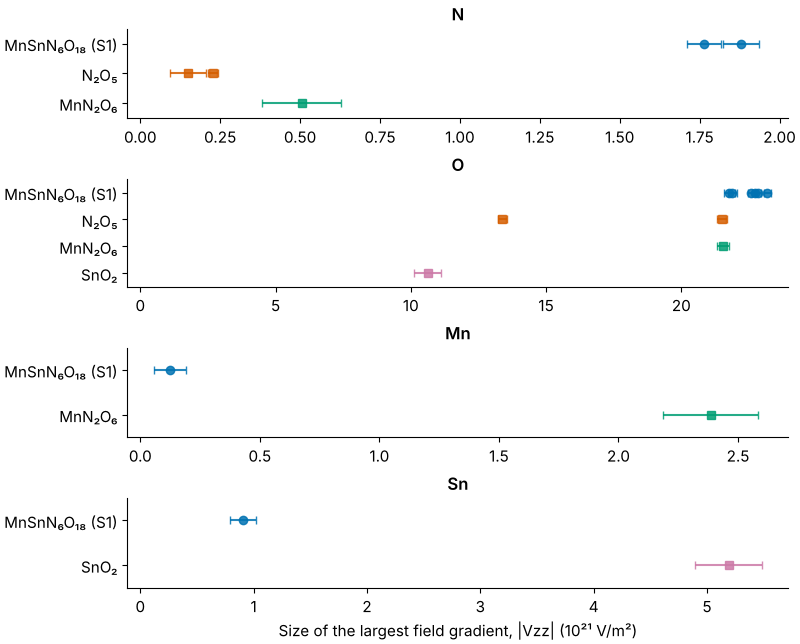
The size of the largest principal field gradient, |Vzz|, at each site of MnSnN6O18 (S1), as circles, and of its competing phases, as squares, in VASP's r²SCAN+U. A bar is the change to LAK. Each element has its own scale.

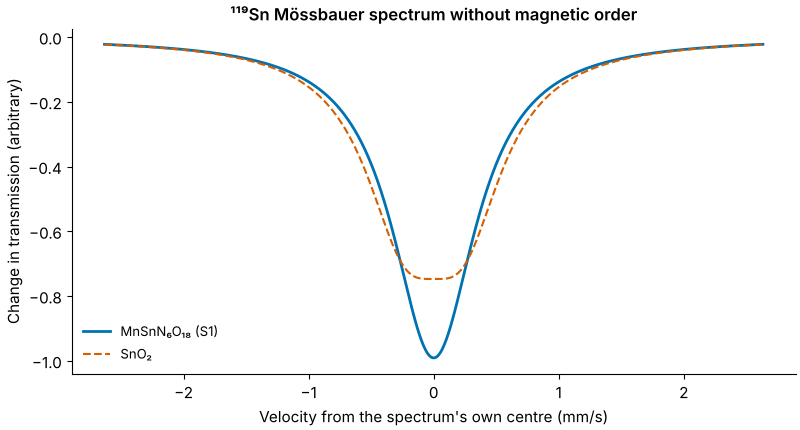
The ¹¹⁹Sn Mössbauer spectrum of a powder with no static magnetic field, from VASP's gradients in r²SCAN+U. Lines are drawn 0.8 mm/s wide. Isomer shifts aren't drawn, so every site is centred on zero.


Each is the whole time from the start to the converged result. Like runs can differ several times over from one machine to another.

```
Our DFT code, r²SCAN, densities at the nuclei, MnSnN6O18 (S1), 26 atoms, 500 eV, 4×3×3 k-points: 1.7 min on 16 virtual CPU cores (Intel(R) Xeon(R) Processor @ 2.50GHz)
Our DFT code, HSE06, densities at the nuclei, MnSnN6O18 (S1), 26 atoms, 500 eV, 4×3×3 k-points: 7.4 min on 16 virtual CPU cores (Intel(R) Xeon(R) Processor @ 2.50GHz)
Our DFT code, r²SCAN, densities at the nuclei, SnO2, 6 atoms, 500 eV, 6×4×4 k-points: 0.07 min on 16 virtual CPU cores (Intel(R) Xeon(R) Processor @ 2.50GHz)
Our DFT code, HSE06, densities at the nuclei, SnO2, 6 atoms, 500 eV, 6×4×4 k-points: 0.57 min on 16 virtual CPU cores (Intel(R) Xeon(R) Processor @ 2.50GHz)
```

Further known sources of error: the PAW files or their frozen cores.

## Core-level photoemission of MnSnN6O18, polymorph S1

A core electron's binding energy is the cost of taking it out, and has two parts. The first is the depth of its level in the ground state, which follows the electrostatic potential at the atom. The second is the energy that the other electrons gain as they screen the hole. The second's change between crystals can outweigh the first's, so both are calculated. What the hole adds to the depth is E(hole) − E(ground) + the level in that supercell + the images' correction, or in a metal less the Fermi level in place of that correction. Softer PAW files move the zero of all levels, so a supercell's level differs from that in the crystal's own cell.

The depths come from the crystal's own cell, in r²SCAN+U at a cutoff of 500 eV, on the structure that r²SCAN+rVV10 relaxed. They are repeated in LAK, a meta-GGA of another design, for an error bar. A level includes exchange and correlation, and feels the potential over its own shell, so its shifts differ from shell to shell, and from those of the electrostatic potential at the core. The holes are made one at a time in supercells, in the same functional at 450 eV with the atoms held, and with softer PAW files for the atoms that only screen. They are made on sites that are picked to differ in depth and in neighbours, and each other site takes the screening of the one that is most like it in both.

Every energy with a hole holds a constant of that atom's PAW file, so the sums below aren't binding energies, and only their differences between crystals or sites have meaning. Each crystal's energies are counted from its own valence top, or from its Fermi level if it has no gap. A spectrometer counts from the Fermi level, whose place in a gap depends on the sample, so a measurement would shift all of one insulator's lines together, and their spacings are the safer test. Spin–orbit partners, multiplets and satellites aren't calculated.

Polymorph S1 has the space group P3 and 26 atoms in its cell.

Spins in S1 are parallel (ferromagnetic), as relaxed, which need not be the lowest order; in MnN2O6 are parallel (ferromagnetic), as relaxed, which need not be the lowest order. U − J is 2.2 eV on Mn (set by HSE06's moment), in r²SCAN and LAK alike. The orbitals' filling isn't controlled, so a shell that can be filled in several ways need not be in the lowest, or in the same one in every run.

For reference, N2O5, MnN2O6 and SnO2 are relaxed in the same way and put through the same calculation. They made up the lowest mixture of competing phases at 0 K in the learned potential of the structure search. DFT may favour another mixture, so a sample that split could hold other phases, with other spectra.

### MnSnN6O18, polymorph S1

Within 0.02 Å its space group is P3, and its cell of 26 atoms has these vectors in Å, which fix x, y and z: a₁ = (0.0000, 0.0000, 5.0794); a₂ = (8.1850, 0.0000, 0.0000); a₃ = (-4.0925, 7.0884, 0.0000). Each atom's number in VASP's tables for this cell (a supercell has its own), its site and its fractional coordinates are:

(This output is printed above, under “Field gradients and hyperfine fields at the nuclei of MnSnN6O18, polymorph S1”.)

(This table is printed above, under “Field gradients and hyperfine fields at the nuclei of MnSnN6O18, polymorph S1”.)

The ground state in r²SCAN+U, on a 5×4×4 mesh, where the highest filled level is at 1.7195 and the lowest empty one at 4.1478 eV. Its core levels, by atom, are:

```
       N       E                     dE             d eps       ncg     rms          rms(c)
DAV:  22    -0.217484391054E+03   -0.25555E-06   -0.32512E-06  4508   0.299E-02
   1 F= -.21748439E+03 E0= -.21748439E+03  d E =-.663282E-11  mag=     4.9999

the core state eigenenergies are
   1-  1s   -392.3031
   2-  1s   -392.3039
   3-  1s   -392.3039
   4-  1s   -392.3031
   5-  1s   -392.3039
   6-  1s   -392.3031
   7-  1s   -517.5080
   8-  1s   -517.5255
   9-  1s   -517.5255
  10-  1s   -517.5146
  11-  1s   -517.5080
  12-  1s   -517.5146
  13-  1s   -517.5111
  14-  1s   -517.5255
  15-  1s   -517.5111
  16-  1s   -517.5080
  17-  1s   -517.7560
  18-  1s   -517.7560
  19-  1s   -517.7246
  20-  1s   -517.7246
  21-  1s   -517.7560
  22-  1s   -517.5111
  23-  1s   -517.5146
  24-  1s   -517.7246
  25-  1s  -6471.1839  2s   -749.6693  2p   -636.8190
  26-  1s -29119.3782  2s  -4415.9714  2p  -3969.7814  3s   -858.2439  3p   -711.2189
       3d   -484.9385  4s   -135.6231  4p    -90.7172
```

The ground state in LAK+U, on a 5×4×4 mesh, where the highest filled level is at 1.7393 and the lowest empty one at 4.2938 eV. Its core levels, by atom, are:

```
       N       E                     dE             d eps       ncg     rms          rms(c)
DAV:  23    -0.122477472419E+03    0.13497E-05   -0.37280E-06  4792   0.322E-02
   1 F= -.12247747E+03 E0= -.12247747E+03  d E =-.608876E-19  mag=     5.0000

the core state eigenenergies are
   1-  1s   -392.8852
   2-  1s   -392.8883
   3-  1s   -392.8883
   4-  1s   -392.8852
   5-  1s   -392.8883
   6-  1s   -392.8852
   7-  1s   -518.2316
   8-  1s   -518.2247
   9-  1s   -518.2247
  10-  1s   -518.2408
  11-  1s   -518.2316
  12-  1s   -518.2408
  13-  1s   -518.2099
  14-  1s   -518.2247
  15-  1s   -518.2099
  16-  1s   -518.2316
  17-  1s   -518.4464
  18-  1s   -518.4464
  19-  1s   -518.4157
  20-  1s   -518.4158
  21-  1s   -518.4464
  22-  1s   -518.2099
  23-  1s   -518.2408
  24-  1s   -518.4157
  25-  1s  -6480.5894  2s   -753.9133  2p   -641.5779
  26-  1s -29141.4644  2s  -4428.1921  2p  -3983.0344  3s   -862.9682  3p   -716.0297
       3d   -490.2393  4s   -137.7294  4p    -92.7104
```

A level's depth is the highest filled level less its own energy:

| Site | Shell | Depth in r²SCAN (eV) | Depth in LAK (eV) |
| --- | --- | --- | --- |
| N1 | 1s | 394.023 | 394.625 |
| N2 | 1s | 394.023 | 394.628 |
| O1 | 1s | 519.228 | 519.971 |
| O2 | 1s | 519.245 | 519.964 |
| O3 | 1s | 519.234 | 519.980 |
| O4 | 1s | 519.231 | 519.949 |
| O5 | 1s | 519.476 | 520.186 |
| O6 | 1s | 519.444 | 520.155 |
| Mn1 | 2p | 638.538 | 643.317 |
| Sn1 | 3d | 486.658 | 491.979 |

Its holes are made in a supercell of 78 atoms, in which a hole's images lie at least 9.6 Å away. The electron leaves the cell, whose charge a uniform background cancels.

The charge's images are screened by the electrons' permittivity, which r²SCAN gives, for independent particles and at zero frequency, as:

```
  frequency dependent      REAL DIELECTRIC FUNCTION (independent particle, no local field effects) density-density
     E(ev)        X           Y           Z
  ------------------------------------------------
    0.000000    3.872754    3.872754    2.282410
```

Only the diagonal is shown and used.

With it, Ewald's sum for a point charge in this supercell gives 0.656 eV, which the images have taken off the hole's energy and is added back.

A hole in N1's 1s shell, on a 2×2×2 mesh, with a net moment of 15 μB before it. The net moment is held, since making a hole flips no spin. The hole pulls an empty level down to the valence top or below it, and the gap, which is negative if an empty level of one spin lies under a filled one of the other, goes from 2.41 to 0.01 eV. Electrons flow into that level, and the charge may spread. The settings with the hole are below, and then the last cycles without it and with it.

```
ENCUT = 450
LREAL = Auto
NBANDS = 254
ISMEAR = 0
SIGMA = 0.03
ISPIN = 2
LDAU = True
LDAUL = -1 -1 -1 2 -1
LDAUU = 0.0 0.0 0.0 2.2 0.0
METAGGA = R2SCAN
ICORELEVEL = 2
CLNT = 1
CLN = 1
CLL = 0
CLZ = 1
NELECT = 471.0
NUPDOWN = 15

       N       E                     dE             d eps       ncg     rms          rms(c)
DAV:  19    -0.647480133579E+03   -0.23311E-03   -0.75857E-04 10530   0.163E-01    0.540E-02
DAV:  20    -0.647480124008E+03    0.95711E-05   -0.59124E-05  4890   0.922E-02
   1 F= -.64748012E+03 E0= -.64748012E+03  d E =-.379820E-27  mag=    14.9983
the core state eigenenergies are
   1-  1s   -393.3810

       N       E                     dE             d eps       ncg     rms          rms(c)
DAV:  32    -0.724017374526E+03    0.34196E-03   -0.19581E-04  5640   0.109E-01    0.574E-01
DAV:  33    -0.724017322077E+03    0.52449E-04   -0.27698E-04  6300   0.127E-01
   1 F= -.72401732E+03 E0= -.72400999E+03  d E =-.146715E-01  mag=    15.0000
```

VASP's list of core levels for the supercell without the hole has it at -393.3810 eV. So the hole adds (-724.010) − (-647.480) + (-393.381) + 0.656 = -469.254 eV to the level's depth.

A hole in O3's 1s shell, on a 2×2×2 mesh, with a net moment of 15 μB before it. The net moment is held, since making a hole flips no spin. The hole pulls an empty level down to the valence top or below it, and the gap, which is negative if an empty level of one spin lies under a filled one of the other, goes from 2.41 to 0.07 eV. Electrons flow into that level, and the charge may spread. The settings with the hole are below, and then the last cycles without it and with it.

```
ENCUT = 450
LREAL = Auto
NBANDS = 254
ISMEAR = 0
SIGMA = 0.03
ISPIN = 2
LDAU = True
LDAUL = -1 -1 -1 2 -1
LDAUU = 0.0 0.0 0.0 2.2 0.0
METAGGA = R2SCAN
ICORELEVEL = 2
CLNT = 2
CLN = 1
CLL = 0
CLZ = 1
NELECT = 471.0
NUPDOWN = 15

       N       E                     dE             d eps       ncg     rms          rms(c)
DAV:  19    -0.647565436733E+03   -0.22008E-03   -0.81093E-04 10815   0.175E-01    0.497E-02
DAV:  20    -0.647565445155E+03   -0.84219E-05   -0.57576E-05  4905   0.817E-02
   1 F= -.64756545E+03 E0= -.64756545E+03  d E =-.880717E-29  mag=    14.9983
the core state eigenenergies are
  19-  1s   -518.6693

       N       E                     dE             d eps       ncg     rms          rms(c)
DAV:  24    -0.773668694656E+03   -0.15489E-03   -0.40084E-04  7785   0.184E-01    0.740E-02
DAV:  25    -0.773668716509E+03   -0.21853E-04   -0.17585E-04  5385   0.906E-02
   1 F= -.77366872E+03 E0= -.77366759E+03  d E =-.225442E-02  mag=    15.0000
```

VASP's list of core levels for the supercell without the hole has it at -518.6693 eV. So the hole adds (-773.668) − (-647.565) + (-518.669) + 0.656 = -644.115 eV to the level's depth.

A hole in O5's 1s shell, on a 2×2×2 mesh, with a net moment of 15 μB before it. The net moment is held, since making a hole flips no spin. The settings with the hole are below, and then the last cycles without it and with it.

```
ENCUT = 450
LREAL = Auto
NBANDS = 254
ISMEAR = 0
SIGMA = 0.03
ISPIN = 2
LDAU = True
LDAUL = -1 -1 -1 2 -1
LDAUU = 0.0 0.0 0.0 2.2 0.0
METAGGA = R2SCAN
ICORELEVEL = 2
CLNT = 2
CLN = 1
CLL = 0
CLZ = 1
NELECT = 471.0
NUPDOWN = 15

       N       E                     dE             d eps       ncg     rms          rms(c)
DAV:  19    -0.647486899325E+03   -0.23110E-03   -0.73275E-04 10440   0.166E-01    0.508E-02
DAV:  20    -0.647486899553E+03   -0.22838E-06   -0.59336E-05  4980   0.894E-02
   1 F= -.64748690E+03 E0= -.64748690E+03  d E =-.944014E-28  mag=    14.9980
the core state eigenenergies are
  19-  1s   -518.9018

       N       E                     dE             d eps       ncg     rms          rms(c)
DAV:  12    -0.773584660462E+03   -0.17408E-04   -0.20802E-03 11310   0.185E-01    0.107E-01
DAV:  13    -0.773584692938E+03   -0.32476E-04   -0.74771E-04 10470   0.232E-01
   1 F= -.77358469E+03 E0= -.77358469E+03  d E =-.217991E-23  mag=    15.0000
```

VASP's list of core levels for the supercell without the hole has it at -518.9018 eV. So the hole adds (-773.585) − (-647.487) + (-518.902) + 0.656 = -644.343 eV to the level's depth.

A hole in Mn1's 2p shell, on a 2×2×2 mesh, with a net moment of 15 μB before it. The atom's own moment goes from 4.26 to 4.04 μB. The net moment is held, since making a hole flips no spin. The settings with the hole are below, and then the last cycles without it and with it.

```
ENCUT = 450
LREAL = Auto
NBANDS = 254
ISMEAR = 0
SIGMA = 0.1
ISPIN = 2
LDAU = True
LDAUL = -1 -1 2 2 -1
LDAUU = 0.0 0.0 2.2 2.2 0.0
METAGGA = R2SCAN
ICORELEVEL = 2
CLNT = 3
CLN = 2
CLL = 1
CLZ = 1
NELECT = 471.0
NUPDOWN = 15

       N       E                     dE             d eps       ncg     rms          rms(c)
DAV:  18    -0.647475779916E+03    0.32645E-03   -0.15203E-03  4440   0.514E-01    0.625E-02
DAV:  19    -0.647475856714E+03   -0.76798E-04   -0.63966E-04  3800   0.222E-01
   1 F= -.64747586E+03 E0= -.64747586E+03  d E =-.400415E-15  mag=    15.0015
the core state eigenenergies are
  73-  1s  -6472.1408  2s   -750.6538  2p   -637.7995

       N       E                     dE             d eps       ncg     rms          rms(c)
DAV:  31    -0.103568581761E+04   -0.13200E-02   -0.92329E-03  7104   0.412E-01    0.286E-01
DAV:  32    -0.103568581203E+04    0.55876E-05   -0.73574E-04  4352   0.485E-01
   1 F= -.10356858E+04 E0= -.10356858E+04  d E =-.501669E-07  mag=    14.9993
```

VASP's list of core levels for the supercell without the hole has it at -637.7995 eV. So the hole adds (-1035.686) − (-647.476) + (-637.799) + 0.656 = -1025.353 eV to the level's depth.

A hole in Sn1's 3d shell, on a 2×2×2 mesh, with a net moment of 15 μB before it. The net moment is held, since making a hole flips no spin. The settings with the hole are below, and then the last cycles without it and with it.

```
ENCUT = 450
LREAL = Auto
NBANDS = 259
ISMEAR = 0
SIGMA = 0.03
ISPIN = 2
LDAU = True
LDAUL = -1 -1 2 -1 -1
LDAUU = 0.0 0.0 2.2 0.0 0.0
NELECT = 481.0
METAGGA = R2SCAN
ICORELEVEL = 2
CLNT = 4
CLN = 3
CLL = 2
CLZ = 1
NUPDOWN = 15

       N       E                     dE             d eps       ncg     rms          rms(c)
DAV:  18    -0.647376344749E+03    0.53138E-03   -0.29319E-03  7092   0.279E-01    0.620E-02
DAV:  19    -0.647376407566E+03   -0.62817E-04   -0.50321E-04  3084   0.185E-01
   1 F= -.64737641E+03 E0= -.64737641E+03  d E =-.313087E-22  mag=    15.0019
the core state eigenenergies are
  76-  1s -29120.3941  2s  -4416.9879  2p  -3970.7978  3s   -859.2624  3p   -712.2374
       3d   -485.9568  4s   -136.6447  4p    -91.7390

       N       E                     dE             d eps       ncg     rms          rms(c)
DAV:  12    -0.895116610639E+03    0.97045E-04   -0.13594E-03  5160   0.240E-01    0.408E-02
DAV:  13    -0.895116613285E+03   -0.26458E-05   -0.22512E-04  2944   0.112E-01
   1 F= -.89511661E+03 E0= -.89511661E+03  d E =-.128531E-11  mag=    15.0000
```

VASP's list of core levels for the supercell without the hole has it at -485.9568 eV. So the hole adds (-895.117) − (-647.376) + (-485.957) + 0.656 = -733.041 eV to the level's depth.

| Site | Depth (eV) | Hole taken from | What it adds (eV) | Sum (eV) |
| --- | --- | --- | --- | --- |
| N1 | 394.023 | N1 | -469.254 | -75.232 |
| N2 | 394.023 | N1 | -469.254 | -75.231 |
| O1 | 519.228 | O3 | -644.115 | -124.888 |
| O2 | 519.245 | O3 | -644.115 | -124.870 |
| O3 | 519.234 | O3 | -644.115 | -124.881 |
| O4 | 519.231 | O3 | -644.115 | -124.884 |
| O5 | 519.476 | O5 | -644.343 | -124.868 |
| O6 | 519.444 | O5 | -644.343 | -124.899 |
| Mn1 | 638.538 | Mn1 | -1025.353 | -386.815 |
| Sn1 | 486.658 | Sn1 | -733.041 | -246.383 |

### N2O5, a competing phase

Within 0.02 Å its space group is P63/mmc, and its cell of 14 atoms has these vectors in Å, which fix x, y and z: a₁ = (5.3578, 0.0000, 0.0000); a₂ = (-2.6789, 4.6400, 0.0000); a₃ = (0.0000, 0.0000, 6.3810). Each atom's number in VASP's tables for this cell (a supercell has its own), its site and its fractional coordinates are:

(This output is printed above, under “Field gradients and hyperfine fields at the nuclei of MnSnN6O18, polymorph S1”.)

(This table is printed above, under “Field gradients and hyperfine fields at the nuclei of MnSnN6O18, polymorph S1”.)

The ground state in r²SCAN, on a 5×5×4 mesh, where the highest filled level is at 1.4384 and the lowest empty one at 3.0690 eV. Its core levels, by atom, are:

```
       N       E                     dE             d eps       ncg     rms          rms(c)
DAV:  10    -0.984314567009E+02   -0.24782E-05   -0.10778E-07  1200   0.388E-03
   1 F= -.98431457E+02 E0= -.98431457E+02  d E =-.129362E-21

the core state eigenenergies are
   1-  1s   -394.9729
   2-  1s   -391.7949
   3-  1s   -394.9729
   4-  1s   -391.7949
   5-  1s   -522.6609
   6-  1s   -522.6609
   7-  1s   -516.8622
   8-  1s   -522.6609
   9-  1s   -516.8619
  10-  1s   -516.8619
  11-  1s   -516.8620
  12-  1s   -516.8620
  13-  1s   -522.6609
  14-  1s   -516.8622
```

The ground state in LAK, on a 5×5×4 mesh, where the highest filled level is at 1.4151 and the lowest empty one at 3.2086 eV. Its core levels, by atom, are:

```
       N       E                     dE             d eps       ncg     rms          rms(c)
DAV:  10    -0.830106150840E+02    0.22577E-06   -0.12415E-07  1200   0.358E-03
   1 F= -.83010615E+02 E0= -.83010615E+02  d E =-.248106E-25

the core state eigenenergies are
   1-  1s   -395.6908
   2-  1s   -392.4264
   3-  1s   -395.6908
   4-  1s   -392.4264
   5-  1s   -523.4022
   6-  1s   -523.4022
   7-  1s   -517.6265
   8-  1s   -523.4022
   9-  1s   -517.6261
  10-  1s   -517.6261
  11-  1s   -517.6263
  12-  1s   -517.6263
  13-  1s   -523.4022
  14-  1s   -517.6265
```

A level's depth is the highest filled level less its own energy:

| Site | Shell | Depth in r²SCAN (eV) | Depth in LAK (eV) |
| --- | --- | --- | --- |
| N1 | 1s | 396.411 | 397.106 |
| N2 | 1s | 393.233 | 393.841 |
| O1 | 1s | 524.099 | 524.817 |
| O2 | 1s | 518.300 | 519.041 |

Its holes are made in a supercell of 42 atoms, in which a hole's images lie at least 8.3 Å away. The electron leaves the cell, whose charge a uniform background cancels.

The charge's images are screened by the electrons' permittivity, which r²SCAN gives, for independent particles and at zero frequency, as:

```
  frequency dependent      REAL DIELECTRIC FUNCTION (independent particle, no local field effects) density-density
     E(ev)        X           Y           Z          XY          YZ          ZX
  --------------------------------------------------------------------------------------------------------------
    0.000000    3.152383    3.152383    3.847470    0.000000   -0.000000    0.000000
```

With it, Ewald's sum for a point charge in this supercell gives 0.785 eV, which the images have taken off the hole's energy and is added back.

A hole in N1's 1s shell, on a 3×3×3 mesh. The hole pulls an empty level down to the valence top or below it, and the gap, which is negative if an empty level of one spin lies under a filled one of the other, goes from 1.60 to 0.01 eV. Electrons flow into that level, and the charge may spread. The settings with the hole are below, and then the last cycles without it and with it.

```
ENCUT = 450
LREAL = Auto
NBANDS = 128
ISMEAR = 0
SIGMA = 0.03
METAGGA = R2SCAN
ICORELEVEL = 2
CLNT = 1
CLN = 1
CLL = 0
CLZ = 1
NELECT = 240.0

       N       E                     dE             d eps       ncg     rms          rms(c)
DAV:   6    -0.290657306193E+03   -0.26094E-04   -0.77258E-04  1704   0.940E-02    0.382E-02
DAV:   7    -0.290657319675E+03   -0.13482E-04   -0.95750E-05   968   0.446E-02
   1 F= -.29065732E+03 E0= -.29065732E+03  d E =-.173635E-25
the core state eigenenergies are
   1-  1s   -396.1396

       N       E                     dE             d eps       ncg     rms          rms(c)
DAV:  35    -0.365531856109E+03   -0.70963E-04   -0.12313E-04  1152   0.429E-02    0.554E-02
DAV:  36    -0.365531871415E+03   -0.15306E-04   -0.56224E-05   912   0.274E-02
   1 F= -.36553187E+03 E0= -.36551744E+03  d E =-.288712E-01
```

VASP's list of core levels for the supercell without the hole has it at -396.1396 eV. So the hole adds (-365.517) − (-290.657) + (-396.140) + 0.785 = -470.214 eV to the level's depth.

A hole in N2's 1s shell, on a 3×3×3 mesh. The hole pulls an empty level down to the valence top or below it, and the gap, which is negative if an empty level of one spin lies under a filled one of the other, goes from 1.61 to 0.03 eV. Electrons flow into that level, and the charge may spread. The settings with the hole are below, and then the last cycles without it and with it.

```
ENCUT = 450
LREAL = Auto
NBANDS = 128
ISMEAR = 0
SIGMA = 0.03
METAGGA = R2SCAN
ICORELEVEL = 2
CLNT = 1
CLN = 1
CLL = 0
CLZ = 1
NELECT = 240.0

       N       E                     dE             d eps       ncg     rms          rms(c)
DAV:   6    -0.290630856627E+03   -0.95875E-04   -0.81630E-04  1784   0.966E-02    0.470E-02
DAV:   7    -0.290630832974E+03    0.23653E-04   -0.11490E-04  1056   0.415E-02
   1 F= -.29063083E+03 E0= -.29063083E+03  d E =-.205181E-23
the core state eigenenergies are
   1-  1s   -392.9339

       N       E                     dE             d eps       ncg     rms          rms(c)
DAV:  59    -0.367100092587E+03   -0.66004E-03   -0.59568E-05  1040   0.329E-02    0.686E-01
DAV:  60    -0.367100113822E+03   -0.21235E-04   -0.49771E-05   912   0.255E-02
   1 F= -.36710011E+03 E0= -.36709199E+03  d E =-.162529E-01
```

VASP's list of core levels for the supercell without the hole has it at -392.9339 eV. So the hole adds (-367.092) − (-290.631) + (-392.934) + 0.785 = -468.610 eV to the level's depth.

A hole in O1's 1s shell, on a 3×3×3 mesh. The hole pulls an empty level down to the valence top or below it, and the gap, which is negative if an empty level of one spin lies under a filled one of the other, goes from 1.61 to 0.01 eV. Electrons flow into that level, and the charge may spread. The settings with the hole are below, and then the last cycles without it and with it.

```
ENCUT = 450
LREAL = Auto
NBANDS = 128
ISMEAR = 0
SIGMA = 0.03
METAGGA = R2SCAN
ICORELEVEL = 2
CLNT = 2
CLN = 1
CLL = 0
CLZ = 1
NELECT = 240.0

       N       E                     dE             d eps       ncg     rms          rms(c)
DAV:   6    -0.290807951954E+03   -0.43357E-04   -0.83805E-04  1720   0.952E-02    0.391E-02
DAV:   7    -0.290807956239E+03   -0.42853E-05   -0.10646E-04  1032   0.434E-02
   1 F= -.29080796E+03 E0= -.29080796E+03  d E =-.186232E-26
the core state eigenenergies are
  13-  1s   -523.8717

       N       E                     dE             d eps       ncg     rms          rms(c)
DAV:  24    -0.412444404890E+03    0.42167E-04   -0.32314E-05   960   0.248E-02    0.897E-02
DAV:  25    -0.412444410201E+03   -0.53112E-05   -0.34176E-05  1040   0.222E-02
   1 F= -.41244441E+03 E0= -.41244089E+03  d E =-.704310E-02
```

VASP's list of core levels for the supercell without the hole has it at -523.8717 eV. So the hole adds (-412.441) − (-290.808) + (-523.872) + 0.785 = -644.719 eV to the level's depth.

A hole in O2's 1s shell, on a 3×3×3 mesh. The settings with the hole are below, and then the last cycles without it and with it.

```
ENCUT = 450
LREAL = Auto
NBANDS = 128
ISMEAR = 0
SIGMA = 0.03
METAGGA = R2SCAN
ICORELEVEL = 2
CLNT = 2
CLN = 1
CLL = 0
CLZ = 1
NELECT = 240.0

       N       E                     dE             d eps       ncg     rms          rms(c)
DAV:   6    -0.290674438073E+03   -0.35665E-04   -0.88361E-04  2808   0.101E-01    0.396E-02
DAV:   7    -0.290674437656E+03    0.41707E-06   -0.10499E-04  1720   0.479E-02
   1 F= -.29067444E+03 E0= -.29067444E+03  d E =-.310732E-26
the core state eigenenergies are
  13-  1s   -518.0884

       N       E                     dE             d eps       ncg     rms          rms(c)
DAV:  13    -0.417350477766E+03   -0.48110E-04   -0.17818E-04  2568   0.681E-02    0.187E-02
DAV:  14    -0.417350473754E+03    0.40125E-05   -0.50673E-05  1720   0.317E-02
   1 F= -.41735047E+03 E0= -.41735047E+03  d E =-.917483E-25
```

VASP's list of core levels for the supercell without the hole has it at -518.0884 eV. So the hole adds (-417.350) − (-290.674) + (-518.088) + 0.785 = -643.979 eV to the level's depth.

| Site | Depth (eV) | Hole taken from | What it adds (eV) | Sum (eV) |
| --- | --- | --- | --- | --- |
| N1 | 396.411 | N1 | -470.214 | -73.803 |
| N2 | 393.233 | N2 | -468.610 | -75.377 |
| O1 | 524.099 | O1 | -644.719 | -120.620 |
| O2 | 518.300 | O2 | -643.979 | -125.679 |

### MnN2O6, a competing phase

Within 0.02 Å its space group is Pa-3, and its cell of 36 atoms has these vectors in Å, which fix x, y and z: a₁ = (7.5713, 0.0000, 0.0000); a₂ = (0.0000, 7.5713, 0.0000); a₃ = (0.0000, 0.0000, 7.5713). Each atom's number in VASP's tables for this cell (a supercell has its own), its site and its fractional coordinates are:

(This output is printed above, under “Field gradients and hyperfine fields at the nuclei of MnSnN6O18, polymorph S1”.)

(This table is printed above, under “Field gradients and hyperfine fields at the nuclei of MnSnN6O18, polymorph S1”.)

The ground state in r²SCAN+U, on a 3×3×3 mesh, where the highest filled level is at 1.7768 and the lowest empty one at 4.6644 eV. Its core levels, by atom, are:

```
       N       E                     dE             d eps       ncg     rms          rms(c)
DAV:  24    -0.306280756524E+03   -0.46236E-05   -0.33101E-06  2024   0.375E-02
   1 F= -.30628076E+03 E0= -.30628076E+03  d E =-.720638E-34  mag=    20.0000

the core state eigenenergies are
   1-  1s   -392.5751
   2-  1s   -392.5751
   3-  1s   -392.5751
   4-  1s   -392.5751
   5-  1s   -392.5751
   6-  1s   -392.5751
   7-  1s   -392.5751
   8-  1s   -392.5751
   9-  1s   -517.6873
  10-  1s   -517.6873
  11-  1s   -517.6873
  12-  1s   -517.6873
  13-  1s   -517.6873
  14-  1s   -517.6873
  15-  1s   -517.6873
  16-  1s   -517.6873
  17-  1s   -517.6873
  18-  1s   -517.6873
  19-  1s   -517.6873
  20-  1s   -517.6873
  21-  1s   -517.6873
  22-  1s   -517.6873
  23-  1s   -517.6873
  24-  1s   -517.6873
  25-  1s   -517.6873
  26-  1s   -517.6873
  27-  1s   -517.6873
  28-  1s   -517.6873
  29-  1s   -517.6873
  30-  1s   -517.6873
  31-  1s   -517.6873
  32-  1s   -517.6873
  33-  1s  -6471.3890  2s   -749.8484  2p   -637.0003
  34-  1s  -6471.3890  2s   -749.8484  2p   -637.0003
  35-  1s  -6471.3890  2s   -749.8484  2p   -637.0003
  36-  1s  -6471.3890  2s   -749.8484  2p   -637.0003
```

The ground state in LAK+U, on a 3×3×3 mesh, where the highest filled level is at 1.7665 and the lowest empty one at 4.7856 eV. Its core levels, by atom, are:

```
       N       E                     dE             d eps       ncg     rms          rms(c)
DAV:  25    -0.209024404275E+03   -0.13540E-05   -0.41896E-06  1888   0.241E-02
   1 F= -.20902440E+03 E0= -.20902440E+03  d E =-.165093E-19  mag=    20.0000

the core state eigenenergies are
   1-  1s   -393.1755
   2-  1s   -393.1755
   3-  1s   -393.1755
   4-  1s   -393.1755
   5-  1s   -393.1755
   6-  1s   -393.1755
   7-  1s   -393.1755
   8-  1s   -393.1755
   9-  1s   -518.4085
  10-  1s   -518.4085
  11-  1s   -518.4085
  12-  1s   -518.4085
  13-  1s   -518.4085
  14-  1s   -518.4085
  15-  1s   -518.4085
  16-  1s   -518.4085
  17-  1s   -518.4085
  18-  1s   -518.4085
  19-  1s   -518.4085
  20-  1s   -518.4085
  21-  1s   -518.4085
  22-  1s   -518.4085
  23-  1s   -518.4085
  24-  1s   -518.4085
  25-  1s   -518.4085
  26-  1s   -518.4085
  27-  1s   -518.4085
  28-  1s   -518.4085
  29-  1s   -518.4085
  30-  1s   -518.4085
  31-  1s   -518.4085
  32-  1s   -518.4085
  33-  1s  -6480.8129  2s   -754.1187  2p   -641.7844
  34-  1s  -6480.8129  2s   -754.1187  2p   -641.7844
  35-  1s  -6480.8129  2s   -754.1187  2p   -641.7844
  36-  1s  -6480.8129  2s   -754.1187  2p   -641.7844
```

A level's depth is the highest filled level less its own energy:

| Site | Shell | Depth in r²SCAN (eV) | Depth in LAK (eV) |
| --- | --- | --- | --- |
| N1 | 1s | 394.352 | 394.942 |
| O1 | 1s | 519.464 | 520.175 |
| Mn1 | 2p | 638.777 | 643.551 |

Its holes are made in a supercell of 72 atoms, in which a hole's images lie at least 10.7 Å away. The electron leaves the cell, whose charge a uniform background cancels.

The charge's images are screened by the electrons' permittivity, which r²SCAN gives, for independent particles and at zero frequency, as:

```
  frequency dependent      REAL DIELECTRIC FUNCTION (independent particle, no local field effects) density-density
     E(ev)        X           Y           Z          XY          YZ          ZX
  --------------------------------------------------------------------------------------------------------------
    0.000000    3.040837    3.040837    3.040837   -0.000000    0.000000    0.000000
```

With it, Ewald's sum for a point charge in this supercell gives 0.717 eV, which the images have taken off the hole's energy and is added back.

A hole in N1's 1s shell, on a 2×3×2 mesh, with a net moment of 40 μB before it. The net moment is held, since making a hole flips no spin. The hole pulls an empty level down to the valence top or below it, and the gap, which is negative if an empty level of one spin lies under a filled one of the other, goes from 2.87 to 0.00 eV. Electrons flow into that level, and the charge may spread. The settings with the hole are below, and then the last cycles without it and with it.

```
ENCUT = 450
LREAL = Auto
NBANDS = 271
ISMEAR = 0
SIGMA = 0.03
ISPIN = 2
LDAU = True
LDAUL = -1 -1 -1 2
LDAUU = 0.0 0.0 0.0 2.2
METAGGA = R2SCAN
ICORELEVEL = 2
CLNT = 1
CLN = 1
CLL = 0
CLZ = 1
NELECT = 488.0
NUPDOWN = 40

       N       E                     dE             d eps       ncg     rms          rms(c)
DAV:  18    -0.608041684524E+03   -0.36027E-03   -0.18988E-03 10830   0.186E-01    0.317E-02
DAV:  19    -0.608041703928E+03   -0.19404E-04   -0.59163E-04  6600   0.147E-01
   1 F= -.60804170E+03 E0= -.60804170E+03  d E =-.750477E-21  mag=    40.0008
the core state eigenenergies are
   1-  1s   -393.5295

       N       E                     dE             d eps       ncg     rms          rms(c)
DAV:  21    -0.684448924422E+03   -0.73805E-03   -0.49525E-04  8060   0.126E-01    0.249E-02
DAV:  22    -0.684448967478E+03   -0.43055E-04   -0.70366E-04  5990   0.694E-02
   1 F= -.68444897E+03 E0= -.68444238E+03  d E =-.131714E-01  mag=    40.0000
```

VASP's list of core levels for the supercell without the hole has it at -393.5295 eV. So the hole adds (-684.442) − (-608.042) + (-393.529) + 0.717 = -469.213 eV to the level's depth.

A hole in O1's 1s shell, on a 2×3×2 mesh, with a net moment of 40 μB before it. The net moment is held, since making a hole flips no spin. The hole pulls an empty level down to the valence top or below it, and the gap, which is negative if an empty level of one spin lies under a filled one of the other, goes from 2.86 to 0.04 eV. Electrons flow into that level, and the charge may spread. The settings with the hole are below, and then the last cycles without it and with it.

```
ENCUT = 450
LREAL = Auto
NBANDS = 271
ISMEAR = 0
SIGMA = 0.03
ISPIN = 2
LDAU = True
LDAUL = -1 -1 -1 2
LDAUU = 0.0 0.0 0.0 2.2
METAGGA = R2SCAN
ICORELEVEL = 2
CLNT = 2
CLN = 1
CLL = 0
CLZ = 1
NELECT = 488.0
NUPDOWN = 40

       N       E                     dE             d eps       ncg     rms          rms(c)
DAV:  19    -0.608082961948E+03   -0.38958E-04   -0.72980E-04  6710   0.169E-01    0.924E-03
DAV:  20    -0.608083016767E+03   -0.54819E-04   -0.35803E-04  6560   0.773E-02
   1 F= -.60808302E+03 E0= -.60808302E+03  d E =-.130358E-18  mag=    40.0008
the core state eigenenergies are
  17-  1s   -518.7205

       N       E                     dE             d eps       ncg     rms          rms(c)
DAV:  22    -0.734015023826E+03   -0.28791E-03   -0.15586E-04  6630   0.123E-01    0.248E-01
DAV:  23    -0.734015058223E+03   -0.34398E-04   -0.15923E-04  6620   0.191E-01
   1 F= -.73401506E+03 E0= -.73401340E+03  d E =-.331000E-02  mag=    40.0000
```

VASP's list of core levels for the supercell without the hole has it at -518.7205 eV. So the hole adds (-734.013) − (-608.083) + (-518.721) + 0.717 = -643.934 eV to the level's depth.

A hole in Mn1's 2p shell, on a 2×3×2 mesh, with a net moment of 40 μB before it. The atom's own moment goes from 4.34 to 4.07 μB. The net moment is held, since making a hole flips no spin. The settings with the hole are below, and then the last cycles without it and with it.

```
ENCUT = 450
LREAL = Auto
NBANDS = 271
ISMEAR = 0
SIGMA = 0.1
ISPIN = 2
LDAU = True
LDAUL = -1 -1 2 2
LDAUU = 0.0 0.0 2.2 2.2
METAGGA = R2SCAN
ICORELEVEL = 2
CLNT = 3
CLN = 2
CLL = 1
CLZ = 1
NELECT = 488.0
NUPDOWN = 40

       N       E                     dE             d eps       ncg     rms          rms(c)
DAV:  19    -0.608017940818E+03   -0.11582E-03   -0.47648E-04  5504   0.170E-01    0.224E-02
DAV:  20    -0.608017992369E+03   -0.51551E-04   -0.21992E-04  5320   0.704E-02
   1 F= -.60801799E+03 E0= -.60801799E+03  d E =-.380914E-23  mag=    40.0007
the core state eigenenergies are
  65-  1s  -6472.2266  2s   -750.7103  2p   -637.8586

       N       E                     dE             d eps       ncg     rms          rms(c)
DAV:  33    -0.995975034185E+03    0.32699E-03   -0.21414E-03 12576   0.275E-01    0.141E-01
DAV:  34    -0.995974979722E+03    0.54463E-04   -0.10806E-04  5432   0.129E-01
   1 F= -.99597498E+03 E0= -.99597498E+03  d E =-.517534E-10  mag=    40.0000
```

VASP's list of core levels for the supercell without the hole has it at -637.8586 eV. So the hole adds (-995.975) − (-608.018) + (-637.859) + 0.717 = -1025.099 eV to the level's depth.

| Site | Depth (eV) | Hole taken from | What it adds (eV) | Sum (eV) |
| --- | --- | --- | --- | --- |
| N1 | 394.352 | N1 | -469.213 | -74.861 |
| O1 | 519.464 | O1 | -643.934 | -124.470 |
| Mn1 | 638.777 | Mn1 | -1025.099 | -386.322 |

### SnO2, a competing phase

Within 0.02 Å its space group is P42/mnm, and its cell of 6 atoms has these vectors in Å, which fix x, y and z: a₁ = (0.0000, 0.0000, 3.2004); a₂ = (4.7469, 0.0000, 0.0000); a₃ = (0.0000, 4.7469, 0.0000). Each atom's number in VASP's tables for this cell (a supercell has its own), its site and its fractional coordinates are:

```
  1 O1    0.50000 0.19420 0.80580
  2 O1    0.50000 0.80580 0.19420
  3 O1    0.00000 0.30580 0.30580
  4 O1    0.00000 0.69420 0.69420
  5 Sn1   0.50000 0.50000 0.50000
  6 Sn1   0.00000 0.00000 0.00000
```

| Site | Atoms in the cell | Neighbours (within 1.2 times either atom's nearest, as they are or scaled by covalent radii, with no atom but hydrogen between; a cation among anions lists only those) |
| --- | --- | --- |
| O1 | 4 | 3 Sn at 2.05–2.06 Å |
| Sn1 | 2 | 6 O at 2.05–2.06 Å |

The ground state in r²SCAN, on a 7×5×5 mesh, where the highest filled level is at 4.4799 and the lowest empty one at 6.2854 eV. Its core levels, by atom, are:

```
       N       E                     dE             d eps       ncg     rms          rms(c)
DAV:   8    -0.847728355569E+02   -0.11978E-06   -0.76472E-06  2240   0.509E-02
   1 F= -.84772836E+02 E0= -.84772836E+02  d E =-.138718E-11

the core state eigenenergies are
   1-  1s   -512.6736
   2-  1s   -512.6736
   3-  1s   -512.6736
   4-  1s   -512.6736
   5-  1s -29114.7545  2s  -4411.3509  2p  -3965.1595  3s   -853.6420  3p   -706.6169
       3d   -480.3347  4s   -131.0552  4p    -86.1536
   6-  1s -29114.7545  2s  -4411.3509  2p  -3965.1595  3s   -853.6420  3p   -706.6169
       3d   -480.3347  4s   -131.0552  4p    -86.1536
```

The ground state in LAK, on a 7×5×5 mesh, where the highest filled level is at 4.6743 and the lowest empty one at 6.7402 eV. Its core levels, by atom, are:

```
       N       E                     dE             d eps       ncg     rms          rms(c)
DAV:  11     0.255734927092E+02    0.42162E-06   -0.41124E-07  1320   0.157E-02
   1 F= 0.25573493E+02 E0= 0.25573493E+02  d E =-.381065E-18

the core state eigenenergies are
   1-  1s   -513.0731
   2-  1s   -513.0731
   3-  1s   -513.0731
   4-  1s   -513.0731
   5-  1s -29136.6288  2s  -4423.3616  2p  -3978.2024  3s   -858.1566  3p   -711.2180
       3d   -485.4260  4s   -132.9566  4p    -87.9420
   6-  1s -29136.6288  2s  -4423.3616  2p  -3978.2024  3s   -858.1566  3p   -711.2180
       3d   -485.4260  4s   -132.9566  4p    -87.9420
```

A level's depth is the highest filled level less its own energy:

| Site | Shell | Depth in r²SCAN (eV) | Depth in LAK (eV) |
| --- | --- | --- | --- |
| O1 | 1s | 517.154 | 517.747 |
| Sn1 | 3d | 484.815 | 490.100 |

Its holes are made in a supercell of 48 atoms, in which a hole's images lie at least 9.3 Å away. The electron leaves the cell, whose charge a uniform background cancels.

The charge's images are screened by the electrons' permittivity, which r²SCAN gives, for independent particles and at zero frequency, as:

```
  frequency dependent      REAL DIELECTRIC FUNCTION (independent particle, no local field effects) density-density
     E(ev)        X           Y           Z          XY          YZ          ZX
  --------------------------------------------------------------------------------------------------------------
    0.000000    3.743917    3.743917    4.075145   -0.000000    0.000000    0.000000
```

With it, Ewald's sum for a point charge in this supercell gives 0.649 eV, which the images have taken off the hole's energy and is added back.

A hole in O1's 1s shell, on a 3×3×3 mesh. The settings with the hole are below, and then the last cycles without it and with it.

```
ENCUT = 450
LREAL = Auto
NBANDS = 136
ISMEAR = 0
SIGMA = 0.03
METAGGA = R2SCAN
ICORELEVEL = 2
CLNT = 1
CLN = 1
CLL = 0
CLZ = 1
NELECT = 256.0

       N       E                     dE             d eps       ncg     rms          rms(c)
DAV:  11    -0.679901406664E+03    0.24727E-03   -0.14193E-03  3088   0.204E-01    0.941E-03
DAV:  12    -0.679901409424E+03   -0.27608E-05   -0.65444E-05  1472   0.314E-02
   1 F= -.67990141E+03 E0= -.67990141E+03  d E =-.108927E-11
the core state eigenenergies are
   1-  1s   -513.5929

       N       E                     dE             d eps       ncg     rms          rms(c)
DAV:  12    -0.811840183553E+03    0.81058E-04   -0.73631E-04  2216   0.106E-01    0.378E-02
DAV:  13    -0.811840203250E+03   -0.19698E-04   -0.17426E-04  1672   0.489E-02
   1 F= -.81184020E+03 E0= -.81184020E+03  d E =-.249959E-17
```

VASP's list of core levels for the supercell without the hole has it at -513.5929 eV. So the hole adds (-811.840) − (-679.901) + (-513.593) + 0.649 = -644.883 eV to the level's depth.

A hole in Sn1's 3d shell, on a 3×3×3 mesh. The settings with the hole are below, and then the last cycles without it and with it.

```
ENCUT = 450
LREAL = Auto
NBANDS = 141
ISMEAR = 0
SIGMA = 0.03
NELECT = 266.0
METAGGA = R2SCAN
ICORELEVEL = 2
CLNT = 2
CLN = 3
CLL = 2
CLZ = 1

       N       E                     dE             d eps       ncg     rms          rms(c)
DAV:   7    -0.679793665553E+03    0.76744E-03   -0.40463E-03  3534   0.297E-01    0.826E-02
DAV:   8    -0.679793650369E+03    0.15183E-04   -0.17562E-04  2160   0.706E-02
   1 F= -.67979365E+03 E0= -.67979365E+03  d E =-.447355E-11
the core state eigenenergies are
  33-  1s -29115.5517  2s  -4412.1480  2p  -3965.9567  3s   -854.4396  3p   -707.4145
       3d   -481.1323  4s   -131.8533  4p    -86.9517

       N       E                     dE             d eps       ncg     rms          rms(c)
DAV:  14    -0.932376616464E+03    0.70048E-04   -0.21203E-04  2472   0.642E-02    0.838E-02
DAV:  15    -0.932376583302E+03    0.33162E-04   -0.42827E-05  1480   0.702E-02
   1 F= -.93237658E+03 E0= -.93237658E+03  d E =-.163928E-12
```

VASP's list of core levels for the supercell without the hole has it at -481.1323 eV. So the hole adds (-932.377) − (-679.794) + (-481.132) + 0.649 = -733.067 eV to the level's depth.

| Site | Depth (eV) | Hole taken from | What it adds (eV) | Sum (eV) |
| --- | --- | --- | --- | --- |
| O1 | 517.154 | O1 | -644.883 | -127.730 |
| Sn1 | 484.815 | Sn1 | -733.067 | -248.252 |

### Shifts

The mean of N's sums in N2O5, weighted by atoms, is -74.590 eV. So N1's line lies at -75.232 − (-74.590) = -0.64 eV from it. The column without the hole is the same difference of the depths alone, and the error bar is how much that changes in LAK.

| Element | Reference | Mean of its sums (eV) |
| --- | --- | --- |
| N | N2O5 | -74.590 |
| O | N2O5 | -123.655 |
| Mn | MnN2O6 | -386.322 |
| Sn | SnO2 | -248.252 |

| Line | Phase | Site | Atoms | Reference | Shift (eV) | That shell's level, without the hole (eV) | Own hole |
| --- | --- | --- | --- | --- | --- | --- | --- |
| N 1s | S1 | N1 | 3 | N2O5 | -0.64 ± 0.18 | -0.80 | yes |
| N 1s | S1 | N2 | 3 | N2O5 | -0.64 ± 0.18 | -0.80 | no |
| N 1s | N2O5 | N1 | 2 | N2O5 | +0.79 ± 0.04 | +1.59 | yes |
| N 1s | N2O5 | N2 | 2 | N2O5 | -0.79 ± 0.04 | -1.59 | yes |
| N 1s | MnN2O6 | N1 | 8 | N2O5 | -0.27 ± 0.13 | -0.47 | yes |
| O 1s | S1 | O1 | 3 | N2O5 | -1.23 ± 0.14 | -1.39 | no |
| O 1s | S1 | O2 | 3 | N2O5 | -1.21 ± 0.14 | -1.37 | no |
| O 1s | S1 | O3 | 3 | N2O5 | -1.23 ± 0.14 | -1.39 | yes |
| O 1s | S1 | O4 | 3 | N2O5 | -1.23 ± 0.14 | -1.39 | no |
| O 1s | S1 | O5 | 3 | N2O5 | -1.21 ± 0.15 | -1.14 | yes |
| O 1s | S1 | O6 | 3 | N2O5 | -1.24 ± 0.15 | -1.18 | no |
| O 1s | N2O5 | O1 | 4 | N2O5 | +3.04 ± 0.01 | +3.48 | yes |
| O 1s | N2O5 | O2 | 6 | N2O5 | -2.02 ± 0.01 | -2.32 | yes |
| O 1s | MnN2O6 | O1 | 24 | N2O5 | -0.81 ± 0.09 | -1.16 | yes |
| O 1s | SnO2 | O1 | 4 | N2O5 | -4.07 ± 0.92 | -3.47 | yes |
| Mn 2p | S1 | Mn1 | 1 | MnN2O6 | -0.49 ± <0.01 | -0.24 | yes |
| Sn 3d | S1 | Sn1 | 1 | SnO2 | +1.87 ± 0.03 | +1.84 | yes |

Where a hole closes the gap in one of two crystals that are compared, that crystal's correction for images is added to the ± of that line's shifts and spacings, and where it does in both, the difference between their corrections is.

The spacing of two elements' lines needs no valence top, and no correction for images while both holes stay compact, so its change from a competing phase is the surer mark. Its error bar is how much the same change, taken from the depths alone, differs in LAK.

| Lines | Phase | Competing phase | Difference of the mean sums (eV) | The same in the competing phase (eV) | Change (eV) |
| --- | --- | --- | --- | --- | --- |
| O 1s − N 1s | S1 | N2O5 | -49.650 | -49.065 | -0.58 ± 0.17 |
| O 1s − N 1s | S1 | MnN2O6 | -49.650 | -49.609 | -0.04 ± 0.06 |
| Mn 2p − N 1s | S1 | MnN2O6 | -311.583 | -311.460 | -0.12 ± 0.07 |
| Mn 2p − O 1s | S1 | MnN2O6 | -261.933 | -261.852 | -0.08 ± 0.07 |
| Sn 3d − O 1s | S1 | SnO2 | -121.501 | -120.522 | -0.98 ± 0.75 |

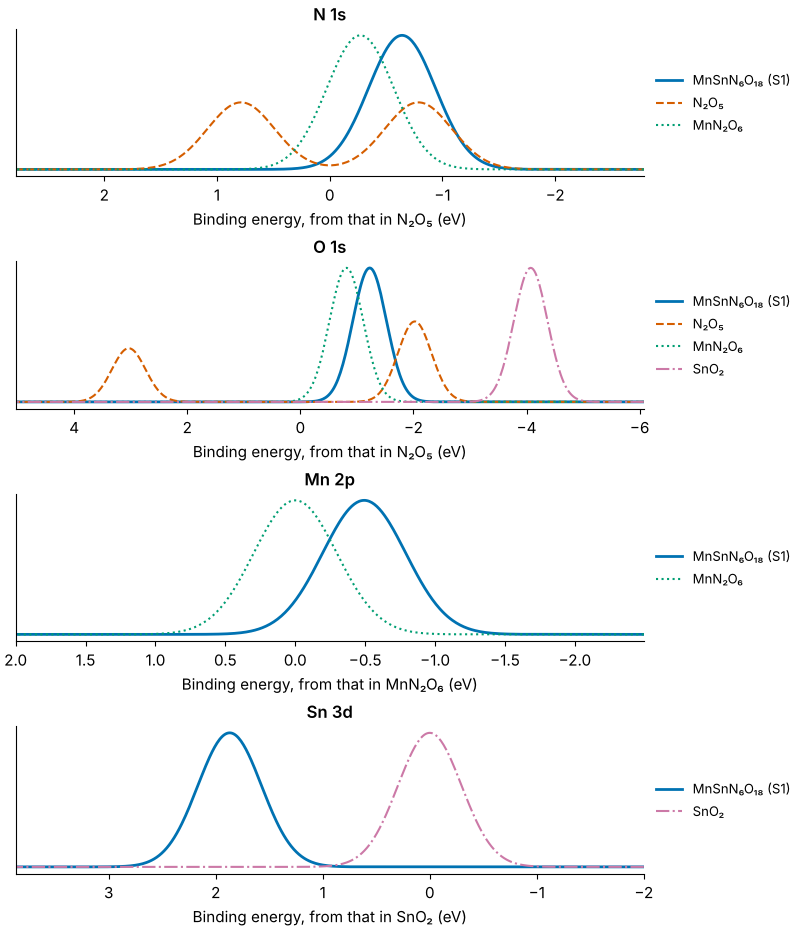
The core-level photoemission lines of MnSnN6O18 (S1) and of its competing phases, with a core hole, in r²SCAN+U. Each crystal's energies are counted from its own valence top, or Fermi level if it has no gap, so unless both are metals, an offset between two crystals' lines includes the difference between those zeros. Each panel's zero is the mean line of the phase that its axis names. Lines are drawn 0.7 eV wide, without spin–orbit partners or satellites.


Each is the whole time from the start to the converged result. Like runs can differ several times over from one machine to another.

```
```

Further known sources of error: a numerical error that none of the above covers.

## Valence photoemission of MnSnN6O18, polymorph S1

An X-ray ejects a valence electron from close to a nucleus, where its orbital is much as in the free atom. So the spectrum is the density of filled states, with each element's s, p, d and f parts weighted by that atomic shell's cross-section: I(E) = Σ (σ/s) × D(E), with s the share that is explained below. The weights fall at different rates as the photons harden, so two photon energies tell the orbitals apart.

The states are from r²SCAN+U, at a cutoff of 500 eV, on the structure that r²SCAN+rVV10 relaxed, and are repeated in LAK, a meta-GGA of another design, for an error bar. Their energies are Kohn–Sham levels, which put localised bands at too small a binding energy. Spin–orbit splitting, satellites, lifetimes and the angle of emission are left out. Spectra are broadened to 0.6 eV at half height.

A cross-section is for a whole electron, while D(E) counts only the part of each state that lies inside the atoms' spheres. So each cross-section is divided by the share of the free atom's orbital that lies inside the same sphere. That is rough where the share is small, as for a cation's empty outer shells.

Nothing bound by more than 34 eV is shown.

Polymorph S1 has the space group P3 and 26 atoms in its cell.

Spins in S1 are parallel (ferromagnetic), as relaxed, which need not be the lowest order; in MnN2O6 are parallel (ferromagnetic), as relaxed, which need not be the lowest order. U − J is 2.2 eV on Mn (set by HSE06's moment), in r²SCAN and LAK alike. The orbitals' filling isn't controlled, so a shell that can be filled in several ways need not be in the lowest, or in the same one in every run.

For reference, N2O5, MnN2O6 and SnO2 are relaxed in the same way and put through the same calculation. They made up the lowest mixture of competing phases at 0 K in the learned potential of the structure search. DFT may favour another mixture, so a sample that split could hold other phases, with other spectra.

The cross-sections are calculated for free atoms in their ground configurations, in the Hartree–Fock–Slater model, without relativity. For each electron of a shell l they are σ = (4π²αω/3)[l R(l − 1)² + (l + 1) R(l + 1)²]/(2l + 1), with R the radial dipole integral to the continuum. Each orbital is given the cross-section of the element's outermost shell of that kind. Where the filled s or p shell beneath is in the valence too, states within 6 eV of that deep band's peak are given the deep shell's cross-section instead. A d or f part with no such shell in the valence is mostly the neighbours' tails, and gets no weight.

| Shell | Level in the free atom (eV) | Barns per electron at 1.5 keV | Barns per electron at 6 keV | Radius set for the sphere (Å) | Share inside it |
| --- | --- | --- | --- | --- | --- |
| N 2s | -23.1 | 576 | 10.3 | 0.85 | 0.757 |
| N 2p | -11.5 | 28.1 | 0.124 | 0.85 | 0.681 |
| O 2s | -29.2 | 934 | 18.3 | 0.85 | 0.85 |
| O 2p | -14.2 | 63.5 | 0.31 | 0.85 | 0.778 |
| Mn 4p | -3.6 | 81 | 1.36 | 1.39 | 0.135 |
| Mn 3d | -12.1 | 278 | 1.03 | 1.39 | 0.973 |
| Sn 5s | -12.5 | 621 | 42.6 | 1.39 | 0.665 |
| Sn 5p | -6.0 | 393 | 17.3 | 1.39 | 0.398 |
| Sn 4d | -34.4 | 3640 | 48 | 1.39 | 0.995 |
| Mn 4s | -7.2 | 308 | 14.9 | 1.39 | 0.402 |

### MnSnN6O18, polymorph S1

In r²SCAN+U, on a 6×4×4 mesh, the highest filled level is at 1.7223 eV. The settings and the last cycles are below, and then, as a sample of VASP's projections, those of the highest filled band of spin up at the first k-point. The atoms are 6 N, 18 O, 1 Mn, 1 Sn, in that order.

```
ENCUT = 500
ISMEAR = 0
SIGMA = 0.03
ISPIN = 2
LDAU = True
LDAUL = -1 -1 2 -1
LDAUU = 0.0 0.0 2.2 0.0
METAGGA = R2SCAN
LORBIT = 1
RWIGS = 0.85 0.85 1.39 1.39

       N       E                     dE             d eps       ncg     rms          rms(c)
DAV:  18    -0.217484714694E+03    0.36394E-04   -0.92396E-05  8477   0.139E-01    0.170E-02
DAV:  19    -0.217484708439E+03    0.62546E-05   -0.19571E-05  6182   0.120E-01
   1 F= -.21748471E+03 E0= -.21748471E+03  d E =-.999197E-19  mag=     5.0002

band    86 # energy    1.70041934 # occ.  1.00000000
ion      s     py     pz     px    dxy    dyz    dz2    dxz  x2-y2  fy3x2   fxyz   fyz2    fz3   fxz2   fzx2    fx3    tot
    1  0.000  0.000  0.000  0.000  0.000  0.000  0.000  0.000  0.000  0.000  0.000  0.000  0.000  0.000  0.000  0.000  0.001
    2  0.000  0.000  0.002  0.001  0.000  0.000  0.000  0.000  0.001  0.000  0.000  0.000  0.000  0.000  0.000  0.001  0.008
    3  0.000  0.001  0.001  0.000  0.000  0.000  0.000  0.000  0.000  0.000  0.000  0.000  0.000  0.000  0.000  0.001  0.003
    4  0.000  0.000  0.001  0.000  0.000  0.000  0.000  0.000  0.000  0.000  0.000  0.000  0.000  0.000  0.000  0.000  0.002
    5  0.000  0.000  0.000  0.000  0.000  0.000  0.000  0.000  0.000  0.000  0.000  0.000  0.000  0.000  0.000  0.000  0.001
    6  0.000  0.000  0.002  0.001  0.001  0.000  0.000  0.000  0.001  0.000  0.000  0.000  0.000  0.000  0.000  0.001  0.006
    7  0.000  0.000  0.000  0.003  0.000  0.000  0.000  0.000  0.000  0.000  0.000  0.000  0.000  0.000  0.000  0.000  0.003
    8  0.000  0.013  0.001  0.006  0.000  0.000  0.000  0.000  0.000  0.000  0.000  0.000  0.000  0.000  0.000  0.000  0.021
    9  0.002  0.078  0.006  0.013  0.000  0.000  0.000  0.000  0.000  0.000  0.000  0.000  0.000  0.000  0.000  0.000  0.099
   10  0.000  0.002  0.001  0.003  0.000  0.000  0.000  0.000  0.000  0.000  0.000  0.000  0.000  0.000  0.000  0.000  0.005
   11  0.000  0.004  0.002  0.000  0.000  0.000  0.000  0.000  0.000  0.000  0.000  0.000  0.000  0.000  0.000  0.000  0.006
   12  0.000  0.014  0.003  0.001  0.000  0.000  0.000  0.000  0.000  0.000  0.000  0.000  0.000  0.000  0.000  0.000  0.019
   13  0.000  0.008  0.000  0.005  0.000  0.000  0.000  0.000  0.000  0.000  0.000  0.000  0.000  0.000  0.000  0.000  0.013
   14  0.001  0.001  0.002  0.025  0.000  0.000  0.000  0.000  0.000  0.000  0.000  0.000  0.000  0.000  0.000  0.000  0.030
   15  0.003  0.064  0.006  0.010  0.000  0.000  0.000  0.000  0.000  0.000  0.000  0.000  0.000  0.000  0.000  0.000  0.083
   16  0.000  0.007  0.004  0.007  0.000  0.000  0.000  0.000  0.000  0.000  0.000  0.000  0.000  0.000  0.000  0.000  0.018
   17  0.000  0.007  0.001  0.002  0.000  0.000  0.000  0.000  0.000  0.000  0.000  0.000  0.000  0.000  0.000  0.000  0.011
   18  0.000  0.004  0.000  0.002  0.000  0.000  0.000  0.000  0.000  0.000  0.000  0.000  0.000  0.000  0.000  0.000  0.006
   19  0.000  0.009  0.000  0.000  0.000  0.000  0.000  0.000  0.000  0.000  0.000  0.000  0.000  0.000  0.000  0.000  0.009
   20  0.000  0.001  0.000  0.003  0.000  0.000  0.000  0.000  0.000  0.000  0.000  0.000  0.000  0.000  0.000  0.000  0.004
   21  0.000  0.000  0.000  0.001  0.000  0.000  0.000  0.000  0.000  0.000  0.000  0.000  0.000  0.000  0.000  0.000  0.001
   22  0.001  0.001  0.003  0.025  0.000  0.000  0.000  0.000  0.000  0.000  0.000  0.000  0.000  0.000  0.000  0.000  0.030
   23  0.000  0.002  0.007  0.034  0.000  0.000  0.000  0.000  0.000  0.000  0.000  0.000  0.000  0.000  0.000  0.000  0.044
   24  0.000  0.006  0.000  0.019  0.000  0.000  0.000  0.000  0.000  0.000  0.000  0.000  0.000  0.000  0.000  0.000  0.025
   25  0.000  0.000  0.000  0.000  0.074  0.281  0.000  0.014  0.076  0.000  0.000  0.000  0.000  0.000  0.000  0.000  0.446
   26  0.000  0.000  0.000  0.002  0.000  0.000  0.000  0.000  0.000  0.000  0.000  0.000  0.000  0.000  0.000  0.000  0.002
tot    0.008  0.223  0.043  0.162  0.076  0.283  0.000  0.015  0.080  0.000  0.000  0.000  0.000  0.000  0.000  0.004  0.896
```

In LAK+U, on a 6×4×4 mesh, the highest filled level is at 1.7425 eV. The settings and the last cycles are below, and then, as a sample of VASP's projections, those of the highest filled band of spin up at the first k-point. The atoms are 6 N, 18 O, 1 Mn, 1 Sn, in that order.

```
ENCUT = 500
ISMEAR = 0
SIGMA = 0.03
ISPIN = 2
LDAU = True
LDAUL = -1 -1 2 -1
LDAUU = 0.0 0.0 2.2 0.0
METAGGA = LAK
LORBIT = 1
RWIGS = 0.85 0.85 1.39 1.39

       N       E                     dE             d eps       ncg     rms          rms(c)
DAV:  19    -0.122477718221E+03   -0.68073E-04   -0.20825E-05  6792   0.115E-01    0.116E-02
DAV:  20    -0.122477731077E+03   -0.12856E-04   -0.11798E-05  5750   0.857E-02
   1 F= -.12247773E+03 E0= -.12247773E+03  d E =-.873298E-27  mag=     5.0003

band    86 # energy    1.72076730 # occ.  1.00000000
ion      s     py     pz     px    dxy    dyz    dz2    dxz  x2-y2  fy3x2   fxyz   fyz2    fz3   fxz2   fzx2    fx3    tot
    1  0.000  0.000  0.000  0.000  0.000  0.000  0.000  0.000  0.000  0.000  0.000  0.000  0.000  0.000  0.000  0.000  0.001
    2  0.000  0.000  0.000  0.000  0.000  0.000  0.000  0.000  0.001  0.000  0.000  0.000  0.000  0.000  0.000  0.000  0.002
    3  0.000  0.002  0.002  0.000  0.001  0.000  0.000  0.000  0.001  0.000  0.000  0.000  0.000  0.000  0.000  0.002  0.008
    4  0.000  0.001  0.002  0.000  0.001  0.000  0.000  0.000  0.000  0.000  0.000  0.000  0.000  0.000  0.000  0.001  0.006
    5  0.000  0.000  0.001  0.000  0.000  0.000  0.000  0.000  0.000  0.000  0.000  0.000  0.000  0.000  0.000  0.000  0.002
    6  0.000  0.000  0.000  0.000  0.000  0.000  0.000  0.000  0.000  0.000  0.000  0.000  0.000  0.000  0.000  0.001  0.002
    7  0.000  0.000  0.001  0.001  0.000  0.000  0.000  0.000  0.000  0.000  0.000  0.000  0.000  0.000  0.000  0.000  0.003
    8  0.000  0.006  0.001  0.005  0.000  0.000  0.000  0.000  0.000  0.000  0.000  0.000  0.000  0.000  0.000  0.000  0.012
    9  0.001  0.030  0.002  0.006  0.000  0.000  0.000  0.000  0.000  0.000  0.000  0.000  0.000  0.000  0.000  0.000  0.040
   10  0.000  0.005  0.002  0.003  0.000  0.000  0.000  0.000  0.000  0.000  0.000  0.000  0.000  0.000  0.000  0.000  0.010
   11  0.000  0.012  0.004  0.001  0.000  0.000  0.000  0.000  0.000  0.000  0.000  0.000  0.000  0.000  0.000  0.000  0.017
   12  0.000  0.034  0.007  0.003  0.000  0.000  0.000  0.000  0.000  0.000  0.000  0.000  0.000  0.000  0.000  0.000  0.044
   13  0.000  0.007  0.002  0.005  0.000  0.000  0.000  0.000  0.000  0.000  0.000  0.000  0.000  0.000  0.000  0.000  0.014
   14  0.002  0.002  0.006  0.085  0.000  0.000  0.000  0.000  0.000  0.000  0.000  0.000  0.000  0.000  0.000  0.000  0.096
   15  0.001  0.022  0.001  0.004  0.000  0.000  0.000  0.000  0.000  0.000  0.000  0.000  0.000  0.000  0.000  0.000  0.029
   16  0.000  0.003  0.001  0.003  0.000  0.000  0.000  0.000  0.000  0.000  0.000  0.000  0.000  0.000  0.000  0.000  0.007
   17  0.000  0.001  0.000  0.001  0.000  0.000  0.000  0.000  0.000  0.000  0.000  0.000  0.000  0.000  0.000  0.000  0.002
   18  0.000  0.007  0.001  0.003  0.000  0.000  0.000  0.000  0.000  0.000  0.000  0.000  0.000  0.000  0.000  0.000  0.011
   19  0.000  0.024  0.000  0.000  0.000  0.000  0.000  0.000  0.000  0.000  0.000  0.000  0.000  0.000  0.000  0.000  0.024
   20  0.000  0.001  0.000  0.003  0.000  0.000  0.000  0.000  0.000  0.000  0.000  0.000  0.000  0.000  0.000  0.000  0.005
   21  0.000  0.000  0.000  0.003  0.000  0.000  0.000  0.000  0.000  0.000  0.000  0.000  0.000  0.000  0.000  0.000  0.004
   22  0.002  0.002  0.006  0.071  0.000  0.000  0.000  0.000  0.000  0.000  0.000  0.000  0.000  0.000  0.000  0.000  0.082
   23  0.000  0.001  0.002  0.010  0.000  0.000  0.000  0.000  0.000  0.000  0.000  0.000  0.000  0.000  0.000  0.000  0.013
   24  0.000  0.002  0.000  0.006  0.000  0.000  0.000  0.000  0.000  0.000  0.000  0.000  0.000  0.000  0.000  0.000  0.008
   25  0.000  0.000  0.000  0.000  0.153  0.201  0.000  0.099  0.000  0.000  0.000  0.000  0.000  0.000  0.000  0.000  0.453
   26  0.000  0.001  0.000  0.001  0.000  0.000  0.000  0.000  0.000  0.000  0.000  0.000  0.000  0.000  0.000  0.000  0.002
tot    0.008  0.163  0.042  0.216  0.157  0.203  0.000  0.100  0.002  0.000  0.000  0.000  0.000  0.000  0.001  0.004  0.897
```

The filled states of r²SCAN+U, per eV and atom, summed from VASP's projections with a Gaussian of standard deviation 0.15 eV, and the two spectra in barns per eV and atom, are below. Rows with next to no filled states are left out.

| Binding energy (eV) | N s | N p | N d | N f | O s | O p | O d | Mn p | Mn d | Sn s | Sn p | Sn d | At 1.5 keV | At 6 keV |
| --- | --- | --- | --- | --- | --- | --- | --- | --- | --- | --- | --- | --- | --- | --- |
| -0.4 | 0.000 | 0.000 | 0.000 | 0.000 | 0.000 | 0.001 | 0.000 | 0.000 | 0.001 | 0.000 | 0.000 | 0.000 | 4.19 | 0.0226 |
| -0.2 | 0.000 | 0.000 | 0.000 | 0.000 | 0.000 | 0.018 | 0.000 | 0.000 | 0.021 | 0.000 | 0.000 | 0.000 | 12.7 | 0.0691 |
| 0.0 | 0.000 | 0.002 | 0.001 | 0.001 | 0.002 | 0.070 | 0.000 | 0.000 | 0.086 | 0.000 | 0.000 | 0.000 | 21 | 0.115 |
| 0.2 | 0.000 | 0.001 | 0.001 | 0.001 | 0.001 | 0.052 | 0.000 | 0.000 | 0.065 | 0.000 | 0.000 | 0.000 | 19.3 | 0.107 |
| 0.4 | 0.000 | 0.000 | 0.000 | 0.000 | 0.000 | 0.008 | 0.000 | 0.000 | 0.009 | 0.000 | 0.000 | 0.000 | 11.6 | 0.069 |
| 0.6 | 0.000 | 0.000 | 0.000 | 0.000 | 0.000 | 0.018 | 0.000 | 0.000 | 0.001 | 0.000 | 0.000 | 0.000 | 12.3 | 0.0916 |
| 0.8 | 0.000 | 0.000 | 0.001 | 0.002 | 0.001 | 0.175 | 0.000 | 0.001 | 0.006 | 0.000 | 0.000 | 0.001 | 27.4 | 0.217 |
| 1.0 | 0.000 | 0.001 | 0.004 | 0.006 | 0.002 | 0.457 | 0.000 | 0.002 | 0.028 | 0.000 | 0.002 | 0.002 | 47.1 | 0.38 |
| 1.2 | 0.000 | 0.001 | 0.005 | 0.005 | 0.002 | 0.463 | 0.000 | 0.001 | 0.060 | 0.001 | 0.002 | 0.001 | 57 | 0.468 |
| 1.4 | 0.000 | 0.001 | 0.005 | 0.003 | 0.002 | 0.328 | 0.000 | 0.001 | 0.067 | 0.002 | 0.002 | 0.001 | 54.9 | 0.454 |
| 1.6 | 0.000 | 0.001 | 0.005 | 0.002 | 0.001 | 0.221 | 0.000 | 0.000 | 0.073 | 0.002 | 0.001 | 0.000 | 51.3 | 0.404 |
| 1.8 | 0.000 | 0.001 | 0.007 | 0.001 | 0.001 | 0.241 | 0.000 | 0.000 | 0.095 | 0.001 | 0.000 | 0.001 | 54.4 | 0.391 |
| 2.0 | 0.000 | 0.002 | 0.014 | 0.002 | 0.001 | 0.457 | 0.001 | 0.001 | 0.053 | 0.001 | 0.001 | 0.002 | 63.6 | 0.448 |
| 2.2 | 0.000 | 0.005 | 0.021 | 0.002 | 0.002 | 0.653 | 0.001 | 0.002 | 0.036 | 0.000 | 0.001 | 0.003 | 74.3 | 0.55 |
| 2.4 | 0.000 | 0.006 | 0.021 | 0.002 | 0.003 | 0.645 | 0.001 | 0.002 | 0.034 | 0.000 | 0.001 | 0.004 | 81.5 | 0.643 |
| 2.6 | 0.000 | 0.006 | 0.021 | 0.002 | 0.004 | 0.624 | 0.001 | 0.002 | 0.035 | 0.000 | 0.002 | 0.004 | 84.7 | 0.704 |
| 2.8 | 0.000 | 0.007 | 0.023 | 0.001 | 0.004 | 0.647 | 0.001 | 0.003 | 0.038 | 0.000 | 0.002 | 0.004 | 84.8 | 0.734 |
| 3.0 | 0.001 | 0.008 | 0.022 | 0.001 | 0.005 | 0.619 | 0.001 | 0.005 | 0.039 | 0.000 | 0.002 | 0.003 | 81.3 | 0.745 |
| 3.2 | 0.001 | 0.007 | 0.018 | 0.001 | 0.004 | 0.494 | 0.001 | 0.004 | 0.031 | 0.000 | 0.002 | 0.003 | 74.9 | 0.752 |
| 3.4 | 0.000 | 0.007 | 0.014 | 0.001 | 0.004 | 0.386 | 0.001 | 0.003 | 0.026 | 0.000 | 0.002 | 0.005 | 67.9 | 0.768 |
| 3.6 | 0.000 | 0.006 | 0.011 | 0.000 | 0.004 | 0.296 | 0.001 | 0.002 | 0.030 | 0.000 | 0.003 | 0.004 | 61.4 | 0.814 |
| 3.8 | 0.000 | 0.006 | 0.008 | 0.000 | 0.006 | 0.218 | 0.001 | 0.001 | 0.030 | 0.000 | 0.009 | 0.002 | 58.6 | 0.954 |
| 4.0 | 0.001 | 0.011 | 0.012 | 0.000 | 0.010 | 0.314 | 0.001 | 0.001 | 0.024 | 0.000 | 0.022 | 0.001 | 57.5 | 1.09 |
| 4.2 | 0.001 | 0.009 | 0.010 | 0.000 | 0.008 | 0.254 | 0.001 | 0.001 | 0.021 | 0.000 | 0.018 | 0.000 | 45.9 | 0.922 |
| 4.4 | 0.000 | 0.002 | 0.003 | 0.000 | 0.002 | 0.065 | 0.000 | 0.000 | 0.008 | 0.000 | 0.004 | 0.000 | 25.6 | 0.543 |
| 4.6 | 0.000 | 0.000 | 0.000 | 0.000 | 0.000 | 0.006 | 0.000 | 0.000 | 0.001 | 0.001 | 0.000 | 0.000 | 15.2 | 0.447 |
| 4.8 | 0.000 | 0.003 | 0.001 | 0.000 | 0.005 | 0.026 | 0.000 | 0.000 | 0.000 | 0.008 | 0.000 | 0.000 | 22.2 | 0.848 |
| 5.0 | 0.001 | 0.011 | 0.002 | 0.000 | 0.018 | 0.083 | 0.001 | 0.000 | 0.001 | 0.025 | 0.000 | 0.000 | 32.2 | 1.27 |
| 5.2 | 0.001 | 0.007 | 0.002 | 0.000 | 0.012 | 0.055 | 0.001 | 0.000 | 0.000 | 0.016 | 0.000 | 0.000 | 27.4 | 1.08 |
| 5.4 | 0.000 | 0.001 | 0.000 | 0.000 | 0.002 | 0.007 | 0.000 | 0.000 | 0.000 | 0.002 | 0.000 | 0.000 | 12.9 | 0.51 |
| 7.4 | 0.000 | 0.006 | 0.000 | 0.000 | 0.005 | 0.013 | 0.000 | 0.000 | 0.000 | 0.000 | 0.000 | 0.000 | 36.8 | 0.617 |
| 7.6 | 0.003 | 0.071 | 0.000 | 0.000 | 0.057 | 0.155 | 0.004 | 0.001 | 0.001 | 0.000 | 0.000 | 0.000 | 98.4 | 1.65 |
| 7.8 | 0.007 | 0.195 | 0.000 | 0.001 | 0.152 | 0.423 | 0.012 | 0.002 | 0.003 | 0.000 | 0.001 | 0.001 | 155 | 2.58 |
| 8.0 | 0.005 | 0.179 | 0.000 | 0.001 | 0.117 | 0.350 | 0.010 | 0.002 | 0.003 | 0.001 | 0.001 | 0.001 | 153 | 2.52 |
| 8.2 | 0.002 | 0.164 | 0.000 | 0.001 | 0.047 | 0.214 | 0.008 | 0.001 | 0.001 | 0.000 | 0.001 | 0.001 | 118 | 1.86 |
| 8.4 | 0.002 | 0.234 | 0.000 | 0.001 | 0.046 | 0.267 | 0.011 | 0.001 | 0.002 | 0.000 | 0.001 | 0.002 | 101 | 1.52 |
| 8.6 | 0.002 | 0.231 | 0.000 | 0.001 | 0.053 | 0.285 | 0.011 | 0.001 | 0.003 | 0.000 | 0.001 | 0.003 | 106 | 1.59 |
| 8.8 | 0.003 | 0.210 | 0.000 | 0.001 | 0.054 | 0.284 | 0.010 | 0.002 | 0.004 | 0.001 | 0.003 | 0.004 | 112 | 1.75 |
| 9.0 | 0.004 | 0.190 | 0.000 | 0.001 | 0.054 | 0.277 | 0.009 | 0.003 | 0.006 | 0.001 | 0.006 | 0.004 | 108 | 1.82 |
| 9.2 | 0.005 | 0.142 | 0.000 | 0.000 | 0.047 | 0.225 | 0.007 | 0.003 | 0.006 | 0.002 | 0.008 | 0.001 | 92.4 | 1.71 |
| 9.4 | 0.006 | 0.072 | 0.000 | 0.000 | 0.032 | 0.126 | 0.004 | 0.002 | 0.003 | 0.005 | 0.004 | 0.000 | 67.8 | 1.4 |
| 9.6 | 0.005 | 0.032 | 0.000 | 0.000 | 0.020 | 0.063 | 0.002 | 0.001 | 0.002 | 0.006 | 0.001 | 0.000 | 42.7 | 0.98 |
| 9.8 | 0.002 | 0.013 | 0.000 | 0.000 | 0.008 | 0.027 | 0.001 | 0.000 | 0.000 | 0.003 | 0.000 | 0.000 | 22.3 | 0.553 |
| 10.0 | 0.001 | 0.003 | 0.000 | 0.000 | 0.002 | 0.006 | 0.000 | 0.000 | 0.000 | 0.001 | 0.000 | 0.000 | 9.44 | 0.24 |
| 10.2 | 0.000 | 0.000 | 0.000 | 0.000 | 0.000 | 0.001 | 0.000 | 0.000 | 0.000 | 0.000 | 0.000 | 0.000 | 8.44 | 0.173 |
| 10.4 | 0.001 | 0.000 | 0.000 | 0.000 | 0.003 | 0.002 | 0.000 | 0.000 | 0.000 | 0.000 | 0.000 | 0.000 | 30.9 | 0.559 |
| 10.6 | 0.018 | 0.002 | 0.000 | 0.000 | 0.037 | 0.029 | 0.001 | 0.001 | 0.001 | 0.000 | 0.000 | 0.002 | 88.1 | 1.59 |
| 10.8 | 0.056 | 0.007 | 0.000 | 0.000 | 0.116 | 0.092 | 0.003 | 0.002 | 0.002 | 0.000 | 0.000 | 0.006 | 156 | 2.85 |
| 11.0 | 0.055 | 0.009 | 0.000 | 0.000 | 0.111 | 0.094 | 0.003 | 0.001 | 0.002 | 0.000 | 0.003 | 0.004 | 194 | 3.64 |
| 11.2 | 0.067 | 0.016 | 0.000 | 0.000 | 0.127 | 0.121 | 0.004 | 0.001 | 0.002 | 0.000 | 0.011 | 0.001 | 201 | 3.88 |
| 11.4 | 0.067 | 0.016 | 0.000 | 0.000 | 0.125 | 0.121 | 0.004 | 0.001 | 0.002 | 0.000 | 0.012 | 0.000 | 171 | 3.38 |
| 11.6 | 0.029 | 0.007 | 0.000 | 0.000 | 0.053 | 0.052 | 0.002 | 0.000 | 0.000 | 0.000 | 0.005 | 0.000 | 106 | 2.14 |
| 11.8 | 0.005 | 0.001 | 0.000 | 0.000 | 0.010 | 0.010 | 0.000 | 0.000 | 0.000 | 0.000 | 0.001 | 0.000 | 50 | 1.09 |
| 12.0 | 0.004 | 0.002 | 0.000 | 0.000 | 0.005 | 0.008 | 0.000 | 0.000 | 0.000 | 0.004 | 0.000 | 0.000 | 36.1 | 1.02 |
| 12.2 | 0.018 | 0.011 | 0.000 | 0.000 | 0.027 | 0.043 | 0.001 | 0.000 | 0.000 | 0.020 | 0.000 | 0.000 | 48.8 | 1.54 |
| 12.4 | 0.020 | 0.011 | 0.000 | 0.000 | 0.029 | 0.047 | 0.002 | 0.000 | 0.000 | 0.021 | 0.000 | 0.000 | 48.9 | 1.56 |
| 12.6 | 0.004 | 0.002 | 0.000 | 0.000 | 0.006 | 0.010 | 0.000 | 0.000 | 0.000 | 0.005 | 0.000 | 0.000 | 27.8 | 0.885 |
| 12.8 | 0.000 | 0.000 | 0.000 | 0.000 | 0.000 | 0.000 | 0.000 | 0.000 | 0.000 | 0.000 | 0.000 | 0.000 | 8.73 | 0.278 |
| 20.2 | 0.000 | 0.000 | 0.000 | 0.000 | 0.000 | 0.000 | 0.000 | 0.000 | 0.000 | 0.000 | 0.000 | 0.000 | 39.3 | 0.595 |
| 20.4 | 0.000 | 0.005 | 0.000 | 0.000 | 0.014 | 0.002 | 0.000 | 0.000 | 0.000 | 0.000 | 0.000 | 0.009 | 152 | 2.3 |
| 20.6 | 0.001 | 0.038 | 0.002 | 0.000 | 0.116 | 0.013 | 0.001 | 0.000 | 0.000 | 0.000 | 0.000 | 0.075 | 317 | 4.8 |
| 20.8 | 0.001 | 0.054 | 0.003 | 0.000 | 0.164 | 0.019 | 0.002 | 0.000 | 0.000 | 0.000 | 0.000 | 0.106 | 363 | 5.51 |
| 21.0 | 0.000 | 0.013 | 0.001 | 0.000 | 0.041 | 0.005 | 0.000 | 0.000 | 0.000 | 0.000 | 0.000 | 0.026 | 253 | 3.99 |
| 21.2 | 0.000 | 0.012 | 0.001 | 0.000 | 0.044 | 0.003 | 0.000 | 0.000 | 0.000 | 0.000 | 0.001 | 0.001 | 204 | 3.67 |
| 21.4 | 0.000 | 0.080 | 0.005 | 0.001 | 0.296 | 0.022 | 0.002 | 0.000 | 0.000 | 0.000 | 0.004 | 0.001 | 305 | 5.83 |
| 21.6 | 0.000 | 0.114 | 0.008 | 0.001 | 0.425 | 0.031 | 0.003 | 0.000 | 0.000 | 0.003 | 0.005 | 0.003 | 459 | 8.24 |
| 21.8 | 0.000 | 0.050 | 0.003 | 0.000 | 0.186 | 0.013 | 0.002 | 0.000 | 0.000 | 0.004 | 0.001 | 0.042 | 753 | 11.6 |
| 22.0 | 0.000 | 0.017 | 0.001 | 0.000 | 0.052 | 0.005 | 0.000 | 0.000 | 0.000 | 0.001 | 0.000 | 0.357 | 1290 | 18.3 |
| 22.2 | 0.000 | 0.093 | 0.005 | 0.001 | 0.222 | 0.029 | 0.003 | 0.000 | 0.000 | 0.000 | 0.000 | 0.557 | 1610 | 23.2 |
| 22.4 | 0.001 | 0.269 | 0.016 | 0.003 | 0.638 | 0.084 | 0.009 | 0.001 | 0.001 | 0.001 | 0.000 | 0.176 | 1340 | 20.6 |
| 22.6 | 0.000 | 0.185 | 0.011 | 0.002 | 0.436 | 0.058 | 0.006 | 0.001 | 0.001 | 0.000 | 0.000 | 0.031 | 883 | 14.1 |
| 22.8 | 0.000 | 0.035 | 0.002 | 0.000 | 0.096 | 0.011 | 0.001 | 0.000 | 0.000 | 0.000 | 0.000 | 0.095 | 703 | 10.7 |
| 23.0 | 0.001 | 0.023 | 0.002 | 0.000 | 0.094 | 0.008 | 0.001 | 0.000 | 0.000 | 0.000 | 0.000 | 0.261 | 690 | 9.77 |
| 23.2 | 0.000 | 0.010 | 0.001 | 0.000 | 0.044 | 0.004 | 0.000 | 0.000 | 0.000 | 0.000 | 0.000 | 0.125 | 494 | 6.85 |
| 23.4 | 0.000 | 0.001 | 0.000 | 0.000 | 0.004 | 0.000 | 0.000 | 0.000 | 0.000 | 0.000 | 0.000 | 0.010 | 204 | 2.81 |
| 27.2 | 0.001 | 0.000 | 0.000 | 0.000 | 0.001 | 0.000 | 0.000 | 0.000 | 0.000 | 0.000 | 0.000 | 0.000 | 50.3 | 0.938 |
| 27.4 | 0.033 | 0.000 | 0.001 | 0.000 | 0.030 | 0.009 | 0.001 | 0.000 | 0.000 | 0.000 | 0.000 | 0.000 | 202 | 3.76 |
| 27.6 | 0.286 | 0.004 | 0.006 | 0.004 | 0.266 | 0.076 | 0.009 | 0.000 | 0.000 | 0.000 | 0.000 | 0.001 | 444 | 8.28 |
| 27.8 | 0.479 | 0.006 | 0.010 | 0.006 | 0.447 | 0.126 | 0.016 | 0.000 | 0.000 | 0.000 | 0.000 | 0.002 | 537 | 10 |
| 28.0 | 0.158 | 0.002 | 0.003 | 0.002 | 0.147 | 0.041 | 0.005 | 0.000 | 0.000 | 0.000 | 0.000 | 0.000 | 358 | 6.67 |
| 28.2 | 0.010 | 0.000 | 0.000 | 0.000 | 0.010 | 0.003 | 0.000 | 0.000 | 0.000 | 0.000 | 0.000 | 0.000 | 131 | 2.45 |

The peaks at 1.5 keV are below. A peak's place in LAK is the energy that has the same share of the electrons above it.

| Phase | Binding energy (eV) | In LAK (eV) | Height (b/eV per atom) | Made of |
| --- | --- | --- | --- | --- |
| S1 | 0.1 ± <0.1 | 0.1 | 21.7 | Mn d 74%, O p 17% |
| S1 | 1.2 ± <0.1 | 1.2 | 57 | O p 56%, Mn d 26% |
| S1 | 2.7 ± <0.1 | 2.7 | 85.1 | O p 61%, Sn d 16%, Mn d 12% |
| S1 | 5.0 ± <0.1 | 5.0 | 32.2 | Sn s 45%, O s 38%, O p 13% |
| S1 | 7.9 ± 0.1 | 8.0 | 162 | O s 73%, O p 16% |
| S1 | 8.8 ± 0.1 | 8.9 | 112 | O s 52%, O p 20%, Sn d 12% |
| S1 | 11.1 ± 0.3 | 11.4 | 201 | O s 64%, N s 23% |
| S1 | 12.3 ± 0.2 | 12.5 | 52.2 | O s 45%, Sn s 27%, N s 21% |
| S1 | 20.7 ± 0.4 | 21.1 | 365 | Sn d 67%, O s 32% |
| S1 | 22.2 ± 0.3 | 22.5 | 1610 | Sn d 79%, O s 20% |
| S1 | 27.8 ± 0.4 | 28.2 | 537 | O s 56%, N s 42% |

### N2O5, a competing phase

In r²SCAN, on a 6×6×4 mesh, the highest filled level is at 1.4385 eV. The settings and the last cycles are below, and then, as a sample of VASP's projections, those of the highest filled band at the first k-point. The atoms are 4 N, 10 O, in that order.

```
ENCUT = 500
ISMEAR = 0
SIGMA = 0.03
METAGGA = R2SCAN
LORBIT = 1
RWIGS = 0.85 0.85

       N       E                     dE             d eps       ncg     rms          rms(c)
DAV:   6    -0.984299073291E+02   -0.46637E-04   -0.37424E-05  2352   0.591E-02    0.918E-03
DAV:   7    -0.984299191942E+02   -0.11865E-04   -0.10790E-05  1680   0.283E-02
   1 F= -.98429919E+02 E0= -.98429919E+02  d E =-.258520E-22

band    40 # energy    1.43848495 # occ.  2.00000000
ion      s     py     pz     px    dxy    dyz    dz2    dxz  x2-y2    tot
    1  0.000  0.000  0.000  0.000  0.000  0.000  0.000  0.000  0.000  0.000
    2  0.000  0.000  0.000  0.000  0.000  0.000  0.000  0.000  0.000  0.000
    3  0.000  0.000  0.000  0.000  0.000  0.000  0.000  0.000  0.000  0.000
    4  0.000  0.000  0.000  0.000  0.000  0.000  0.000  0.000  0.000  0.000
    5  0.000  0.000  0.000  0.000  0.000  0.000  0.000  0.000  0.000  0.000
    6  0.000  0.000  0.000  0.000  0.000  0.000  0.000  0.000  0.000  0.000
    7  0.000  0.000  0.000  0.129  0.000  0.000  0.000  0.000  0.000  0.129
    8  0.000  0.000  0.000  0.000  0.000  0.000  0.000  0.000  0.000  0.000
    9  0.000  0.097  0.000  0.032  0.000  0.000  0.000  0.000  0.000  0.129
   10  0.000  0.000  0.000  0.129  0.000  0.000  0.000  0.000  0.000  0.129
   11  0.000  0.097  0.000  0.032  0.000  0.000  0.000  0.000  0.000  0.129
   12  0.000  0.097  0.000  0.032  0.000  0.000  0.000  0.000  0.000  0.129
   13  0.000  0.000  0.000  0.000  0.000  0.000  0.000  0.000  0.000  0.000
   14  0.000  0.097  0.000  0.032  0.000  0.000  0.000  0.000  0.000  0.129
tot    0.000  0.387  0.000  0.387  0.000  0.000  0.000  0.000  0.000  0.774
```

In LAK, on a 6×6×4 mesh, the highest filled level is at 1.4150 eV. The settings and the last cycles are below, and then, as a sample of VASP's projections, those of the highest filled band at the first k-point. The atoms are 4 N, 10 O, in that order.

```
ENCUT = 500
ISMEAR = 0
SIGMA = 0.03
METAGGA = LAK
LORBIT = 1
RWIGS = 0.85 0.85

       N       E                     dE             d eps       ncg     rms          rms(c)
DAV:   8    -0.830091954168E+02   -0.62624E-04   -0.16685E-06  1680   0.121E-02    0.388E-03
DAV:   9    -0.830091989541E+02   -0.35373E-05   -0.41263E-07  1680   0.793E-03
   1 F= -.83009199E+02 E0= -.83009199E+02  d E =-.797755E-37

band    40 # energy    1.41501234 # occ.  2.00000000
ion      s     py     pz     px    dxy    dyz    dz2    dxz  x2-y2    tot
    1  0.000  0.000  0.000  0.000  0.000  0.000  0.000  0.000  0.000  0.000
    2  0.000  0.000  0.000  0.000  0.000  0.000  0.000  0.000  0.000  0.000
    3  0.000  0.000  0.000  0.000  0.000  0.000  0.000  0.000  0.000  0.000
    4  0.000  0.000  0.000  0.000  0.000  0.000  0.000  0.000  0.000  0.000
    5  0.000  0.000  0.000  0.000  0.000  0.000  0.000  0.000  0.000  0.000
    6  0.000  0.000  0.000  0.000  0.000  0.000  0.000  0.000  0.000  0.000
    7  0.000  0.000  0.000  0.129  0.000  0.000  0.000  0.000  0.000  0.129
    8  0.000  0.000  0.000  0.000  0.000  0.000  0.000  0.000  0.000  0.000
    9  0.000  0.097  0.000  0.032  0.000  0.000  0.000  0.000  0.000  0.129
   10  0.000  0.000  0.000  0.129  0.000  0.000  0.000  0.000  0.000  0.129
   11  0.000  0.097  0.000  0.032  0.000  0.000  0.000  0.000  0.000  0.129
   12  0.000  0.097  0.000  0.032  0.000  0.000  0.000  0.000  0.000  0.129
   13  0.000  0.000  0.000  0.000  0.000  0.000  0.000  0.000  0.000  0.000
   14  0.000  0.097  0.000  0.032  0.000  0.000  0.000  0.000  0.000  0.129
tot    0.000  0.386  0.000  0.386  0.000  0.000  0.000  0.000  0.000  0.773
```

The filled states of r²SCAN, per eV and atom, summed from VASP's projections with a Gaussian of standard deviation 0.15 eV, and the two spectra in barns per eV and atom, are below. Rows with next to no filled states are left out.

| Binding energy (eV) | N s | N p | N d | O s | O p | O d | At 1.5 keV | At 6 keV |
| --- | --- | --- | --- | --- | --- | --- | --- | --- |
| -0.4 | 0.000 | 0.000 | 0.000 | 0.000 | 0.001 | 0.000 | 1.37 | 0.00676 |
| -0.2 | 0.000 | 0.000 | 0.000 | 0.000 | 0.019 | 0.000 | 6.08 | 0.03 |
| 0.0 | 0.000 | 0.000 | 0.000 | 0.000 | 0.161 | 0.000 | 16 | 0.0791 |
| 0.2 | 0.000 | 0.000 | 0.000 | 0.000 | 0.439 | 0.000 | 24.9 | 0.123 |
| 0.4 | 0.000 | 0.001 | 0.000 | 0.000 | 0.368 | 0.000 | 22.7 | 0.113 |
| 0.6 | 0.000 | 0.000 | 0.000 | 0.000 | 0.075 | 0.000 | 12.1 | 0.06 |
| 0.8 | 0.000 | 0.000 | 0.000 | 0.000 | 0.003 | 0.000 | 4.82 | 0.024 |
| 1.0 | 0.000 | 0.000 | 0.000 | 0.000 | 0.012 | 0.000 | 6.8 | 0.0344 |
| 1.2 | 0.000 | 0.000 | 0.004 | 0.000 | 0.157 | 0.000 | 18.5 | 0.0946 |
| 1.4 | 0.000 | 0.001 | 0.012 | 0.000 | 0.484 | 0.001 | 35.9 | 0.185 |
| 1.6 | 0.000 | 0.003 | 0.018 | 0.001 | 0.636 | 0.001 | 51.5 | 0.267 |
| 1.8 | 0.000 | 0.007 | 0.028 | 0.001 | 0.798 | 0.002 | 60.1 | 0.314 |
| 2.0 | 0.000 | 0.012 | 0.036 | 0.001 | 0.806 | 0.002 | 57 | 0.303 |
| 2.2 | 0.000 | 0.008 | 0.022 | 0.002 | 0.440 | 0.001 | 44.5 | 0.248 |
| 2.4 | 0.000 | 0.006 | 0.020 | 0.003 | 0.357 | 0.001 | 31 | 0.187 |
| 2.6 | 0.000 | 0.003 | 0.012 | 0.002 | 0.203 | 0.001 | 18.5 | 0.118 |
| 2.8 | 0.000 | 0.000 | 0.002 | 0.000 | 0.028 | 0.000 | 7.78 | 0.0509 |
| 3.0 | 0.000 | 0.000 | 0.000 | 0.000 | 0.001 | 0.000 | 1.98 | 0.0131 |
| 5.6 | 0.000 | 0.000 | 0.001 | 0.000 | 0.012 | 0.000 | 9.01 | 0.055 |
| 5.8 | 0.000 | 0.002 | 0.012 | 0.001 | 0.201 | 0.001 | 27.4 | 0.17 |
| 6.0 | 0.000 | 0.010 | 0.044 | 0.005 | 0.728 | 0.003 | 48.5 | 0.304 |
| 6.2 | 0.000 | 0.011 | 0.046 | 0.006 | 0.762 | 0.003 | 51.3 | 0.323 |
| 6.4 | 0.000 | 0.004 | 0.019 | 0.002 | 0.320 | 0.001 | 33.7 | 0.217 |
| 6.6 | 0.000 | 0.000 | 0.003 | 0.000 | 0.051 | 0.000 | 19.1 | 0.178 |
| 6.8 | 0.000 | 0.004 | 0.000 | 0.003 | 0.011 | 0.000 | 34.6 | 0.529 |
| 7.0 | 0.000 | 0.066 | 0.000 | 0.045 | 0.138 | 0.004 | 94.5 | 1.52 |
| 7.2 | 0.000 | 0.249 | 0.001 | 0.158 | 0.504 | 0.014 | 163 | 2.62 |
| 7.4 | 0.001 | 0.304 | 0.001 | 0.157 | 0.540 | 0.016 | 167 | 2.65 |
| 7.6 | 0.000 | 0.161 | 0.000 | 0.049 | 0.218 | 0.008 | 103 | 1.59 |
| 7.8 | 0.000 | 0.069 | 0.000 | 0.004 | 0.062 | 0.003 | 41.4 | 0.585 |
| 8.0 | 0.000 | 0.076 | 0.000 | 0.001 | 0.061 | 0.003 | 15.2 | 0.158 |
| 8.2 | 0.000 | 0.074 | 0.000 | 0.001 | 0.061 | 0.003 | 9.54 | 0.0647 |
| 8.4 | 0.000 | 0.086 | 0.000 | 0.001 | 0.072 | 0.003 | 7.75 | 0.0468 |
| 8.6 | 0.000 | 0.034 | 0.000 | 0.000 | 0.029 | 0.001 | 4.8 | 0.0292 |
| 8.8 | 0.000 | 0.004 | 0.000 | 0.000 | 0.003 | 0.000 | 2.88 | 0.0304 |
| 9.2 | 0.002 | 0.000 | 0.000 | 0.004 | 0.004 | 0.000 | 49.5 | 0.916 |
| 9.4 | 0.032 | 0.005 | 0.000 | 0.070 | 0.055 | 0.002 | 139 | 2.57 |
| 9.6 | 0.102 | 0.014 | 0.000 | 0.222 | 0.175 | 0.007 | 218 | 4.04 |
| 9.8 | 0.074 | 0.009 | 0.000 | 0.162 | 0.128 | 0.005 | 195 | 3.61 |
| 10.0 | 0.015 | 0.002 | 0.000 | 0.033 | 0.026 | 0.001 | 99.7 | 1.84 |
| 10.2 | 0.001 | 0.000 | 0.000 | 0.002 | 0.002 | 0.000 | 30.3 | 0.56 |
| 10.6 | 0.000 | 0.003 | 0.000 | 0.003 | 0.008 | 0.000 | 25.7 | 0.43 |
| 10.8 | 0.000 | 0.035 | 0.000 | 0.040 | 0.110 | 0.003 | 68.7 | 1.15 |
| 11.0 | 0.002 | 0.107 | 0.000 | 0.119 | 0.331 | 0.009 | 106 | 1.77 |
| 11.2 | 0.002 | 0.075 | 0.000 | 0.083 | 0.230 | 0.006 | 95.5 | 1.57 |
| 11.4 | 0.001 | 0.035 | 0.000 | 0.015 | 0.061 | 0.002 | 60.1 | 0.872 |
| 11.6 | 0.002 | 0.232 | 0.000 | 0.005 | 0.225 | 0.012 | 48.8 | 0.494 |
| 11.8 | 0.007 | 0.513 | 0.000 | 0.012 | 0.501 | 0.027 | 52.5 | 0.438 |
| 12.0 | 0.005 | 0.261 | 0.000 | 0.008 | 0.258 | 0.014 | 40.2 | 0.336 |
| 12.2 | 0.001 | 0.030 | 0.000 | 0.001 | 0.030 | 0.002 | 21.4 | 0.219 |
| 12.4 | 0.000 | 0.001 | 0.000 | 0.001 | 0.001 | 0.000 | 29.9 | 0.508 |
| 12.6 | 0.010 | 0.000 | 0.000 | 0.023 | 0.021 | 0.001 | 96.3 | 1.77 |
| 12.8 | 0.076 | 0.001 | 0.000 | 0.167 | 0.153 | 0.005 | 196 | 3.62 |
| 13.0 | 0.104 | 0.002 | 0.000 | 0.228 | 0.210 | 0.007 | 220 | 4.05 |
| 13.2 | 0.027 | 0.001 | 0.000 | 0.059 | 0.055 | 0.002 | 135 | 2.49 |
| 13.4 | 0.001 | 0.000 | 0.000 | 0.003 | 0.003 | 0.000 | 45.6 | 0.84 |
| 20.6 | 0.000 | 0.003 | 0.000 | 0.007 | 0.001 | 0.000 | 112 | 2.15 |
| 20.8 | 0.000 | 0.069 | 0.004 | 0.185 | 0.021 | 0.002 | 349 | 6.71 |
| 21.0 | 0.000 | 0.306 | 0.019 | 0.821 | 0.094 | 0.010 | 590 | 11.3 |
| 21.2 | 0.000 | 0.241 | 0.015 | 0.646 | 0.074 | 0.008 | 542 | 10.4 |
| 21.4 | 0.000 | 0.034 | 0.002 | 0.090 | 0.010 | 0.001 | 271 | 5.2 |
| 21.6 | 0.000 | 0.001 | 0.000 | 0.002 | 0.000 | 0.000 | 73.4 | 1.41 |
| 26.4 | 0.001 | 0.000 | 0.000 | 0.001 | 0.000 | 0.000 | 42.1 | 0.784 |
| 26.6 | 0.035 | 0.000 | 0.001 | 0.031 | 0.009 | 0.001 | 151 | 2.82 |
| 26.8 | 0.228 | 0.000 | 0.004 | 0.206 | 0.059 | 0.007 | 297 | 5.53 |
| 27.0 | 0.276 | 0.000 | 0.005 | 0.249 | 0.071 | 0.009 | 318 | 5.93 |
| 27.2 | 0.062 | 0.000 | 0.001 | 0.056 | 0.016 | 0.002 | 186 | 3.46 |
| 27.4 | 0.003 | 0.000 | 0.000 | 0.002 | 0.001 | 0.000 | 59.3 | 1.1 |
| 28.2 | 0.000 | 0.001 | 0.000 | 0.001 | 0.000 | 0.000 | 38.5 | 0.73 |
| 28.4 | 0.000 | 0.033 | 0.000 | 0.048 | 0.011 | 0.001 | 139 | 2.63 |
| 28.6 | 0.000 | 0.223 | 0.000 | 0.328 | 0.077 | 0.008 | 270 | 5.1 |
| 28.8 | 0.000 | 0.257 | 0.000 | 0.379 | 0.089 | 0.010 | 283 | 5.36 |
| 29.0 | 0.000 | 0.050 | 0.000 | 0.074 | 0.017 | 0.002 | 161 | 3.04 |
| 29.2 | 0.000 | 0.002 | 0.000 | 0.002 | 0.001 | 0.000 | 49.3 | 0.933 |
| 31.2 | 0.006 | 0.000 | 0.001 | 0.006 | 0.002 | 0.000 | 92.5 | 1.72 |
| 31.4 | 0.112 | 0.000 | 0.010 | 0.106 | 0.034 | 0.004 | 252 | 4.7 |
| 31.6 | 0.342 | 0.000 | 0.031 | 0.324 | 0.103 | 0.012 | 371 | 6.91 |
| 31.8 | 0.176 | 0.000 | 0.016 | 0.167 | 0.053 | 0.006 | 295 | 5.5 |
| 32.0 | 0.015 | 0.000 | 0.001 | 0.015 | 0.005 | 0.001 | 127 | 2.36 |
| 32.2 | 0.000 | 0.000 | 0.000 | 0.000 | 0.000 | 0.000 | 29.4 | 0.547 |

The peaks at 1.5 keV are below. A peak's place in LAK is the energy that has the same share of the electrons above it.

| Phase | Binding energy (eV) | In LAK (eV) | Height (b/eV per atom) | Made of |
| --- | --- | --- | --- | --- |
| N2O5 | 0.3 ± <0.1 | 0.3 | 25.5 | O p 99% |
| N2O5 | 1.9 ± <0.1 | 1.9 | 60.2 | O p 97% |
| N2O5 | 6.1 ± <0.1 | 6.1 | 53.1 | O p 90% |
| N2O5 | 7.3 ± 0.1 | 7.4 | 176 | O s 76%, O p 19% |
| N2O5 | 9.7 ± 0.3 | 10.0 | 221 | O s 73%, N s 23% |
| N2O5 | 11.1 ± 0.2 | 11.3 | 107 | O s 79%, O p 17% |
| N2O5 | 11.8 ± <0.1 | 11.8 | 52.5 | O p 49%, N p 25%, O s 19% |
| N2O5 | 12.9 ± 0.3 | 13.2 | 224 | O s 72%, N s 23% |
| N2O5 | 21.1 ± 0.4 | 21.5 | 611 | O s 98% |
| N2O5 | 26.9 ± 0.4 | 27.3 | 331 | O s 56%, N s 43% |
| N2O5 | 28.7 ± 0.4 | 29.1 | 299 | O s 96% |
| N2O5 | 31.6 ± 0.5 | 32.1 | 371 | O s 57%, N s 42% |

### MnN2O6, a competing phase

In r²SCAN+U, on a 4×4×4 mesh, the highest filled level is at 1.7769 eV. The settings and the last cycles are below, and then, as a sample of VASP's projections, those of the highest filled band of spin up at the first k-point. The atoms are 8 N, 24 O, 4 Mn, in that order.

```
ENCUT = 500
ISMEAR = 0
SIGMA = 0.03
ISPIN = 2
LDAU = True
LDAUL = -1 -1 2
LDAUU = 0.0 0.0 2.2
METAGGA = R2SCAN
LORBIT = 1
RWIGS = 0.85 0.85 1.39

       N       E                     dE             d eps       ncg     rms          rms(c)
DAV:  22    -0.306267280869E+03   -0.62654E-04   -0.24652E-05  5344   0.700E-02    0.455E-03
DAV:  23    -0.306267309415E+03   -0.28545E-04   -0.19756E-05  5272   0.585E-02
   1 F= -.30626731E+03 E0= -.30626731E+03  d E =-.167472E-31  mag=    19.9997

band   132 # energy    1.77687509 # occ.  1.00000000
ion      s     py     pz     px    dxy    dyz    dz2    dxz  x2-y2  fy3x2   fxyz   fyz2    fz3   fxz2   fzx2    fx3    tot
    1  0.000  0.000  0.000  0.000  0.000  0.000  0.000  0.000  0.000  0.000  0.000  0.000  0.000  0.000  0.000  0.000  0.001
    2  0.000  0.000  0.000  0.000  0.000  0.000  0.000  0.000  0.000  0.000  0.000  0.000  0.000  0.000  0.000  0.000  0.002
    3  0.000  0.000  0.000  0.000  0.000  0.000  0.000  0.000  0.000  0.000  0.000  0.000  0.000  0.000  0.000  0.000  0.001
    4  0.000  0.000  0.000  0.000  0.000  0.000  0.000  0.000  0.000  0.000  0.000  0.000  0.000  0.000  0.000  0.000  0.001
    5  0.000  0.000  0.000  0.000  0.000  0.000  0.000  0.000  0.000  0.000  0.000  0.000  0.000  0.000  0.000  0.000  0.001
    6  0.000  0.000  0.000  0.000  0.000  0.000  0.000  0.000  0.000  0.000  0.000  0.000  0.000  0.000  0.000  0.000  0.002
    7  0.000  0.000  0.000  0.000  0.000  0.000  0.000  0.000  0.000  0.000  0.000  0.000  0.000  0.000  0.000  0.000  0.001
    8  0.000  0.000  0.000  0.000  0.000  0.000  0.000  0.000  0.000  0.000  0.000  0.000  0.000  0.000  0.000  0.000  0.001
    9  0.000  0.007  0.024  0.002  0.000  0.000  0.000  0.000  0.000  0.000  0.000  0.000  0.000  0.000  0.000  0.000  0.033
   10  0.000  0.003  0.003  0.011  0.000  0.000  0.000  0.000  0.000  0.000  0.000  0.000  0.000  0.000  0.000  0.000  0.018
   11  0.000  0.006  0.001  0.004  0.000  0.000  0.000  0.000  0.000  0.000  0.000  0.000  0.000  0.000  0.000  0.000  0.011
   12  0.000  0.011  0.002  0.007  0.000  0.000  0.000  0.000  0.000  0.000  0.000  0.000  0.000  0.000  0.000  0.000  0.019
   13  0.000  0.003  0.003  0.010  0.000  0.000  0.000  0.000  0.000  0.000  0.000  0.000  0.000  0.000  0.000  0.000  0.016
   14  0.000  0.011  0.002  0.007  0.000  0.000  0.000  0.000  0.000  0.000  0.000  0.000  0.000  0.000  0.000  0.000  0.020
   15  0.000  0.002  0.001  0.007  0.000  0.000  0.000  0.000  0.000  0.000  0.000  0.000  0.000  0.000  0.000  0.000  0.011
   16  0.000  0.002  0.002  0.007  0.000  0.000  0.000  0.000  0.000  0.000  0.000  0.000  0.000  0.000  0.000  0.000  0.011
   17  0.000  0.006  0.001  0.004  0.000  0.000  0.000  0.000  0.000  0.000  0.000  0.000  0.000  0.000  0.000  0.000  0.011
   18  0.000  0.007  0.025  0.002  0.000  0.000  0.000  0.000  0.000  0.000  0.000  0.000  0.000  0.000  0.000  0.000  0.034
   19  0.000  0.005  0.018  0.001  0.000  0.000  0.000  0.000  0.000  0.000  0.000  0.000  0.000  0.000  0.000  0.000  0.025
   20  0.000  0.005  0.019  0.001  0.000  0.000  0.000  0.000  0.000  0.000  0.000  0.000  0.000  0.000  0.000  0.000  0.026
   21  0.000  0.007  0.024  0.002  0.000  0.000  0.000  0.000  0.000  0.000  0.000  0.000  0.000  0.000  0.000  0.000  0.033
   22  0.000  0.003  0.003  0.011  0.000  0.000  0.000  0.000  0.000  0.000  0.000  0.000  0.000  0.000  0.000  0.000  0.018
   23  0.000  0.006  0.001  0.004  0.000  0.000  0.000  0.000  0.000  0.000  0.000  0.000  0.000  0.000  0.000  0.000  0.011
   24  0.000  0.011  0.002  0.007  0.000  0.000  0.000  0.000  0.000  0.000  0.000  0.000  0.000  0.000  0.000  0.000  0.019
   25  0.000  0.003  0.003  0.010  0.000  0.000  0.000  0.000  0.000  0.000  0.000  0.000  0.000  0.000  0.000  0.000  0.016
   26  0.000  0.011  0.002  0.007  0.000  0.000  0.000  0.000  0.000  0.000  0.000  0.000  0.000  0.000  0.000  0.000  0.020
   27  0.000  0.002  0.001  0.007  0.000  0.000  0.000  0.000  0.000  0.000  0.000  0.000  0.000  0.000  0.000  0.000  0.011
   28  0.000  0.002  0.002  0.007  0.000  0.000  0.000  0.000  0.000  0.000  0.000  0.000  0.000  0.000  0.000  0.000  0.011
   29  0.000  0.006  0.001  0.004  0.000  0.000  0.000  0.000  0.000  0.000  0.000  0.000  0.000  0.000  0.000  0.000  0.011
   30  0.000  0.007  0.025  0.002  0.000  0.000  0.000  0.000  0.000  0.000  0.000  0.000  0.000  0.000  0.000  0.000  0.034
   31  0.000  0.005  0.018  0.001  0.000  0.000  0.000  0.000  0.000  0.000  0.000  0.000  0.000  0.000  0.000  0.000  0.025
   32  0.000  0.005  0.019  0.001  0.000  0.000  0.000  0.000  0.000  0.000  0.000  0.000  0.000  0.000  0.000  0.000  0.026
   33  0.000  0.000  0.000  0.000  0.025  0.054  0.002  0.007  0.023  0.000  0.000  0.000  0.000  0.000  0.000  0.000  0.112
   34  0.000  0.000  0.000  0.000  0.012  0.046  0.000  0.014  0.020  0.000  0.000  0.000  0.000  0.000  0.000  0.000  0.093
   35  0.000  0.000  0.000  0.000  0.012  0.045  0.000  0.013  0.020  0.000  0.000  0.000  0.000  0.000  0.000  0.000  0.090
   36  0.000  0.000  0.000  0.000  0.024  0.056  0.001  0.008  0.024  0.000  0.000  0.000  0.000  0.000  0.000  0.000  0.114
tot    0.008  0.137  0.198  0.132  0.074  0.202  0.004  0.043  0.087  0.000  0.003  0.001  0.001  0.000  0.000  0.001  0.893
```

In LAK+U, on a 4×4×4 mesh, the highest filled level is at 1.7659 eV. The settings and the last cycles are below, and then, as a sample of VASP's projections, those of the highest filled band of spin up at the first k-point. The atoms are 8 N, 24 O, 4 Mn, in that order.

```
ENCUT = 500
ISMEAR = 0
SIGMA = 0.03
ISPIN = 2
LDAU = True
LDAUL = -1 -1 2
LDAUU = 0.0 0.0 2.2
METAGGA = LAK
LORBIT = 1
RWIGS = 0.85 0.85 1.39

       N       E                     dE             d eps       ncg     rms          rms(c)
DAV:  19    -0.209012484499E+03    0.24289E-03   -0.48235E-05  6544   0.123E-01    0.279E-02
DAV:  20    -0.209012481214E+03    0.32848E-05   -0.47668E-05  6096   0.105E-01
   1 F= -.20901248E+03 E0= -.20901248E+03  d E =-.163876E-22  mag=    20.0002

band   132 # energy    1.76590443 # occ.  1.00000000
ion      s     py     pz     px    dxy    dyz    dz2    dxz  x2-y2  fy3x2   fxyz   fyz2    fz3   fxz2   fzx2    fx3    tot
    1  0.000  0.000  0.000  0.000  0.000  0.000  0.000  0.000  0.000  0.000  0.000  0.000  0.000  0.000  0.000  0.000  0.002
    2  0.000  0.000  0.000  0.000  0.000  0.000  0.000  0.000  0.000  0.000  0.000  0.000  0.000  0.000  0.000  0.000  0.001
    3  0.000  0.000  0.000  0.000  0.000  0.000  0.000  0.000  0.000  0.000  0.000  0.000  0.000  0.000  0.000  0.000  0.001
    4  0.000  0.000  0.000  0.000  0.000  0.000  0.000  0.000  0.000  0.000  0.000  0.000  0.000  0.000  0.000  0.000  0.001
    5  0.000  0.000  0.000  0.000  0.000  0.000  0.000  0.000  0.000  0.000  0.000  0.000  0.000  0.000  0.000  0.000  0.002
    6  0.000  0.000  0.000  0.000  0.000  0.000  0.000  0.000  0.000  0.000  0.000  0.000  0.000  0.000  0.000  0.000  0.001
    7  0.000  0.000  0.000  0.000  0.000  0.000  0.000  0.000  0.000  0.000  0.000  0.000  0.000  0.000  0.000  0.000  0.001
    8  0.000  0.000  0.000  0.000  0.000  0.000  0.000  0.000  0.000  0.000  0.000  0.000  0.000  0.000  0.000  0.000  0.001
    9  0.000  0.003  0.013  0.003  0.000  0.000  0.000  0.000  0.000  0.000  0.000  0.000  0.000  0.000  0.000  0.000  0.019
   10  0.000  0.002  0.006  0.009  0.000  0.000  0.000  0.000  0.000  0.000  0.000  0.000  0.000  0.000  0.000  0.000  0.017
   11  0.000  0.019  0.002  0.005  0.000  0.000  0.000  0.000  0.000  0.000  0.000  0.000  0.000  0.000  0.000  0.000  0.025
   12  0.000  0.024  0.002  0.007  0.000  0.000  0.000  0.000  0.000  0.000  0.000  0.000  0.000  0.000  0.000  0.000  0.034
   13  0.000  0.002  0.006  0.010  0.000  0.000  0.000  0.000  0.000  0.000  0.000  0.000  0.000  0.000  0.000  0.000  0.019
   14  0.000  0.024  0.002  0.007  0.000  0.000  0.000  0.000  0.000  0.000  0.000  0.000  0.000  0.000  0.000  0.000  0.033
   15  0.000  0.001  0.005  0.006  0.000  0.000  0.000  0.000  0.000  0.000  0.000  0.000  0.000  0.000  0.000  0.000  0.012
   16  0.000  0.001  0.005  0.006  0.000  0.000  0.000  0.000  0.000  0.000  0.000  0.000  0.000  0.000  0.000  0.000  0.012
   17  0.000  0.018  0.001  0.005  0.000  0.000  0.000  0.000  0.000  0.000  0.000  0.000  0.000  0.000  0.000  0.000  0.024
   18  0.000  0.003  0.012  0.003  0.000  0.000  0.000  0.000  0.000  0.000  0.000  0.000  0.000  0.000  0.000  0.000  0.018
   19  0.000  0.001  0.006  0.002  0.000  0.000  0.000  0.000  0.000  0.000  0.000  0.000  0.000  0.000  0.000  0.000  0.010
   20  0.000  0.001  0.006  0.002  0.000  0.000  0.000  0.000  0.000  0.000  0.000  0.000  0.000  0.000  0.000  0.000  0.010
   21  0.000  0.003  0.013  0.003  0.000  0.000  0.000  0.000  0.000  0.000  0.000  0.000  0.000  0.000  0.000  0.000  0.019
   22  0.000  0.002  0.006  0.009  0.000  0.000  0.000  0.000  0.000  0.000  0.000  0.000  0.000  0.000  0.000  0.000  0.017
   23  0.000  0.019  0.002  0.005  0.000  0.000  0.000  0.000  0.000  0.000  0.000  0.000  0.000  0.000  0.000  0.000  0.025
   24  0.000  0.024  0.002  0.007  0.000  0.000  0.000  0.000  0.000  0.000  0.000  0.000  0.000  0.000  0.000  0.000  0.034
   25  0.000  0.002  0.006  0.010  0.000  0.000  0.000  0.000  0.000  0.000  0.000  0.000  0.000  0.000  0.000  0.000  0.019
   26  0.000  0.024  0.002  0.007  0.000  0.000  0.000  0.000  0.000  0.000  0.000  0.000  0.000  0.000  0.000  0.000  0.033
   27  0.000  0.001  0.005  0.006  0.000  0.000  0.000  0.000  0.000  0.000  0.000  0.000  0.000  0.000  0.000  0.000  0.012
   28  0.000  0.001  0.005  0.006  0.000  0.000  0.000  0.000  0.000  0.000  0.000  0.000  0.000  0.000  0.000  0.000  0.012
   29  0.000  0.018  0.001  0.005  0.000  0.000  0.000  0.000  0.000  0.000  0.000  0.000  0.000  0.000  0.000  0.000  0.024
   30  0.000  0.003  0.012  0.003  0.000  0.000  0.000  0.000  0.000  0.000  0.000  0.000  0.000  0.000  0.000  0.000  0.018
   31  0.000  0.001  0.006  0.002  0.000  0.000  0.000  0.000  0.000  0.000  0.000  0.000  0.000  0.000  0.000  0.000  0.010
   32  0.000  0.001  0.006  0.002  0.000  0.000  0.000  0.000  0.000  0.000  0.000  0.000  0.000  0.000  0.000  0.000  0.010
   33  0.000  0.000  0.000  0.000  0.057  0.017  0.020  0.014  0.006  0.000  0.000  0.000  0.000  0.000  0.000  0.000  0.113
   34  0.000  0.000  0.000  0.000  0.044  0.007  0.018  0.020  0.002  0.000  0.000  0.000  0.000  0.000  0.000  0.000  0.090
   35  0.000  0.000  0.000  0.000  0.045  0.006  0.019  0.021  0.002  0.000  0.000  0.000  0.000  0.000  0.000  0.000  0.094
   36  0.000  0.000  0.000  0.000  0.058  0.016  0.021  0.015  0.005  0.000  0.000  0.000  0.000  0.000  0.000  0.000  0.115
tot    0.007  0.197  0.133  0.133  0.204  0.046  0.078  0.070  0.015  0.000  0.003  0.001  0.001  0.000  0.000  0.001  0.892
```

The filled states of r²SCAN+U, per eV and atom, summed from VASP's projections with a Gaussian of standard deviation 0.15 eV, and the two spectra in barns per eV and atom, are below. Rows with next to no filled states are left out.

| Binding energy (eV) | N s | N p | N d | N f | O s | O p | O d | Mn s | Mn p | Mn d | At 1.5 keV | At 6 keV |
| --- | --- | --- | --- | --- | --- | --- | --- | --- | --- | --- | --- | --- |
| -0.4 | 0.000 | 0.000 | 0.000 | 0.000 | 0.000 | 0.000 | 0.000 | 0.000 | 0.000 | 0.000 | 2.68 | 0.013 |
| -0.2 | 0.000 | 0.000 | 0.000 | 0.000 | 0.000 | 0.010 | 0.000 | 0.000 | 0.000 | 0.009 | 10.6 | 0.0512 |
| 0.0 | 0.000 | 0.000 | 0.000 | 0.001 | 0.001 | 0.067 | 0.000 | 0.000 | 0.000 | 0.065 | 25.1 | 0.121 |
| 0.2 | 0.000 | 0.001 | 0.001 | 0.001 | 0.002 | 0.116 | 0.000 | 0.000 | 0.000 | 0.121 | 39.4 | 0.19 |
| 0.4 | 0.000 | 0.001 | 0.002 | 0.001 | 0.002 | 0.101 | 0.000 | 0.000 | 0.000 | 0.134 | 45.9 | 0.219 |
| 0.6 | 0.000 | 0.001 | 0.003 | 0.000 | 0.002 | 0.086 | 0.000 | 0.000 | 0.000 | 0.150 | 41.2 | 0.194 |
| 0.8 | 0.000 | 0.001 | 0.002 | 0.000 | 0.001 | 0.035 | 0.000 | 0.000 | 0.000 | 0.072 | 26.5 | 0.125 |
| 1.0 | 0.000 | 0.000 | 0.000 | 0.000 | 0.000 | 0.005 | 0.000 | 0.000 | 0.000 | 0.008 | 13.8 | 0.0752 |
| 1.2 | 0.000 | 0.000 | 0.000 | 0.001 | 0.000 | 0.043 | 0.000 | 0.000 | 0.001 | 0.001 | 17.1 | 0.124 |
| 1.4 | 0.000 | 0.000 | 0.000 | 0.003 | 0.001 | 0.244 | 0.000 | 0.001 | 0.005 | 0.013 | 42 | 0.307 |
| 1.6 | 0.001 | 0.001 | 0.002 | 0.006 | 0.003 | 0.478 | 0.000 | 0.004 | 0.009 | 0.111 | 82.6 | 0.554 |
| 1.8 | 0.001 | 0.001 | 0.005 | 0.004 | 0.003 | 0.458 | 0.000 | 0.005 | 0.007 | 0.332 | 116 | 0.704 |
| 2.0 | 0.000 | 0.002 | 0.005 | 0.002 | 0.002 | 0.281 | 0.000 | 0.003 | 0.004 | 0.360 | 121 | 0.68 |
| 2.2 | 0.000 | 0.003 | 0.006 | 0.001 | 0.002 | 0.265 | 0.000 | 0.002 | 0.003 | 0.240 | 108 | 0.6 |
| 2.4 | 0.001 | 0.004 | 0.016 | 0.003 | 0.004 | 0.602 | 0.000 | 0.002 | 0.003 | 0.128 | 102 | 0.596 |
| 2.6 | 0.001 | 0.006 | 0.024 | 0.003 | 0.006 | 0.877 | 0.000 | 0.002 | 0.003 | 0.114 | 104 | 0.632 |
| 2.8 | 0.001 | 0.005 | 0.018 | 0.003 | 0.006 | 0.692 | 0.000 | 0.002 | 0.002 | 0.128 | 99.8 | 0.612 |
| 3.0 | 0.001 | 0.005 | 0.012 | 0.001 | 0.006 | 0.414 | 0.000 | 0.001 | 0.002 | 0.149 | 89.5 | 0.547 |
| 3.2 | 0.001 | 0.006 | 0.014 | 0.001 | 0.005 | 0.408 | 0.000 | 0.001 | 0.004 | 0.140 | 78.8 | 0.489 |
| 3.4 | 0.000 | 0.007 | 0.020 | 0.000 | 0.004 | 0.459 | 0.000 | 0.001 | 0.007 | 0.066 | 68 | 0.451 |
| 3.6 | 0.000 | 0.006 | 0.020 | 0.000 | 0.003 | 0.429 | 0.000 | 0.001 | 0.009 | 0.034 | 60.3 | 0.453 |
| 3.8 | 0.000 | 0.007 | 0.020 | 0.000 | 0.003 | 0.410 | 0.000 | 0.002 | 0.012 | 0.034 | 60.3 | 0.534 |
| 4.0 | 0.000 | 0.008 | 0.019 | 0.000 | 0.005 | 0.395 | 0.000 | 0.007 | 0.009 | 0.060 | 66 | 0.678 |
| 4.2 | 0.000 | 0.009 | 0.019 | 0.000 | 0.007 | 0.397 | 0.000 | 0.012 | 0.005 | 0.098 | 66.8 | 0.762 |
| 4.4 | 0.000 | 0.007 | 0.013 | 0.000 | 0.005 | 0.274 | 0.000 | 0.012 | 0.002 | 0.074 | 53 | 0.661 |
| 4.6 | 0.000 | 0.003 | 0.005 | 0.000 | 0.003 | 0.108 | 0.000 | 0.007 | 0.000 | 0.023 | 29.7 | 0.407 |
| 4.8 | 0.000 | 0.000 | 0.001 | 0.000 | 0.000 | 0.014 | 0.000 | 0.001 | 0.000 | 0.002 | 11 | 0.164 |
| 8.0 | 0.000 | 0.002 | 0.000 | 0.000 | 0.001 | 0.004 | 0.000 | 0.000 | 0.000 | 0.000 | 23.2 | 0.37 |
| 8.2 | 0.000 | 0.047 | 0.000 | 0.000 | 0.028 | 0.090 | 0.003 | 0.000 | 0.002 | 0.002 | 76.5 | 1.21 |
| 8.4 | 0.000 | 0.221 | 0.000 | 0.000 | 0.123 | 0.406 | 0.012 | 0.001 | 0.006 | 0.010 | 151 | 2.37 |
| 8.6 | 0.001 | 0.360 | 0.000 | 0.000 | 0.151 | 0.572 | 0.018 | 0.002 | 0.007 | 0.021 | 191 | 2.93 |
| 8.8 | 0.002 | 0.392 | 0.000 | 0.001 | 0.099 | 0.508 | 0.018 | 0.003 | 0.006 | 0.018 | 174 | 2.6 |
| 9.0 | 0.003 | 0.285 | 0.000 | 0.001 | 0.062 | 0.355 | 0.013 | 0.003 | 0.005 | 0.010 | 135 | 2.01 |
| 9.2 | 0.003 | 0.189 | 0.000 | 0.000 | 0.055 | 0.272 | 0.008 | 0.003 | 0.005 | 0.008 | 108 | 1.67 |
| 9.4 | 0.003 | 0.154 | 0.000 | 0.000 | 0.059 | 0.263 | 0.007 | 0.007 | 0.005 | 0.008 | 87.6 | 1.42 |
| 9.6 | 0.001 | 0.076 | 0.000 | 0.000 | 0.032 | 0.138 | 0.004 | 0.005 | 0.003 | 0.005 | 56.6 | 0.947 |
| 9.8 | 0.000 | 0.012 | 0.000 | 0.000 | 0.005 | 0.023 | 0.001 | 0.001 | 0.000 | 0.001 | 24.4 | 0.417 |
| 10.0 | 0.000 | 0.001 | 0.000 | 0.000 | 0.000 | 0.001 | 0.000 | 0.000 | 0.000 | 0.000 | 6.47 | 0.112 |
| 10.6 | 0.001 | 0.000 | 0.000 | 0.000 | 0.003 | 0.002 | 0.000 | 0.000 | 0.000 | 0.000 | 30.9 | 0.569 |
| 10.8 | 0.019 | 0.000 | 0.000 | 0.000 | 0.038 | 0.030 | 0.001 | 0.000 | 0.001 | 0.002 | 95.5 | 1.76 |
| 11.0 | 0.071 | 0.002 | 0.000 | 0.000 | 0.146 | 0.115 | 0.004 | 0.001 | 0.004 | 0.006 | 178 | 3.3 |
| 11.2 | 0.080 | 0.003 | 0.000 | 0.000 | 0.163 | 0.132 | 0.005 | 0.002 | 0.005 | 0.007 | 220 | 4.08 |
| 11.4 | 0.062 | 0.003 | 0.000 | 0.000 | 0.123 | 0.105 | 0.004 | 0.004 | 0.004 | 0.004 | 212 | 3.97 |
| 11.6 | 0.067 | 0.004 | 0.000 | 0.000 | 0.132 | 0.116 | 0.004 | 0.006 | 0.005 | 0.003 | 179 | 3.4 |
| 11.8 | 0.039 | 0.002 | 0.000 | 0.000 | 0.075 | 0.067 | 0.002 | 0.005 | 0.002 | 0.002 | 124 | 2.36 |
| 12.0 | 0.014 | 0.001 | 0.000 | 0.000 | 0.026 | 0.024 | 0.001 | 0.002 | 0.000 | 0.001 | 63.3 | 1.22 |
| 12.2 | 0.004 | 0.000 | 0.000 | 0.000 | 0.007 | 0.006 | 0.000 | 0.001 | 0.000 | 0.000 | 23.8 | 0.464 |
| 12.4 | 0.000 | 0.000 | 0.000 | 0.000 | 0.001 | 0.001 | 0.000 | 0.000 | 0.000 | 0.000 | 6.57 | 0.129 |
| 21.8 | 0.000 | 0.005 | 0.000 | 0.000 | 0.014 | 0.002 | 0.000 | 0.000 | 0.000 | 0.000 | 162 | 3.12 |
| 22.0 | 0.000 | 0.102 | 0.006 | 0.001 | 0.272 | 0.031 | 0.003 | 0.000 | 0.001 | 0.001 | 505 | 9.71 |
| 22.2 | 0.000 | 0.422 | 0.027 | 0.004 | 1.137 | 0.126 | 0.012 | 0.001 | 0.003 | 0.003 | 881 | 16.9 |
| 22.4 | 0.000 | 0.398 | 0.025 | 0.004 | 1.078 | 0.117 | 0.011 | 0.002 | 0.003 | 0.002 | 864 | 16.6 |
| 22.6 | 0.000 | 0.086 | 0.005 | 0.001 | 0.235 | 0.025 | 0.002 | 0.001 | 0.001 | 0.000 | 476 | 9.17 |
| 22.8 | 0.000 | 0.004 | 0.000 | 0.000 | 0.011 | 0.001 | 0.000 | 0.000 | 0.000 | 0.000 | 148 | 2.84 |
| 27.6 | 0.002 | 0.000 | 0.000 | 0.000 | 0.002 | 0.001 | 0.000 | 0.000 | 0.000 | 0.000 | 73.8 | 1.38 |
| 27.8 | 0.065 | 0.000 | 0.001 | 0.001 | 0.060 | 0.017 | 0.002 | 0.000 | 0.000 | 0.000 | 254 | 4.74 |
| 28.0 | 0.381 | 0.000 | 0.007 | 0.005 | 0.348 | 0.098 | 0.012 | 0.000 | 0.000 | 0.000 | 478 | 8.91 |
| 28.2 | 0.408 | 0.000 | 0.007 | 0.005 | 0.374 | 0.105 | 0.013 | 0.000 | 0.000 | 0.000 | 490 | 9.14 |
| 28.4 | 0.081 | 0.000 | 0.001 | 0.001 | 0.074 | 0.021 | 0.003 | 0.000 | 0.000 | 0.000 | 275 | 5.12 |
| 28.6 | 0.003 | 0.000 | 0.000 | 0.000 | 0.003 | 0.001 | 0.000 | 0.000 | 0.000 | 0.000 | 84 | 1.57 |

The peaks at 1.5 keV are below. A peak's place in LAK is the energy that has the same share of the electrons above it.

| Phase | Binding energy (eV) | In LAK (eV) | Height (b/eV per atom) | Made of |
| --- | --- | --- | --- | --- |
| MnN2O6 | 0.4 ± <0.1 | 0.4 | 45.9 | Mn d 78%, O p 17% |
| MnN2O6 | 1.9 ± <0.1 | 1.9 | 122 | Mn d 68%, O p 25% |
| MnN2O6 | 4.1 ± <0.1 | 4.1 | 67.8 | O p 45%, Mn d 29%, Mn s 10% |
| MnN2O6 | 8.6 ± 0.1 | 8.7 | 191 | O s 68%, O p 20% |
| MnN2O6 | 11.3 ± 0.3 | 11.6 | 220 | O s 69%, N s 24% |
| MnN2O6 | 22.3 ± 0.4 | 22.7 | 937 | O s 98% |
| MnN2O6 | 28.1 ± 0.4 | 28.5 | 522 | O s 56%, N s 42% |

### SnO2, a competing phase

In r²SCAN, on a 9×6×6 mesh, the highest filled level is at 4.4781 eV. The settings and the last cycles are below, and then, as a sample of VASP's projections, those of the highest filled band at the first k-point. The atoms are 4 O, 2 Sn, in that order.

```
ENCUT = 500
ISMEAR = 0
SIGMA = 0.03
METAGGA = R2SCAN
LORBIT = 1
RWIGS = 0.85 1.39

       N       E                     dE             d eps       ncg     rms          rms(c)
DAV:  11    -0.847731850519E+02    0.27978E-04   -0.10966E-04  4408   0.477E-01    0.245E-01
DAV:  12    -0.847731880570E+02   -0.30051E-05   -0.53057E-05  4086   0.943E-02
   1 F= -.84773188E+02 E0= -.84773188E+02  d E =-.407274E-11

band    26 # energy    4.47813373 # occ.  1.99999999
ion      s     py     pz     px    dxy    dyz    dz2    dxz  x2-y2  fy3x2   fxyz   fyz2    fz3   fxz2   fzx2    fx3    tot
    1  0.000  0.093  0.000  0.093  0.000  0.000  0.000  0.000  0.000  0.000  0.000  0.000  0.000  0.000  0.000  0.000  0.186
    2  0.000  0.093  0.000  0.093  0.000  0.000  0.000  0.000  0.000  0.000  0.000  0.000  0.000  0.000  0.000  0.000  0.186
    3  0.000  0.093  0.000  0.093  0.000  0.000  0.000  0.000  0.000  0.000  0.000  0.000  0.000  0.000  0.000  0.000  0.186
    4  0.000  0.093  0.000  0.093  0.000  0.000  0.000  0.000  0.000  0.000  0.000  0.000  0.000  0.000  0.000  0.000  0.186
    5  0.000  0.000  0.000  0.000  0.000  0.000  0.000  0.000  0.000  0.000  0.000  0.000  0.000  0.000  0.000  0.000  0.000
    6  0.000  0.000  0.000  0.000  0.000  0.000  0.000  0.000  0.000  0.000  0.000  0.000  0.000  0.000  0.000  0.000  0.000
tot    0.000  0.372  0.000  0.372  0.000  0.000  0.000  0.000  0.000  0.000  0.000  0.000  0.000  0.000  0.000  0.000  0.745
```

In LAK, on a 9×6×6 mesh, the highest filled level is at 4.6744 eV. The settings and the last cycles are below, and then, as a sample of VASP's projections, those of the highest filled band at the first k-point. The atoms are 4 O, 2 Sn, in that order.

```
ENCUT = 500
ISMEAR = 0
SIGMA = 0.03
METAGGA = LAK
LORBIT = 1
RWIGS = 0.85 1.39

       N       E                     dE             d eps       ncg     rms          rms(c)
DAV:  13     0.255731905748E+02    0.12481E-04   -0.12378E-06  2744   0.537E-02    0.807E-03
DAV:  14     0.255731903557E+02   -0.21912E-06   -0.10212E-06  2680   0.327E-02
   1 F= 0.25573190E+02 E0= 0.25573190E+02  d E =-.125794E-12

band    26 # energy    4.67442444 # occ.  2.00000000
ion      s     py     pz     px    dxy    dyz    dz2    dxz  x2-y2  fy3x2   fxyz   fyz2    fz3   fxz2   fzx2    fx3    tot
    1  0.000  0.093  0.000  0.093  0.000  0.000  0.000  0.000  0.000  0.000  0.000  0.000  0.000  0.000  0.000  0.000  0.186
    2  0.000  0.093  0.000  0.093  0.000  0.000  0.000  0.000  0.000  0.000  0.000  0.000  0.000  0.000  0.000  0.000  0.186
    3  0.000  0.093  0.000  0.093  0.000  0.000  0.000  0.000  0.000  0.000  0.000  0.000  0.000  0.000  0.000  0.000  0.186
    4  0.000  0.093  0.000  0.093  0.000  0.000  0.000  0.000  0.000  0.000  0.000  0.000  0.000  0.000  0.000  0.000  0.186
    5  0.000  0.000  0.000  0.000  0.000  0.000  0.000  0.000  0.000  0.000  0.000  0.000  0.000  0.000  0.000  0.000  0.000
    6  0.000  0.000  0.000  0.000  0.000  0.000  0.000  0.000  0.000  0.000  0.000  0.000  0.000  0.000  0.000  0.000  0.000
tot    0.000  0.371  0.000  0.371  0.000  0.000  0.000  0.000  0.000  0.000  0.000  0.000  0.000  0.000  0.000  0.000  0.742
```

The filled states of r²SCAN, per eV and atom, summed from VASP's projections with a Gaussian of standard deviation 0.15 eV, and the two spectra in barns per eV and atom, are below. Rows with next to no filled states are left out.

| Binding energy (eV) | O s | O p | Sn s | Sn p | Sn d | Sn f | At 1.5 keV | At 6 keV |
| --- | --- | --- | --- | --- | --- | --- | --- | --- |
| -0.2 | 0.000 | 0.003 | 0.000 | 0.000 | 0.000 | 0.000 | 1.38 | 0.0109 |
| 0.0 | 0.000 | 0.024 | 0.000 | 0.000 | 0.000 | 0.000 | 5.59 | 0.0486 |
| 0.2 | 0.000 | 0.083 | 0.000 | 0.000 | 0.001 | 0.001 | 18.7 | 0.179 |
| 0.4 | 0.000 | 0.215 | 0.000 | 0.001 | 0.003 | 0.003 | 52.5 | 0.543 |
| 0.6 | 0.001 | 0.536 | 0.000 | 0.002 | 0.015 | 0.012 | 115 | 1.26 |
| 0.8 | 0.001 | 0.971 | 0.001 | 0.006 | 0.033 | 0.024 | 191 | 2.2 |
| 1.0 | 0.001 | 1.007 | 0.002 | 0.008 | 0.047 | 0.024 | 252 | 3.06 |
| 1.2 | 0.002 | 0.912 | 0.003 | 0.010 | 0.061 | 0.020 | 282 | 3.61 |
| 1.4 | 0.003 | 0.703 | 0.003 | 0.013 | 0.056 | 0.014 | 278 | 3.78 |
| 1.6 | 0.004 | 0.615 | 0.003 | 0.020 | 0.052 | 0.012 | 254 | 3.69 |
| 1.8 | 0.004 | 0.480 | 0.003 | 0.022 | 0.040 | 0.010 | 218 | 3.42 |
| 2.0 | 0.006 | 0.377 | 0.003 | 0.027 | 0.030 | 0.009 | 181 | 3.11 |
| 2.2 | 0.006 | 0.306 | 0.003 | 0.028 | 0.022 | 0.008 | 153 | 2.89 |
| 2.4 | 0.006 | 0.282 | 0.004 | 0.031 | 0.018 | 0.008 | 141 | 2.89 |
| 2.6 | 0.006 | 0.310 | 0.004 | 0.041 | 0.020 | 0.008 | 141 | 3.05 |
| 2.8 | 0.006 | 0.276 | 0.004 | 0.039 | 0.017 | 0.007 | 144 | 3.25 |
| 3.0 | 0.008 | 0.334 | 0.005 | 0.051 | 0.019 | 0.008 | 147 | 3.46 |
| 3.2 | 0.006 | 0.272 | 0.005 | 0.047 | 0.016 | 0.007 | 146 | 3.64 |
| 3.4 | 0.007 | 0.268 | 0.007 | 0.056 | 0.013 | 0.007 | 152 | 4.06 |
| 3.6 | 0.008 | 0.351 | 0.010 | 0.080 | 0.015 | 0.010 | 163 | 4.59 |
| 3.8 | 0.007 | 0.325 | 0.008 | 0.079 | 0.012 | 0.010 | 165 | 4.81 |
| 4.0 | 0.006 | 0.315 | 0.007 | 0.083 | 0.011 | 0.009 | 159 | 4.79 |
| 4.2 | 0.005 | 0.274 | 0.010 | 0.075 | 0.010 | 0.007 | 153 | 4.74 |
| 4.4 | 0.007 | 0.263 | 0.017 | 0.072 | 0.011 | 0.006 | 144 | 4.6 |
| 4.6 | 0.006 | 0.210 | 0.015 | 0.060 | 0.008 | 0.005 | 128 | 4.14 |
| 4.8 | 0.004 | 0.170 | 0.009 | 0.053 | 0.007 | 0.003 | 109 | 3.58 |
| 5.0 | 0.003 | 0.148 | 0.008 | 0.049 | 0.006 | 0.003 | 98.1 | 3.32 |
| 5.2 | 0.005 | 0.141 | 0.016 | 0.046 | 0.005 | 0.003 | 93.8 | 3.37 |
| 5.4 | 0.007 | 0.122 | 0.028 | 0.034 | 0.005 | 0.003 | 88.1 | 3.38 |
| 5.6 | 0.007 | 0.078 | 0.029 | 0.017 | 0.004 | 0.002 | 77.9 | 3.16 |
| 5.8 | 0.007 | 0.063 | 0.034 | 0.010 | 0.004 | 0.001 | 69 | 2.93 |
| 6.0 | 0.006 | 0.052 | 0.031 | 0.007 | 0.004 | 0.001 | 66.7 | 2.94 |
| 6.2 | 0.006 | 0.054 | 0.033 | 0.008 | 0.003 | 0.001 | 78.5 | 3.63 |
| 6.4 | 0.010 | 0.102 | 0.067 | 0.015 | 0.004 | 0.002 | 103 | 4.94 |
| 6.6 | 0.012 | 0.119 | 0.089 | 0.014 | 0.005 | 0.002 | 118 | 5.79 |
| 6.8 | 0.008 | 0.088 | 0.072 | 0.008 | 0.004 | 0.001 | 116 | 5.88 |
| 7.0 | 0.007 | 0.084 | 0.070 | 0.009 | 0.003 | 0.001 | 122 | 6.35 |
| 7.2 | 0.010 | 0.138 | 0.119 | 0.014 | 0.005 | 0.002 | 136 | 7.27 |
| 7.4 | 0.007 | 0.124 | 0.111 | 0.013 | 0.003 | 0.002 | 131 | 7.12 |
| 7.6 | 0.003 | 0.080 | 0.076 | 0.007 | 0.002 | 0.001 | 104 | 5.75 |
| 7.8 | 0.003 | 0.064 | 0.063 | 0.005 | 0.002 | 0.001 | 72.6 | 4.03 |
| 8.0 | 0.002 | 0.027 | 0.028 | 0.001 | 0.001 | 0.000 | 41.5 | 2.29 |
| 8.2 | 0.000 | 0.006 | 0.006 | 0.000 | 0.000 | 0.000 | 17.1 | 0.937 |
| 8.4 | 0.000 | 0.000 | 0.001 | 0.000 | 0.000 | 0.000 | 4.78 | 0.258 |
| 15.8 | 0.003 | 0.000 | 0.000 | 0.000 | 0.002 | 0.000 | 90.6 | 1.48 |
| 16.0 | 0.054 | 0.000 | 0.002 | 0.001 | 0.026 | 0.000 | 309 | 5.04 |
| 16.2 | 0.251 | 0.002 | 0.006 | 0.005 | 0.117 | 0.001 | 650 | 10.6 |
| 16.4 | 0.421 | 0.003 | 0.007 | 0.012 | 0.184 | 0.003 | 879 | 14.4 |
| 16.6 | 0.333 | 0.003 | 0.003 | 0.012 | 0.136 | 0.004 | 831 | 13.7 |
| 16.8 | 0.236 | 0.002 | 0.002 | 0.011 | 0.087 | 0.003 | 634 | 10.5 |
| 17.0 | 0.173 | 0.002 | 0.002 | 0.009 | 0.058 | 0.003 | 466 | 7.88 |
| 17.2 | 0.147 | 0.001 | 0.002 | 0.008 | 0.043 | 0.003 | 387 | 6.7 |
| 17.4 | 0.180 | 0.002 | 0.003 | 0.011 | 0.049 | 0.003 | 384 | 6.8 |
| 17.6 | 0.169 | 0.002 | 0.005 | 0.011 | 0.045 | 0.003 | 434 | 7.85 |
| 17.8 | 0.263 | 0.003 | 0.011 | 0.017 | 0.067 | 0.004 | 518 | 9.55 |
| 18.0 | 0.321 | 0.003 | 0.012 | 0.023 | 0.071 | 0.005 | 560 | 10.5 |
| 18.2 | 0.267 | 0.002 | 0.011 | 0.019 | 0.046 | 0.004 | 528 | 10.2 |
| 18.4 | 0.293 | 0.002 | 0.014 | 0.021 | 0.039 | 0.004 | 470 | 9.32 |
| 18.6 | 0.236 | 0.002 | 0.015 | 0.016 | 0.031 | 0.003 | 399 | 8.09 |
| 18.8 | 0.170 | 0.001 | 0.016 | 0.009 | 0.024 | 0.002 | 325 | 6.72 |
| 19.0 | 0.151 | 0.001 | 0.017 | 0.007 | 0.023 | 0.001 | 269 | 5.62 |
| 19.2 | 0.112 | 0.001 | 0.016 | 0.004 | 0.021 | 0.001 | 224 | 4.68 |
| 19.4 | 0.088 | 0.000 | 0.014 | 0.002 | 0.020 | 0.000 | 182 | 3.73 |
| 19.6 | 0.051 | 0.000 | 0.009 | 0.001 | 0.015 | 0.000 | 227 | 3.84 |
| 19.8 | 0.014 | 0.000 | 0.003 | 0.000 | 0.010 | 0.000 | 920 | 12.5 |
| 20.0 | 0.001 | 0.000 | 0.000 | 0.000 | 0.252 | 0.000 | 3700 | 48.8 |
| 20.2 | 0.003 | 0.003 | 0.000 | 0.000 | 2.469 | 0.000 | 8820 | 116 |
| 20.4 | 0.014 | 0.010 | 0.002 | 0.001 | 4.984 | 0.000 | 12200 | 162 |
| 20.6 | 0.045 | 0.016 | 0.004 | 0.002 | 2.972 | 0.000 | 10500 | 139 |
| 20.8 | 0.077 | 0.013 | 0.004 | 0.003 | 1.289 | 0.001 | 6490 | 86.2 |
| 21.0 | 0.091 | 0.007 | 0.003 | 0.003 | 0.759 | 0.001 | 3830 | 51.3 |
| 21.2 | 0.110 | 0.005 | 0.003 | 0.003 | 0.634 | 0.001 | 2990 | 40.4 |
| 21.4 | 0.184 | 0.004 | 0.004 | 0.003 | 0.859 | 0.001 | 2880 | 39.2 |
| 21.6 | 0.178 | 0.003 | 0.003 | 0.002 | 0.769 | 0.000 | 2390 | 32.5 |
| 21.8 | 0.061 | 0.001 | 0.001 | 0.000 | 0.254 | 0.000 | 1350 | 18.4 |
| 22.0 | 0.006 | 0.000 | 0.000 | 0.000 | 0.024 | 0.000 | 475 | 6.49 |
| 22.2 | 0.000 | 0.000 | 0.000 | 0.000 | 0.001 | 0.000 | 100 | 1.37 |

The peaks at 1.5 keV are below. A peak's place in LAK is the energy that has the same share of the electrons above it.

| Phase | Binding energy (eV) | In LAK (eV) | Height (b/eV per atom) | Made of |
| --- | --- | --- | --- | --- |
| SnO2 | 1.3 ± <0.1 | 1.3 | 284 | Sn d 71%, O p 23% |
| SnO2 | 3.7 ± <0.1 | 3.7 | 165 | Sn p 45%, Sn d 29%, O p 16% |
| SnO2 | 7.3 ± 0.1 | 7.2 | 137 | Sn s 69% |
| SnO2 | 16.5 ± 0.5 | 17.0 | 887 | Sn d 57%, O s 41% |
| SnO2 | 18.0 ± 0.4 | 18.4 | 560 | O s 55%, Sn d 39% |
| SnO2 | 20.4 ± 0.2 | 20.6 | 12200 | Sn d 100% |

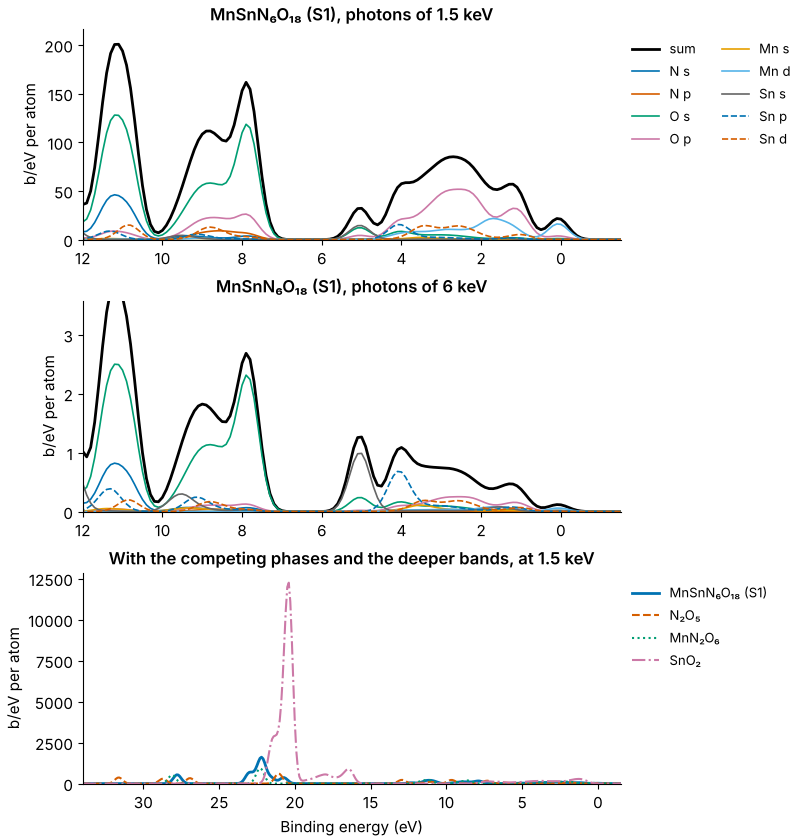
The valence photoemission of MnSnN6O18 (S1) in r²SCAN+U without spin–orbit coupling, by orbital at two photon energies, and beside its competing phases. Each crystal's energies are counted from its own valence top, or Fermi level if it has no gap, and lines are drawn 0.6 eV wide. The first two panels are scaled to the upper band, so a deeper peak may run off them.


Each is the whole time from the start to the converged result. Like runs can differ several times over from one machine to another.

```
```

